# Simulated properties of TaBi6SbF40, polymorph F1 (part 3 of 4)

The nominal charges in TaBi6SbF40 are Ta +5, Bi +5, Sb +5 and F -1. A structure search gave the polymorphs and their orderings their names. “The learned potential” is the interatomic potential of that search. PET-MAD and PET-OMat are open learned potentials, and are named wherever they're used. Our DFT code, like VASP, is a plane-wave DFT code. These logs supplement a report on the compound, whose other calculations supply the inputs that aren't derived here.

F1-1, one ordering of polymorph F1, as relaxed in r²SCAN+rVV10 with no U, in fractional coordinates:
P1; a 8.563, b 8.567, c 9.846, α 95.6, β 95.7, γ 112.6
Ta 0.544 0.461 0.001
Bi 0.018 0.518 0.374
Bi 0.965 0.040 0.001
Bi 0.486 0.988 0.127
Bi 0.485 0.985 0.628
Bi 0.966 0.040 0.501
Bi 0.539 0.465 0.501
Sb 0.006 0.509 0.879
F 0.967 0.282 0.941
F 0.777 0.468 0.443
F 0.320 0.417 0.571
F 0.915 0.822 0.072
F 0.071 0.183 0.180
F 0.677 0.567 0.683
F 0.236 0.522 0.323
F 0.017 0.718 0.831
F 0.681 0.550 0.172
F 0.458 0.327 0.827
F 0.583 0.665 0.938
F 0.340 0.424 0.061
F 0.482 0.771 0.178
F 0.880 0.374 0.202
F 0.106 0.605 0.061
F 0.627 0.120 0.802
F 0.481 0.767 0.677
F 0.781 0.470 0.943
F 0.023 0.735 0.320
F 0.534 0.230 0.058
F 0.588 0.683 0.430
F 0.183 0.091 0.929
F 0.729 0.038 0.059
F 0.535 0.227 0.560
F 0.384 0.886 0.434
F 0.389 0.888 0.934
F 0.826 0.935 0.820
F 0.440 0.328 0.319
F 0.064 0.177 0.684
F 0.829 0.942 0.318
F 0.185 0.088 0.432
F 0.919 0.820 0.569
F 0.879 0.383 0.711
F 0.268 0.980 0.681
F 0.622 0.125 0.301
F 0.119 0.621 0.566
F 0.969 0.278 0.445
F 0.266 0.982 0.175
F 0.727 0.034 0.559
F 0.213 0.520 0.827
Ta has 6 F at 1.83–2.13 Å; Bi has 6 F at 1.96–2.21 Å; Sb has 6 F at 1.86–2.01 Å.
By those neighbours, no two Ta share an anion; the Bi polyhedra share corners with one another and form isolated groups; no two Sb share an anion. All the bonds between cations and anions together form isolated groups.

A calculation below may use another cell or other axes, or relax the structure again.

## Optical properties of TaBi6SbF40 in polymorph F1

Values are weighted means over 3 orderings of this polymorph, ordering F1-3 (Cm) (36%), ordering F1-1 (P1) (28%) and ordering F1-6 (P1) (22%), which together stand for 87% of its weight at 300 K. Each one's share includes the orderings that it stands for, which have no DFT of their own.

### Ordering F1-3 (Cm)

#### Set-up

The cell has 48 atoms, and these vectors in Å, which fix the axes x, y and z and all fractional coordinates: a₁ = (8.5631, -0.0176, -0.0531); a₂ = (-3.2880, 7.9064, -0.0488); a₃ = (-0.9222, -1.3818, 9.7136). The ground state is that of r²SCAN+rVV10 in VASP, at 600 eV on a 2×2×2 mesh, with 410 valence electrons.

```
       N       E                     dE             d eps       ncg     rms          rms(c)
DAV:   1    -0.641695359543E+03   -0.64170E+03   -0.71830E+00  6488   0.266E+01    0.339E+01
DAV:   2    -0.641632398767E+03    0.62961E-01   -0.94319E-01  8040   0.882E+00    0.278E+01
DAV:   3    -0.641731844580E+03   -0.99446E-01   -0.61465E-01  7808   0.982E+00    0.249E+01
DAV:   4    -0.641631528323E+03    0.10032E+00   -0.33774E-01  8024   0.803E+00    0.223E+00
DAV:   5    -0.641635756368E+03   -0.42280E-02   -0.46797E-02  7800   0.107E+00    0.110E+00
DAV:   6    -0.641635827519E+03   -0.71151E-04   -0.26396E-03  7608   0.648E-01    0.433E-01
DAV:   7    -0.641635878993E+03   -0.51474E-04   -0.41156E-04  7712   0.158E-01    0.169E-01
DAV:   8    -0.641635806348E+03    0.72645E-04   -0.56040E-05  4224   0.134E-01    0.844E-02
DAV:   9    -0.641635797092E+03    0.92560E-05   -0.11437E-04  5384   0.681E-02
   1 F= -.64163580E+03 E0= -.64163580E+03  d E =-.201094E-26
```

Its density was then held while many empty bands were found on other meshes. ε₂ is the sum of the squared dipoles of all the vertical transitions at each energy, integrated by tetrahedra, and ε₁ follows from it by the Kramers–Kronig relation. This treats electrons and holes as independent, so it has no excitons, no local fields and no transitions that need a phonon. These are the optical run's main settings.

```
ENCUT = 600
NBANDS = 396
ISMEAR = -5
SIGMA = 0.03
METAGGA = R2SCAN
LUSE_VDW = True
BPARAM = 11.95
CPARAM = 0.0093
ICHARG = 11
LOPTICS = True
OMEGAMAX = 120
NEDOS = 12001
CSHIFT = 1e-06
```

#### Convergence

On the 2×2×2 mesh VASP's real part begins with the static tensor:

```
  frequency dependent      REAL DIELECTRIC FUNCTION (independent particle, no local field effects) density-density
     E(ev)        X           Y           Z          XY          YZ          ZX
    0.000000    2.731394    2.756689    2.933686    0.030026    0.080903    0.054044
```

On the 3×3×2 mesh VASP's real part begins with the static tensor:

```
  frequency dependent      REAL DIELECTRIC FUNCTION (independent particle, no local field effects) density-density
     E(ev)        X           Y           Z          XY          YZ          ZX
    0.000000    2.730294    2.755920    2.939921    0.030693    0.082412    0.055231
```

| Mesh | Distinct points | Bands | Complete to (eV) | Least direct gap (eV) | ε₁(0) along x | Along y | Along z | Mean |
| --- | --- | --- | --- | --- | --- | --- | --- | --- |
| 2×2×2 | 8 | 400 | 30.23 | 2.625 | 2.731 | 2.757 | 2.934 | 2.807 |
| 3×3×2 | 10 | 400 | 30.08 | 2.625 | 2.730 | 2.756 | 2.940 | 2.809 |

A run is complete up to its top band's lowest level, measured from the valence top. VASP rounds the number of bands up to suit its processors, so two meshes can have unlike numbers. The finer mesh is the one used from here on. As a check, the static limit was also summed directly from the dipoles at the mesh's points, as ε = 1 + (8π e²/V) Σ w r²/ΔE, where r² is the squared dipole as a mean over x, y and z, with e² = 14.400 eV Å, V = 655.87 Å³ and w each point's weight with its spins. That gives 2.805, against 2.809 from VASP. Up to 28 eV, where both runs are complete, this sum is 2.729 on the coarser mesh and 2.726 on the finer. The table shows how this sum and the oscillator strengths build up with the transitions' energy.

| Up to (eV) | ε₁(0) so far | Electrons' worth of strength |
| --- | --- | --- |
| 3 | 1.034 | 0.13 |
| 4 | 1.202 | 1.11 |
| 5 | 1.391 | 2.91 |
| 6 | 1.496 | 4.40 |
| 7 | 1.722 | 9.01 |
| 8 | 1.890 | 13.42 |
| 9 | 1.938 | 15.03 |
| 10 | 1.967 | 16.33 |
| 12 | 2.193 | 29.58 |
| 14 | 2.322 | 39.67 |
| 16 | 2.370 | 44.78 |
| 18 | 2.441 | 54.63 |
| 20 | 2.535 | 70.86 |
| 22 | 2.602 | 84.83 |
| 24 | 2.663 | 100.17 |
| 26 | 2.701 | 111.22 |
| 28 | 2.726 | 120.06 |
| 30 | 2.746 | 128.14 |
| all | 2.805 | 173.48 |

A complete set of bands would give about the cell's 410 electrons, so 237 are missing, all in transitions above 30.08 eV. One electron's strength at the energy ΔE adds (4π e² ħ²/mV)/ΔE² = 2.10 eV²/ΔE² to the static permittivity. So the permittivity here is too low, by at most 237 × 2.10/30.08² = 0.55, and by less as far as those transitions lie higher.

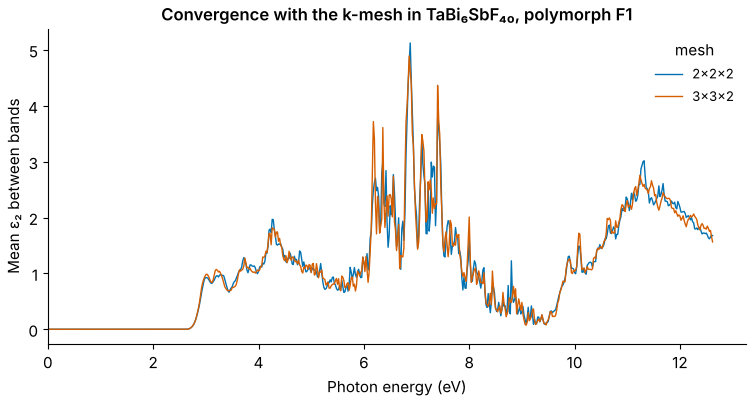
Ordering F1-3 (Cm). The mean ε₂ of transitions between bands on each k-mesh, as calculated, with no shift and no further smoothing.

#### The gap

The band edges were sought on the finer mesh and in a further run at the held density, at Γ and at the band edges' own points. These are VASP's levels in eV round the gap, where the edges and the least direct gap lie.

```
 k-point    10 :      -0.3333    0.3333    0.5000
  band No.  band energies     occupation
    204      -2.5522      2.00000
    205      -2.5188      2.00000
    206       0.4346      0.00000
    207       0.6167      0.00000
 k-point     1 :       0.0000    0.0000    0.0000
  band No.  band energies     occupation
    204      -2.5465      2.00000
    205      -2.5412      2.00000
    206       0.0840      0.00000
    207       0.6088      0.00000
```

So r²SCAN+rVV10 has the valence top at (-0.333, 0.333, 0.5) and the conduction bottom at Γ, and its gap is 0.0840 − (-2.5188) = 2.603 eV. The least direct gap is 2.625 eV, at Γ.

A semilocal functional tends to make gaps too narrow, so the levels were calculated again in the hybrid HSE06. A gap needs fewer k-points than a spectrum does. It was run at 500 eV on a 2×2×2 mesh, with the band edges' own points added at no weight where the mesh lacks them. r²SCAN was run first with the same settings and no rVV10, to give the starting orbitals and a gap to compare with.

```
 k-point     8 :       0.5000    0.5000    0.5000
  band No.  band energies     occupation
    204      -2.5473      2.00000
    205      -2.5104      2.00000
    206       0.5088      0.00000
    207       0.6865      0.00000
 k-point     1 :       0.0000    0.0000    0.0000
  band No.  band energies     occupation
    204      -2.5399      2.00000
    205      -2.5357      2.00000
    206       0.0979      0.00000
    207       0.6135      0.00000
```

Its gap is 0.0979 − (-2.5104) = 2.608 eV, and its least direct gap among these few points 2.634 eV. The hybrid then took these settings and cycles.

```
ENCUT = 500
NBANDS = 216
GGA = PE
LHFCALC = True
HFSCREEN = 0.20787
PRECFOCK = Fast
```

```
       N       E                     dE             d eps       ncg     rms          rms(c)
DAV:   1    -0.276508789382E+03   -0.27651E+03   -0.50278E+00  7088   0.121E+01    0.699E+01
DAV:   2    -0.276595728850E+03   -0.86939E-01   -0.63501E-01  7648   0.481E+00    0.843E+01
DAV:   3    -0.276594347271E+03    0.13816E-02   -0.64579E-02  6352   0.115E+00    0.803E+01
DAV:   4    -0.276592444274E+03    0.19030E-02   -0.13572E-02  5280   0.664E-01    0.677E+01
DAV:   5    -0.276591878762E+03    0.56551E-03   -0.52972E-03  3736   0.426E-01    0.558E+01
DAV:   6    -0.276591725370E+03    0.15339E-03   -0.16052E-03  2560   0.380E-01    0.438E+01
DAV:   7    -0.276591767806E+03   -0.42436E-04   -0.12690E-03  2376   0.363E-01
   1 F= -.27659177E+03 E0= -.27659177E+03  d E =-.551470E-44
```

These are its levels at every point that was run.

```
 k-point     1 :       0.0000    0.0000    0.0000
  band No.  band energies     occupation
    204      -3.6883      2.00000
    205      -3.6753      2.00000
    206       0.3587      0.00000
    207       0.9054      0.00000
 k-point     2 :       0.5000    0.0000    0.0000
  band No.  band energies     occupation
    204      -3.6949      2.00000
    205      -3.6811      2.00000
    206       0.6226      0.00000
    207       0.9571      0.00000
 k-point     3 :       0.0000    0.5000    0.0000
  band No.  band energies     occupation
    204      -3.6945      2.00000
    205      -3.6817      2.00000
    206       0.6228      0.00000
    207       0.9569      0.00000
 k-point     4 :       0.5000    0.5000    0.0000
  band No.  band energies     occupation
    204      -3.6651      2.00000
    205      -3.6525      2.00000
    206       0.7471      0.00000
    207       1.0119      0.00000
 k-point     5 :       0.0000    0.0000    0.5000
  band No.  band energies     occupation
    204      -3.6983      2.00000
    205      -3.6584      2.00000
    206       0.5458      0.00000
    207       0.7458      0.00000
 k-point     6 :       0.5000    0.0000    0.5000
  band No.  band energies     occupation
    204      -3.6939      2.00000
    205      -3.6832      2.00000
    206       0.7095      0.00000
    207       0.8868      0.00000
 k-point     7 :       0.0000    0.5000    0.5000
  band No.  band energies     occupation
    204      -3.6941      2.00000
    205      -3.6831      2.00000
    206       0.7095      0.00000
    207       0.8869      0.00000
 k-point     8 :       0.5000    0.5000    0.5000
  band No.  band energies     occupation
    204      -3.6783      2.00000
    205      -3.6474      2.00000
    206       0.7967      0.00000
    207       0.9791      0.00000
 k-point     9 :      -0.3333    0.3333    0.3333
  band No.  band energies     occupation
    204      -3.6777      2.00000
    205      -3.6545      2.00000
    206       0.6912      0.00000
    207       0.9324      0.00000
```

The valence top lies at (0.5, 0.5, 0.5) and the conduction bottom at Γ, so the gap is 0.3587 − (-3.6474) = 4.006 eV. Among these points the least direct gap is 4.034 eV, at Γ. At the same settings the hybrid thus changes the gap by +1.398 eV. Those settings, with no rVV10, a lower cutoff and fewer points, take the gap from r²SCAN+rVV10's 2.603 to 2.608 eV, which no error bar here covers. Against the gap of the spectrum's own bands, HSE06's lies 4.0061 − 2.6028 = 1.4033 eV higher. Moving all their empty levels up by that puts their least direct gap at 2.625 + 1.403 = 4.03 eV.

For an error bar both were run again on a 1×1×1 mesh. First r²SCAN, then HSE06:

```
 k-point     2 :      -0.3333    0.3333    0.3333
  band No.  band energies     occupation
    204      -2.5351      2.00000
    205      -2.5101      2.00000
    206       0.4132      0.00000
    207       0.6401      0.00000
 k-point     1 :       0.0000    0.0000    0.0000
  band No.  band energies     occupation
    204      -2.5346      2.00000
    205      -2.5289      2.00000
    206       0.0967      0.00000
    207       0.6119      0.00000
```

```
 k-point     2 :      -0.3333    0.3333    0.3333
  band No.  band energies     occupation
    204      -3.6681      2.00000
    205      -3.6457      2.00000
    206       0.6890      0.00000
    207       0.9291      0.00000
 k-point     1 :       0.0000    0.0000    0.0000
  band No.  band energies     occupation
    204      -3.6902      2.00000
    205      -3.6789      2.00000
    206       0.3782      0.00000
    207       0.9175      0.00000
```

Here the gaps are 0.0967 − (-2.5101) = 2.607 eV and 0.3782 − (-3.6457) = 4.024 eV, so the hybrid's change is +1.417 eV. HSE06's gaps on the two meshes differ by |4.0061 − 4.0239| = 0.0178 eV.

Spin–orbit coupling was left out, since no p, d or f shell of arsenic or a heavier element makes up 5% of either band edge.

#### Which transitions are allowed

A transition's oscillator strength along an axis is f = ΔE |r|² / (ħ²/2m), with r the dipole between its two states, read from VASP's file WAVEDER. It is added up over degenerate levels, for one spin. ħ²/2m is 3.810 eV Å². Here and below, physical constants are CODATA's. V1 is the highest filled band and C1 the lowest empty one. Here a transition counts as allowed if f reaches 0.05 along some axis, as forbidden if it stays under 0.001, and as weak in between. These are the lowest at the points of the further run, among those from at most the 11 highest filled bands to at most the 7 lowest empty ones, with r²SCAN+rVV10's own energies.

At Γ:

| ΔE (eV) | From | To | r² along x, y, z (Å²) | f along x | f along y | f along z | Kind |
| --- | --- | --- | --- | --- | --- | --- | --- |
| 2.625 | V1 (F p 99%) | C1 (F p 55% and Bi s 34%) | 0.0009, 0.0000, 0.0002 | 0.0006 | 0.0000 | 0.0002 | forbidden |
| 2.631 | V2 (F p 98%) | C1 (F p 55% and Bi s 34%) | 0.0361, 0.0830, 0.1625 | 0.0249 | 0.0573 | 0.1122 | allowed |
| 2.672 | V3+4 (F p 98%) | C1 (F p 55% and Bi s 34%) | 0.0396, 0.0165, 0.0196 | 0.0278 | 0.0116 | 0.0137 | weak |
| 2.704 | V5 (F p 99%) | C1 (F p 55% and Bi s 34%) | 0.0365, 0.0143, 0.0001 | 0.0259 | 0.0102 | 0.0001 | weak |
| 2.724 | V6+7 (F p 98%) | C1 (F p 55% and Bi s 34%) | 0.0920, 0.0979, 0.1987 | 0.0658 | 0.0700 | 0.1421 | allowed |
| 2.762 | V8 (F p 98%) | C1 (F p 55% and Bi s 34%) | 0.0083, 0.0032, 0.0001 | 0.0060 | 0.0024 | 0.0001 | weak |
| 2.768 | V9 (F p 97%) | C1 (F p 55% and Bi s 34%) | 0.2390, 0.1059, 0.0000 | 0.1737 | 0.0770 | 0.0000 | allowed |
| 2.783 | V10 (F p 98%) | C1 (F p 55% and Bi s 34%) | 0.0007, 0.0015, 0.0648 | 0.0005 | 0.0011 | 0.0473 | weak |
| 2.788 | V11 (F p 97%) | C1 (F p 55% and Bi s 34%) | 0.0669, 0.1591, 0.0193 | 0.0490 | 0.1164 | 0.0141 | allowed |
| 3.150 | V1 (F p 99%) | C2 (F p 56% and Bi s 36%) | 0.0014, 0.0012, 0.0000 | 0.0012 | 0.0010 | 0.0000 | weak |
| 3.155 | V2 (F p 98%) | C2 (F p 56% and Bi s 36%) | 0.0074, 0.0159, 0.0085 | 0.0061 | 0.0132 | 0.0070 | weak |
| 3.196 | V3+4 (F p 98%) | C2 (F p 56% and Bi s 36%) | 0.0116, 0.0066, 0.0001 | 0.0097 | 0.0055 | 0.0001 | weak |

At (-0.333, 0.333, 0.333):

| ΔE (eV) | From | To | r² along x, y, z (Å²) | f along x | f along y | f along z | Kind |
| --- | --- | --- | --- | --- | --- | --- | --- |
| 2.930 | V1 (F p 98%) | C1 (F p 55% and Bi s 34%) | 0.0270, 0.0010, 0.0040 | 0.0208 | 0.0008 | 0.0030 | weak |
| 2.955 | V2 (F p 98%) | C1 (F p 55% and Bi s 34%) | 0.0001, 0.0004, 0.0041 | 0.0001 | 0.0003 | 0.0032 | weak |
| 2.982 | V3 (F p 98%) | C1 (F p 55% and Bi s 34%) | 0.0053, 0.0047, 0.0189 | 0.0041 | 0.0037 | 0.0148 | weak |
| 3.010 | V4 (F p 98%) | C1 (F p 55% and Bi s 34%) | 0.0070, 0.0077, 0.0033 | 0.0055 | 0.0061 | 0.0026 | weak |
| 3.030 | V5 (F p 98%) | C1 (F p 55% and Bi s 34%) | 0.0142, 0.0123, 0.0071 | 0.0113 | 0.0098 | 0.0056 | weak |
| 3.046 | V6 (F p 98%) | C1 (F p 55% and Bi s 34%) | 0.0052, 0.0158, 0.0038 | 0.0042 | 0.0126 | 0.0031 | weak |
| 3.061 | V7 (F p 98%) | C1 (F p 55% and Bi s 34%) | 0.0015, 0.0159, 0.0130 | 0.0012 | 0.0128 | 0.0104 | weak |
| 3.073 | V8 (F p 98%) | C1 (F p 55% and Bi s 34%) | 0.0002, 0.0096, 0.0148 | 0.0002 | 0.0077 | 0.0119 | weak |
| 3.093 | V9 (F p 98%) | C1 (F p 55% and Bi s 34%) | 0.0003, 0.0055, 0.0034 | 0.0002 | 0.0045 | 0.0028 | weak |
| 3.108 | V10 (F p 98%) | C1 (F p 55% and Bi s 34%) | 0.0047, 0.0216, 0.0052 | 0.0039 | 0.0176 | 0.0043 | weak |
| 3.111 | V11 (F p 98%) | C1 (F p 55% and Bi s 34%) | 0.0030, 0.0097, 0.0103 | 0.0024 | 0.0079 | 0.0084 | weak |
| 3.158 | V1 (F p 98%) | C2 (F p 55% and Bi s 36%) | 0.0088, 0.0394, 0.0076 | 0.0073 | 0.0327 | 0.0063 | weak |

The lowest transition, at Γ, goes from F p 99% to F p 55% and Bi s 34%. It is forbidden. The lowest allowed one at the points listed lies 0.006 eV higher, at Γ.

#### The spectrum

These are rows of VASP's imaginary part, every 0.1 eV and then every 0.5, on the 3×3×2 mesh, from just under the gap, before any shift.

```
  frequency dependent IMAGINARY DIELECTRIC FUNCTION (independent particle, no local field effects) density-density
     E(ev)      X         Y         Z        XY        YZ        ZX
    2.400000    0.000000    0.000000    0.000000    0.000000    0.000000    0.000000
    2.500000    0.000000    0.000000    0.000000    0.000000    0.000000    0.000000
    2.600000    0.000000    0.000000    0.000000    0.000000    0.000000    0.000000
    2.700000    0.008492    0.012370    0.029283    0.004668    0.014319    0.009376
    2.800000    0.100756    0.117678    0.240880    0.020092    0.073898    0.047879
    2.900000    0.528859    0.479908    0.842387   -0.060844    0.029199    0.018674
    3.000000    1.002068    0.925957    1.009241   -0.095931   -0.169794   -0.109953
    3.100000    0.938695    0.938600    0.638744   -0.005867   -0.159272   -0.104662
    3.200000    1.255506    1.121767    0.820031   -0.156731   -0.020718   -0.012419
    3.300000    0.982776    1.023204    0.865865    0.041740   -0.023826   -0.018931
    3.400000    0.752960    0.696659    0.663958   -0.049668    0.177090    0.125899
    3.500000    0.613573    0.728255    0.903642    0.140605    0.317803    0.213364
    3.600000    0.674356    0.860006    1.092867    0.235780    0.245688    0.161222
    3.700000    0.894692    1.084256    1.250471    0.224078    0.199591    0.134317
    3.800000    0.887096    1.147677    1.332790    0.324557    0.097291    0.063723
    3.900000    0.864582    0.888794    1.265807    0.038497    0.082485    0.057505
    4.000000    0.941527    0.915804    1.267235   -0.025314   -0.078828   -0.053156
    4.100000    1.109097    1.079814    1.702475   -0.082674   -0.221978   -0.124648
    4.200000    1.833697    1.747193    1.566219   -0.109633    0.151803    0.107368
    4.300000    2.073317    1.793145    1.678922   -0.312914   -0.179700   -0.131186
    4.400000    1.918978    1.699046    1.178817   -0.253952   -0.016494   -0.016555
    4.500000    1.376098    1.223798    0.909791   -0.178980   -0.015737   -0.010845
    4.600000    1.188433    1.144470    1.556375   -0.067050   -0.028307   -0.015041
    4.700000    1.291794    1.380707    1.151509    0.106219    0.118286    0.081138
    4.800000    1.094673    1.367449    1.198016    0.339414   -0.050794   -0.032346
    4.900000    1.296156    1.146265    1.145079   -0.178909   -0.093796   -0.066637
    5.000000    0.869801    0.993130    1.147235    0.140710   -0.017955   -0.009530
    5.100000    1.223642    1.102695    1.288680   -0.145406   -0.103508   -0.070286
    5.200000    0.937728    1.090484    1.260401    0.180717    0.080755    0.052965
    5.300000    0.682179    0.867659    0.918963    0.228297    0.058837    0.039459
    5.400000    0.885923    0.934524    0.539883    0.063896    0.051567    0.036562
    5.500000    0.923203    0.689979    0.602707   -0.284295    0.077725    0.051129
    5.600000    0.909507    0.846635    0.898467   -0.078113   -0.082004   -0.058855
    5.700000    1.081791    0.844741    0.538998   -0.283619    0.035960    0.021722
    5.800000    0.914248    0.674261    0.694513   -0.295897    0.003365    0.001454
    5.900000    0.946438    0.952072    1.134176    0.002648   -0.025767   -0.015769
    6.000000    0.880502    0.923133    1.477793    0.049556    0.319792    0.216151
    6.100000    0.570164    0.835107    1.504344    0.338563    0.438160    0.293821
    6.200000    0.926011    1.555886    7.266912    0.762575    2.631160    1.755628
    6.300000    0.724499    0.974812    3.382236    0.301414    1.119848    0.746458
    6.400000    1.474507    1.491912    2.496696    0.018373    0.436264    0.303177
    6.500000    2.246739    2.173685    3.015834   -0.078264    0.782234    0.530447
    6.600000    1.956152    1.358257    1.888385   -0.731423    0.124871    0.084328
    6.700000    1.739738    1.393908    1.132364   -0.414230    0.142030    0.110438
    6.800000    1.935586    2.853793    6.626521    1.107200    3.151372    2.109703
    6.900000    2.607174    3.037184    7.791144    0.516760    2.130893    1.414920
    7.000000    1.609851    1.410303    2.196882   -0.243010    0.417356    0.277281
    7.100000    3.668918    4.024267    2.708543    0.370077   -0.912437   -0.600790
    7.200000    1.839992    1.627534    2.601039   -0.241901    0.803393    0.536688
    7.300000    1.686972    1.428515    3.160609   -0.333056    0.683965    0.442459
    7.400000    2.210866    3.191428    8.879571    1.159539    2.949287    1.977943
    7.500000    1.768911    1.348227    1.168757   -0.495182    0.111647    0.074703
    7.600000    0.987294    1.081970    1.433965    0.121774    0.064322    0.043147
    7.700000    1.774619    1.463718    1.175511   -0.380523   -0.325380   -0.226213
    7.800000    1.436216    1.802475    3.080546    0.452213    0.336451    0.228231
    7.900000    0.989913    1.056605    1.485145    0.068689    0.122036    0.084877
    8.000000    2.511461    2.406937    2.145111   -0.092247   -0.322907   -0.206626
    8.100000    1.074829    1.166770    0.821987    0.126356   -0.180983   -0.125650
    8.200000    0.956224    1.011370    0.608680    0.055475   -0.258519   -0.170774
    8.300000    0.676604    0.805677    0.536386    0.157248   -0.289808   -0.197167
    8.400000    0.900275    0.817230    0.584633   -0.097476   -0.208690   -0.141994
    8.500000    0.520872    0.555828    0.168500    0.050448   -0.136667   -0.092007
    8.600000    0.330618    0.322992    0.174577   -0.015330    0.010324    0.006317
    8.700000    0.231718    0.291027    0.141395    0.074715   -0.055756   -0.038104
    8.800000    0.664370    0.639319    0.254415   -0.017970   -0.168385   -0.115314
    8.900000    0.272141    0.345943    0.154509    0.082708   -0.084839   -0.056621
    9.000000    0.565543    0.696423    0.351846    0.149418   -0.237187   -0.157821
    9.100000    0.088004    0.085542    0.110984   -0.001209    0.027913    0.018128
    9.200000    0.499385    0.380870    0.186595   -0.140010    0.018959    0.013363
    9.300000    0.136573    0.145068    0.139132    0.008263    0.068143    0.045059
    9.400000    0.142054    0.147283    0.194453    0.005400   -0.038474   -0.026360
    9.500000    0.079162    0.091038    0.345820    0.013241    0.072295    0.046353
    9.600000    0.162019    0.220914    0.398108    0.069272    0.060575    0.040295
    9.700000    0.397597    0.510304    0.675074    0.138863    0.170371    0.115108
    9.800000    0.637377    0.767553    1.110780    0.160260    0.009059    0.007501
    9.900000    0.800140    0.938902    2.034124    0.168230    0.272809    0.180294
   10.000000    0.851193    0.936121    1.236921    0.098996   -0.048557   -0.037016
   10.100000    1.178931    1.376458    2.638659    0.241910    0.649445    0.433434
   10.200000    0.877120    0.910154    1.158322    0.035864   -0.009523   -0.008739
   10.300000    0.966883    0.931850    1.335411   -0.043343   -0.001369    0.000752
   10.400000    1.228631    1.298303    1.241561    0.075071   -0.099261   -0.071139
   10.500000    1.520960    1.525782    1.304929    0.001289   -0.111410   -0.074931
   10.600000    1.788776    1.804677    1.400182    0.007293   -0.091814   -0.069914
   10.700000    1.976479    2.035803    0.959866    0.062599   -0.384921   -0.251553
   10.800000    2.349577    2.232120    0.858078   -0.147933   -0.230663   -0.158911
   10.900000    3.025616    2.764061    0.997138   -0.324262   -0.513679   -0.344496
   11.000000    2.772247    2.783982    1.183609    0.013794   -0.568319   -0.395238
   11.100000    2.858758    2.717711    1.193310   -0.163931   -0.533913   -0.357759
   11.200000    3.046816    2.981120    1.468158   -0.075482   -0.740791   -0.492264
   11.300000    3.021326    2.979279    1.677081   -0.033541   -0.766062   -0.511490
   11.400000    2.614994    2.804458    1.871181    0.207565   -0.739187   -0.491403
   11.500000    2.958480    2.884150    1.902798   -0.063621   -0.612073   -0.415346
   11.600000    2.425849    2.305760    1.628578   -0.148986   -0.277884   -0.186363
   11.700000    2.451638    2.269306    2.444537   -0.221663   -0.119128   -0.079768
   11.800000    2.324900    2.166642    2.512745   -0.188340    0.139239    0.091784
   11.900000    1.925234    1.914507    2.573208   -0.009008    0.264315    0.175986
   12.000000    2.001504    1.929635    2.250910   -0.091795    0.239514    0.157517
   12.100000    1.685330    1.643610    2.182113   -0.042227    0.349228    0.233975
   12.200000    1.743586    1.647708    2.682720   -0.118104    0.439717    0.294786
   12.300000    1.864941    1.744643    2.355134   -0.139243    0.497370    0.329814
   12.400000    1.693559    1.661796    2.234082   -0.034393    0.361898    0.240454
   12.500000    1.386875    1.477918    2.485054    0.117177    0.444823    0.296795
   12.600000    1.302844    1.394192    2.267705    0.106324    0.413749    0.278434
   13.000000    1.079761    1.013983    1.297313   -0.082401    0.159542    0.105415
   13.500000    0.760736    0.790868    0.923589    0.037465    0.009042    0.005559
   14.000000    0.878169    0.885370    0.544435    0.003752   -0.175296   -0.116049
   14.500000    0.551111    0.550792    0.413750   -0.000155   -0.063579   -0.042856
   15.000000    0.604226    0.581823    0.459201   -0.032346   -0.031111   -0.021210
   15.500000    0.565383    0.541562    0.499726   -0.027961   -0.011737   -0.006913
   16.000000    0.668348    0.710112    0.571443    0.048247   -0.003484   -0.001833
   16.500000    0.834469    0.814927    0.671524   -0.026912   -0.056165   -0.035370
   17.000000    0.945233    0.913837    0.843706   -0.043342   -0.037209   -0.023464
   17.500000    1.189511    1.134370    1.057020   -0.065455    0.039510    0.023135
   18.000000    1.431765    1.367371    1.104815   -0.077757   -0.115039   -0.075466
   18.500000    1.169417    1.175266    1.078434    0.004780   -0.057868   -0.039288
   19.000000    1.794956    1.641984    1.413311   -0.174287    0.071888    0.044439
   19.500000    1.403623    1.340023    1.634947   -0.081369    0.132845    0.081003
   20.000000    1.479363    1.450203    1.482223   -0.033993    0.091923    0.060813
   20.500000    1.033762    1.095286    1.199433    0.069408    0.024075    0.016838
   21.000000    1.093435    1.120515    1.113185    0.035696   -0.006578   -0.006781
   21.500000    1.005242    1.011956    0.983579   -0.001910   -0.064826   -0.042622
   22.000000    1.028629    1.053408    1.010751    0.028340   -0.034937   -0.024651
   22.500000    1.140841    1.111992    1.242513   -0.035827   -0.034566   -0.022047
   23.000000    1.220946    1.235917    1.127787    0.023436    0.004605    0.004224
   23.500000    1.095238    1.108049    0.949913    0.014051   -0.032268   -0.024236
```

Every transition under 30 eV was moved up by the 1.403 eV that brings the gap to HSE06's, with its dipole kept, and ε₁ was found again. That takes the mean static permittivity from 2.81 to 2.54, with principal values from 2.46 to 2.68.

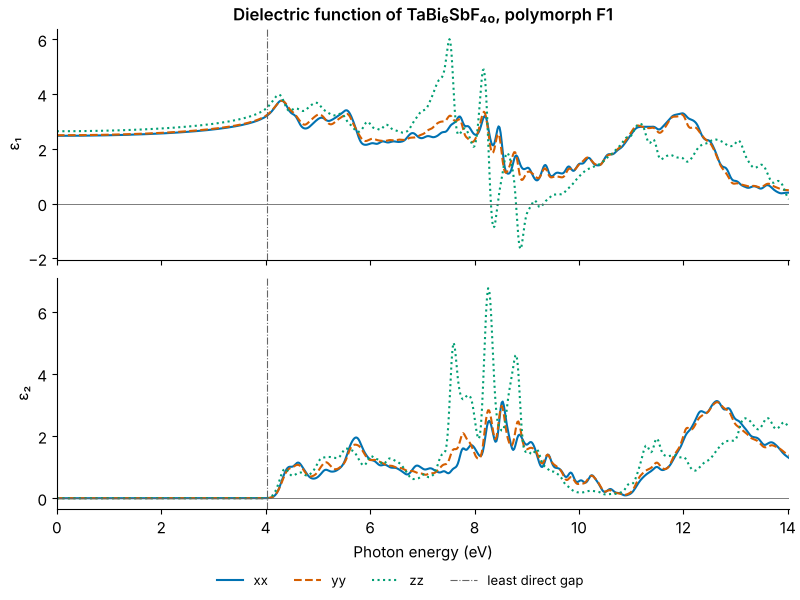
Ordering F1-3 (Cm). The real (top) and imaginary (bottom) diagonal parts of the dielectric tensor from independent transitions in r²SCAN+rVV10, moved up by 1.40 eV to HSE06's gap, smoothed by 0.05 eV.

The table gives the tensor that results, in the axes above, each value as a mean over 0.02 eV. The complex index is n + ik = √ε, the absorption coefficient is α = 4πk/λ, and the reflectance face on is |(√ε − 1)/(√ε + 1)|². In the table n, k and α are those of the mean of the tensor's diagonal, and R is the mean over its three principal polarisations.

| Energy (eV) | ε₁ xx | ε₁ yy | ε₁ zz | ε₁ xy | ε₁ xz | ε₁ yz | ε₂ xx | ε₂ yy | ε₂ zz | ε₂ xy | ε₂ xz | ε₂ yz | n | k | α (1/µm) | R (%) |
| --- | --- | --- | --- | --- | --- | --- | --- | --- | --- | --- | --- | --- | --- | --- | --- | --- |
| 0.0 | 2.48 | 2.50 | 2.64 | 0.02 | 0.04 | 0.07 | 0.00 | 0.00 | 0.00 | 0.00 | 0.00 | 0.00 | 1.594 | 0.000 | 0.00 | 5.2 |
| 0.5 | 2.48 | 2.50 | 2.65 | 0.02 | 0.04 | 0.07 | 0.00 | 0.00 | 0.00 | 0.00 | 0.00 | 0.00 | 1.595 | 0.000 | 0.00 | 5.3 |
| 1.0 | 2.50 | 2.52 | 2.67 | 0.03 | 0.04 | 0.07 | 0.00 | 0.00 | 0.00 | 0.00 | 0.00 | 0.00 | 1.600 | 0.000 | 0.00 | 5.3 |
| 1.5 | 2.52 | 2.54 | 2.70 | 0.03 | 0.05 | 0.07 | 0.00 | 0.00 | 0.00 | 0.00 | 0.00 | 0.00 | 1.609 | 0.000 | 0.00 | 5.4 |
| 2.0 | 2.56 | 2.59 | 2.74 | 0.03 | 0.05 | 0.07 | 0.00 | 0.00 | 0.00 | 0.00 | 0.00 | 0.00 | 1.622 | 0.000 | 0.00 | 5.6 |
| 2.5 | 2.62 | 2.64 | 2.81 | 0.03 | 0.05 | 0.08 | 0.00 | 0.00 | 0.00 | 0.00 | 0.00 | 0.00 | 1.641 | 0.000 | 0.00 | 5.9 |
| 3.0 | 2.71 | 2.73 | 2.92 | 0.03 | 0.05 | 0.08 | 0.00 | 0.00 | 0.00 | 0.00 | 0.00 | 0.00 | 1.669 | 0.000 | 0.00 | 6.3 |
| 3.1 | 2.73 | 2.76 | 2.94 | 0.03 | 0.05 | 0.08 | 0.00 | 0.00 | 0.00 | 0.00 | 0.00 | 0.00 | 1.677 | 0.000 | 0.00 | 6.4 |
| 3.2 | 2.76 | 2.78 | 2.97 | 0.03 | 0.06 | 0.08 | 0.00 | 0.00 | 0.00 | 0.00 | 0.00 | 0.00 | 1.684 | 0.000 | 0.00 | 6.5 |
| 3.3 | 2.79 | 2.81 | 3.00 | 0.03 | 0.06 | 0.09 | 0.00 | 0.00 | 0.00 | 0.00 | 0.00 | 0.00 | 1.693 | 0.000 | 0.00 | 6.6 |
| 3.4 | 2.82 | 2.84 | 3.04 | 0.03 | 0.06 | 0.09 | 0.00 | 0.00 | 0.00 | 0.00 | 0.00 | 0.00 | 1.703 | 0.000 | 0.00 | 6.8 |
| 3.5 | 2.85 | 2.88 | 3.08 | 0.03 | 0.06 | 0.09 | 0.00 | 0.00 | 0.00 | 0.00 | 0.00 | 0.00 | 1.714 | 0.000 | 0.00 | 6.9 |
| 3.6 | 2.89 | 2.92 | 3.13 | 0.03 | 0.06 | 0.09 | 0.00 | 0.00 | 0.00 | 0.00 | 0.00 | 0.00 | 1.727 | 0.000 | 0.00 | 7.1 |
| 3.7 | 2.94 | 2.97 | 3.18 | 0.03 | 0.06 | 0.09 | 0.00 | 0.00 | 0.00 | 0.00 | 0.00 | 0.00 | 1.741 | 0.000 | 0.00 | 7.3 |
| 3.8 | 3.00 | 3.03 | 3.25 | 0.03 | 0.06 | 0.10 | 0.00 | 0.00 | 0.00 | 0.00 | 0.00 | 0.00 | 1.759 | 0.000 | 0.00 | 7.6 |
| 3.9 | 3.07 | 3.10 | 3.33 | 0.03 | 0.07 | 0.10 | 0.00 | 0.00 | 0.00 | 0.00 | 0.00 | 0.00 | 1.780 | 0.000 | 0.00 | 7.9 |
| 4.0 | 3.17 | 3.20 | 3.45 | 0.03 | 0.07 | 0.11 | 0.00 | 0.00 | 0.00 | 0.00 | 0.00 | 0.00 | 1.809 | 0.000 | 0.00 | 8.3 |
| 4.1 | 3.32 | 3.35 | 3.65 | 0.03 | 0.08 | 0.13 | 0.01 | 0.01 | 0.03 | 0.00 | 0.01 | 0.01 | 1.856 | 0.004 | 0.17 | 9.0 |
| 4.2 | 3.59 | 3.59 | 3.94 | 0.01 | 0.07 | 0.10 | 0.10 | 0.11 | 0.23 | 0.02 | 0.05 | 0.07 | 1.925 | 0.038 | 1.62 | 10.0 |
| 4.3 | 3.83 | 3.81 | 4.04 | -0.02 | -0.01 | -0.01 | 0.51 | 0.46 | 0.81 | -0.06 | 0.02 | 0.03 | 1.979 | 0.150 | 6.56 | 11.0 |
| 4.4 | 3.61 | 3.64 | 3.41 | 0.04 | 0.02 | 0.02 | 0.99 | 0.91 | 1.01 | -0.09 | -0.11 | -0.16 | 1.902 | 0.255 | 11.38 | 10.4 |
| 4.5 | 3.21 | 3.34 | 3.42 | 0.16 | 0.14 | 0.22 | 0.95 | 0.95 | 0.64 | -0.02 | -0.10 | -0.16 | 1.838 | 0.231 | 10.52 | 9.4 |
| 4.6 | 3.18 | 3.15 | 3.46 | -0.02 | 0.13 | 0.20 | 1.25 | 1.13 | 0.83 | -0.14 | -0.01 | -0.02 | 1.829 | 0.292 | 13.61 | 9.6 |
| 4.7 | 2.74 | 2.89 | 3.35 | 0.16 | 0.23 | 0.33 | 1.00 | 1.03 | 0.87 | 0.03 | -0.02 | -0.03 | 1.752 | 0.275 | 13.10 | 8.4 |
| 4.8 | 2.72 | 2.91 | 3.50 | 0.24 | 0.25 | 0.37 | 0.76 | 0.70 | 0.66 | -0.05 | 0.12 | 0.17 | 1.756 | 0.201 | 9.80 | 8.0 |
| 4.9 | 2.92 | 3.13 | 3.64 | 0.25 | 0.12 | 0.18 | 0.62 | 0.73 | 0.86 | 0.13 | 0.21 | 0.31 | 1.809 | 0.204 | 10.11 | 8.8 |
| 5.0 | 3.11 | 3.35 | 3.74 | 0.29 | 0.04 | 0.07 | 0.68 | 0.84 | 1.11 | 0.21 | 0.16 | 0.24 | 1.859 | 0.236 | 11.97 | 9.6 |
| 5.1 | 3.18 | 3.23 | 3.42 | 0.05 | 0.05 | 0.08 | 0.87 | 1.07 | 1.26 | 0.24 | 0.13 | 0.20 | 1.834 | 0.292 | 15.08 | 9.7 |
| 5.2 | 2.97 | 2.90 | 3.32 | -0.08 | -0.05 | -0.08 | 0.87 | 1.13 | 1.33 | 0.32 | 0.07 | 0.10 | 1.778 | 0.312 | 16.45 | 9.1 |
| 5.3 | 3.09 | 2.93 | 3.21 | -0.20 | -0.02 | -0.03 | 0.87 | 0.90 | 1.29 | 0.05 | 0.04 | 0.05 | 1.777 | 0.287 | 15.43 | 8.8 |
| 5.4 | 3.22 | 3.10 | 3.21 | -0.13 | -0.03 | -0.03 | 0.94 | 0.93 | 1.28 | -0.01 | -0.04 | -0.07 | 1.806 | 0.290 | 15.87 | 9.2 |
| 5.5 | 3.38 | 3.22 | 3.18 | -0.21 | 0.06 | 0.01 | 1.09 | 1.08 | 1.70 | -0.05 | -0.12 | -0.21 | 1.839 | 0.351 | 19.54 | 10.2 |
| 5.6 | 3.40 | 3.38 | 2.88 | -0.02 | 0.17 | 0.24 | 1.79 | 1.69 | 1.56 | -0.12 | 0.09 | 0.13 | 1.852 | 0.455 | 25.81 | 11.2 |
| 5.7 | 2.87 | 2.79 | 2.61 | -0.10 | -0.04 | -0.05 | 1.99 | 1.77 | 1.62 | -0.25 | -0.10 | -0.15 | 1.739 | 0.515 | 29.77 | 10.4 |
| 5.8 | 2.25 | 2.48 | 2.64 | 0.28 | 0.12 | 0.18 | 1.93 | 1.72 | 1.20 | -0.23 | -0.03 | -0.04 | 1.643 | 0.493 | 28.95 | 9.4 |
| 5.9 | 2.22 | 2.29 | 2.91 | 0.09 | 0.07 | 0.10 | 1.40 | 1.30 | 0.99 | -0.12 | 0.03 | 0.04 | 1.618 | 0.380 | 22.75 | 7.7 |
| 6.0 | 2.13 | 2.32 | 2.90 | 0.22 | 0.18 | 0.27 | 1.22 | 1.16 | 1.52 | -0.07 | -0.02 | -0.03 | 1.616 | 0.402 | 24.46 | 7.8 |
| 6.1 | 2.17 | 2.33 | 2.77 | 0.19 | 0.08 | 0.12 | 1.23 | 1.27 | 1.15 | 0.05 | 0.06 | 0.09 | 1.602 | 0.379 | 23.43 | 7.4 |
| 6.2 | 2.30 | 2.31 | 2.47 | 0.01 | 0.08 | 0.12 | 1.01 | 1.20 | 1.19 | 0.23 | -0.02 | -0.04 | 1.578 | 0.358 | 22.53 | 6.9 |
| 6.3 | 2.25 | 2.28 | 2.97 | 0.03 | 0.16 | 0.24 | 1.18 | 1.09 | 1.15 | -0.11 | -0.06 | -0.09 | 1.620 | 0.352 | 22.46 | 7.4 |
| 6.4 | 2.26 | 2.36 | 2.72 | 0.12 | 0.14 | 0.20 | 0.90 | 1.00 | 1.21 | 0.11 | -0.01 | -0.02 | 1.598 | 0.324 | 21.01 | 6.8 |
| 6.5 | 2.25 | 2.34 | 2.78 | 0.11 | 0.18 | 0.28 | 1.15 | 1.04 | 1.24 | -0.12 | -0.06 | -0.08 | 1.607 | 0.356 | 23.43 | 7.2 |
| 6.6 | 2.23 | 2.30 | 2.60 | 0.09 | 0.24 | 0.36 | 0.91 | 1.04 | 1.21 | 0.15 | 0.06 | 0.09 | 1.578 | 0.334 | 22.36 | 6.6 |
| 6.7 | 2.36 | 2.34 | 2.72 | -0.03 | 0.18 | 0.26 | 0.69 | 0.87 | 0.91 | 0.22 | 0.06 | 0.08 | 1.594 | 0.257 | 17.47 | 6.2 |
| 6.8 | 2.59 | 2.41 | 2.95 | -0.21 | 0.22 | 0.33 | 0.89 | 0.94 | 0.55 | 0.06 | 0.04 | 0.06 | 1.645 | 0.242 | 16.68 | 6.8 |
| 6.9 | 2.44 | 2.43 | 3.15 | -0.02 | 0.09 | 0.14 | 1.05 | 0.77 | 0.64 | -0.34 | 0.08 | 0.12 | 1.653 | 0.249 | 17.38 | 7.1 |
| 7.0 | 2.34 | 2.51 | 3.47 | 0.21 | 0.12 | 0.18 | 1.03 | 0.91 | 0.87 | -0.15 | -0.05 | -0.08 | 1.687 | 0.277 | 19.67 | 7.7 |
| 7.1 | 2.43 | 2.71 | 3.45 | 0.33 | 0.27 | 0.39 | 1.09 | 0.84 | 0.56 | -0.30 | 0.01 | 0.02 | 1.709 | 0.243 | 17.51 | 7.9 |
| 7.2 | 2.32 | 2.69 | 3.90 | 0.44 | 0.34 | 0.51 | 0.95 | 0.72 | 0.72 | -0.28 | 0.00 | 0.00 | 1.738 | 0.230 | 16.76 | 8.2 |
| 7.3 | 2.37 | 2.88 | 4.58 | 0.62 | 0.47 | 0.70 | 0.95 | 0.97 | 1.12 | 0.02 | -0.02 | -0.04 | 1.831 | 0.276 | 20.42 | 9.4 |
| 7.4 | 2.58 | 2.95 | 4.45 | 0.44 | 0.49 | 0.73 | 0.99 | 1.12 | 1.55 | 0.15 | 0.18 | 0.26 | 1.854 | 0.328 | 24.64 | 9.9 |
| 7.5 | 2.74 | 3.30 | 6.16 | 0.68 | 0.85 | 1.28 | 0.61 | 0.89 | 1.48 | 0.35 | 0.26 | 0.38 | 2.031 | 0.244 | 18.57 | 11.2 |
| 7.6 | 2.74 | 2.63 | 3.00 | -0.14 | -0.06 | -0.09 | 1.08 | 1.80 | 7.50 | 0.87 | 1.73 | 2.59 | 1.902 | 0.909 | 70.01 | 16.5 |
| 7.7 | 3.16 | 2.83 | 2.40 | -0.40 | -0.06 | -0.09 | 0.83 | 1.17 | 3.39 | 0.40 | 0.65 | 0.98 | 1.749 | 0.514 | 40.08 | 12.0 |
| 7.8 | 2.44 | 2.05 | 2.88 | -0.47 | 0.29 | 0.42 | 1.47 | 1.66 | 2.58 | 0.23 | 0.19 | 0.26 | 1.669 | 0.570 | 45.07 | 10.6 |
| 7.9 | 2.96 | 2.35 | 2.40 | -0.75 | 0.40 | 0.60 | 2.07 | 2.08 | 3.08 | 0.02 | 0.48 | 0.72 | 1.745 | 0.691 | 55.30 | 13.1 |
| 8.0 | 2.49 | 2.17 | 1.42 | -0.39 | -0.28 | -0.42 | 1.90 | 1.37 | 2.13 | -0.65 | 0.13 | 0.19 | 1.539 | 0.585 | 47.41 | 10.0 |
| 8.1 | 2.68 | 2.79 | 3.34 | 0.13 | 0.55 | 0.82 | 1.48 | 1.24 | 1.12 | -0.29 | 0.08 | 0.10 | 1.751 | 0.366 | 30.03 | 9.2 |
| 8.2 | 3.72 | 3.95 | 5.55 | 0.28 | 0.84 | 1.25 | 1.83 | 2.58 | 6.25 | 0.89 | 1.84 | 2.75 | 2.243 | 0.792 | 65.81 | 17.7 |
| 8.3 | 2.13 | 1.79 | -0.46 | -0.41 | -0.95 | -1.41 | 2.63 | 3.04 | 7.63 | 0.49 | 1.39 | 2.09 | 1.693 | 1.309 | 110.11 | 22.6 |
| 8.4 | 1.83 | 1.93 | -0.80 | 0.11 | -1.02 | -1.52 | 1.66 | 1.44 | 2.31 | -0.27 | 0.32 | 0.49 | 1.233 | 0.731 | 62.22 | 19.9 |
| 8.5 | 3.51 | 2.62 | 0.49 | -1.04 | -0.42 | -0.62 | 3.55 | 3.87 | 2.74 | 0.33 | -0.55 | -0.83 | 1.767 | 0.958 | 82.54 | 20.2 |
| 8.6 | 1.02 | 1.04 | 2.66 | 0.03 | 0.68 | 1.02 | 1.93 | 1.67 | 2.31 | -0.30 | 0.37 | 0.56 | 1.431 | 0.688 | 59.98 | 12.6 |
| 8.7 | 0.79 | 1.33 | 1.60 | 0.64 | -0.26 | -0.39 | 1.67 | 1.48 | 3.28 | -0.25 | 0.56 | 0.86 | 1.363 | 0.787 | 69.39 | 13.7 |
| 8.8 | 2.27 | 2.51 | 1.03 | 0.29 | -0.34 | -0.50 | 2.00 | 2.81 | 7.23 | 0.96 | 1.51 | 2.25 | 1.788 | 1.123 | 100.14 | 18.8 |
| 8.9 | 1.21 | 0.50 | -2.03 | -0.87 | -0.86 | -1.29 | 1.81 | 1.55 | 1.49 | -0.30 | 0.08 | 0.12 | 0.871 | 0.930 | 83.89 | 27.8 |
| 9.0 | 1.30 | 1.15 | -0.24 | -0.20 | -0.50 | -0.75 | 1.27 | 1.24 | 1.49 | -0.02 | 0.04 | 0.06 | 1.062 | 0.627 | 57.22 | 14.5 |
| 9.1 | 1.03 | 1.10 | -0.04 | 0.08 | -0.44 | -0.65 | 1.78 | 1.49 | 1.21 | -0.35 | -0.19 | -0.28 | 1.083 | 0.688 | 63.50 | 16.3 |
| 9.2 | 0.80 | 0.89 | -0.19 | 0.12 | -0.27 | -0.40 | 1.37 | 1.57 | 2.12 | 0.25 | 0.01 | 0.01 | 1.063 | 0.794 | 74.00 | 14.2 |
| 9.3 | 1.30 | 1.19 | -0.15 | -0.12 | -0.32 | -0.49 | 0.90 | 1.00 | 1.11 | 0.11 | 0.04 | 0.06 | 1.012 | 0.495 | 46.67 | 11.3 |
| 9.4 | 1.35 | 0.99 | 0.08 | -0.37 | -0.21 | -0.30 | 2.22 | 2.15 | 1.42 | -0.09 | -0.29 | -0.44 | 1.204 | 0.802 | 76.41 | 15.3 |
| 9.5 | 0.98 | 1.04 | 0.51 | 0.06 | -0.19 | -0.29 | 1.08 | 1.18 | 0.92 | 0.13 | -0.08 | -0.11 | 1.048 | 0.505 | 48.67 | 6.9 |
| 9.6 | 1.04 | 0.94 | 0.39 | -0.12 | -0.20 | -0.30 | 1.09 | 1.14 | 0.70 | 0.05 | -0.18 | -0.27 | 1.010 | 0.483 | 46.95 | 8.0 |
| 9.7 | 0.88 | 0.73 | 0.26 | -0.17 | -0.09 | -0.14 | 0.80 | 0.90 | 0.52 | 0.12 | -0.21 | -0.31 | 0.892 | 0.414 | 40.71 | 7.7 |
| 9.8 | 1.51 | 1.38 | 0.54 | -0.17 | -0.16 | -0.24 | 0.72 | 0.63 | 0.51 | -0.10 | -0.09 | -0.13 | 1.106 | 0.281 | 27.87 | 3.6 |
| 9.9 | 0.99 | 1.06 | 0.76 | 0.07 | -0.04 | -0.06 | 0.49 | 0.52 | 0.17 | 0.05 | -0.09 | -0.13 | 0.988 | 0.199 | 19.98 | 1.3 |
| 10.0 | 1.48 | 1.42 | 0.99 | -0.07 | -0.14 | -0.21 | 0.40 | 0.37 | 0.15 | -0.04 | 0.00 | 0.01 | 1.147 | 0.134 | 13.57 | 1.2 |
| 10.1 | 1.33 | 1.51 | 1.20 | 0.22 | -0.12 | -0.18 | 0.30 | 0.32 | 0.14 | 0.02 | -0.04 | -0.06 | 1.164 | 0.109 | 11.12 | 1.0 |
| 10.2 | 1.81 | 1.65 | 1.28 | -0.20 | -0.09 | -0.14 | 0.60 | 0.61 | 0.24 | 0.02 | -0.11 | -0.16 | 1.271 | 0.190 | 19.60 | 2.3 |
| 10.3 | 1.28 | 1.31 | 1.31 | 0.04 | -0.06 | -0.08 | 0.40 | 0.47 | 0.18 | 0.07 | -0.06 | -0.09 | 1.150 | 0.152 | 15.90 | 1.1 |
| 10.4 | 1.36 | 1.38 | 1.45 | 0.02 | -0.04 | -0.06 | 0.50 | 0.57 | 0.30 | 0.09 | -0.12 | -0.18 | 1.197 | 0.191 | 20.14 | 1.7 |
| 10.5 | 1.78 | 1.78 | 1.67 | 0.00 | -0.04 | -0.07 | 0.11 | 0.11 | 0.12 | 0.00 | 0.01 | 0.01 | 1.320 | 0.044 | 4.63 | 1.9 |
| 10.6 | 1.88 | 1.83 | 1.84 | -0.07 | -0.01 | -0.02 | 0.46 | 0.35 | 0.18 | -0.12 | 0.01 | 0.01 | 1.365 | 0.121 | 12.96 | 2.7 |
| 10.7 | 1.91 | 1.95 | 2.00 | 0.05 | -0.04 | -0.05 | 0.15 | 0.16 | 0.13 | 0.01 | 0.04 | 0.07 | 1.399 | 0.052 | 5.69 | 2.8 |
| 10.8 | 1.96 | 2.03 | 2.07 | 0.09 | -0.06 | -0.09 | 0.18 | 0.17 | 0.21 | -0.02 | -0.02 | -0.03 | 1.423 | 0.066 | 7.22 | 3.1 |
| 10.9 | 2.27 | 2.33 | 2.52 | 0.08 | 0.00 | 0.00 | 0.08 | 0.09 | 0.33 | 0.02 | 0.04 | 0.06 | 1.541 | 0.054 | 5.95 | 4.6 |
| 11.0 | 2.52 | 2.59 | 2.36 | 0.08 | -0.07 | -0.10 | 0.14 | 0.19 | 0.37 | 0.05 | 0.04 | 0.06 | 1.579 | 0.074 | 8.25 | 5.2 |
| 11.1 | 2.79 | 2.91 | 2.90 | 0.14 | -0.04 | -0.06 | 0.39 | 0.50 | 0.67 | 0.13 | 0.11 | 0.17 | 1.700 | 0.152 | 17.10 | 7.1 |
| 11.2 | 2.78 | 2.76 | 2.89 | -0.03 | -0.14 | -0.20 | 0.64 | 0.78 | 1.13 | 0.17 | 0.02 | 0.03 | 1.695 | 0.251 | 28.51 | 7.5 |
| 11.3 | 2.80 | 2.77 | 2.26 | -0.04 | -0.16 | -0.24 | 0.80 | 0.94 | 2.03 | 0.17 | 0.17 | 0.26 | 1.660 | 0.379 | 43.36 | 8.7 |
| 11.4 | 2.78 | 2.76 | 2.32 | -0.03 | -0.12 | -0.17 | 0.88 | 0.97 | 1.27 | 0.10 | -0.03 | -0.05 | 1.650 | 0.315 | 36.43 | 7.4 |
| 11.5 | 2.65 | 2.58 | 1.64 | -0.08 | -0.24 | -0.36 | 1.19 | 1.36 | 2.56 | 0.21 | 0.40 | 0.60 | 1.604 | 0.531 | 61.93 | 10.6 |
| 11.6 | 2.81 | 2.65 | 1.64 | -0.19 | -0.31 | -0.47 | 0.88 | 0.92 | 1.28 | 0.05 | 0.01 | 0.02 | 1.573 | 0.326 | 38.29 | 7.1 |
| 11.7 | 2.98 | 2.93 | 1.73 | -0.07 | -0.27 | -0.41 | 0.95 | 0.92 | 1.34 | -0.04 | 0.00 | 0.00 | 1.629 | 0.329 | 39.01 | 7.7 |
| 11.8 | 3.24 | 3.22 | 1.73 | -0.03 | -0.34 | -0.51 | 1.22 | 1.30 | 1.30 | 0.08 | -0.06 | -0.09 | 1.695 | 0.376 | 44.92 | 8.8 |
| 11.9 | 3.23 | 3.14 | 1.65 | -0.11 | -0.27 | -0.40 | 1.54 | 1.56 | 1.33 | 0.02 | -0.10 | -0.14 | 1.692 | 0.437 | 52.65 | 9.3 |
| 12.0 | 3.41 | 3.44 | 1.74 | 0.04 | -0.37 | -0.55 | 1.80 | 1.89 | 1.39 | 0.10 | -0.10 | -0.14 | 1.759 | 0.481 | 58.55 | 10.5 |
| 12.1 | 3.00 | 2.57 | 1.49 | -0.52 | -0.19 | -0.28 | 2.08 | 2.18 | 1.01 | 0.12 | -0.29 | -0.43 | 1.626 | 0.540 | 66.23 | 9.6 |
| 12.2 | 2.93 | 2.77 | 1.78 | -0.17 | -0.22 | -0.32 | 2.41 | 2.26 | 0.87 | -0.18 | -0.17 | -0.24 | 1.672 | 0.552 | 68.24 | 9.9 |
| 12.3 | 2.79 | 2.60 | 2.12 | -0.23 | -0.27 | -0.42 | 2.94 | 2.71 | 1.00 | -0.28 | -0.33 | -0.50 | 1.710 | 0.648 | 80.81 | 11.6 |
| 12.4 | 2.32 | 2.34 | 2.22 | 0.05 | -0.16 | -0.24 | 2.82 | 2.85 | 1.20 | 0.04 | -0.41 | -0.59 | 1.664 | 0.689 | 86.61 | 12.0 |
| 12.5 | 2.42 | 2.36 | 2.28 | -0.10 | -0.15 | -0.22 | 2.80 | 2.70 | 1.18 | -0.11 | -0.35 | -0.53 | 1.673 | 0.665 | 84.28 | 11.8 |
| 12.6 | 2.03 | 1.97 | 2.40 | -0.07 | -0.07 | -0.10 | 3.02 | 2.95 | 1.45 | -0.07 | -0.48 | -0.72 | 1.643 | 0.753 | 96.10 | 13.1 |
| 12.7 | 1.41 | 1.42 | 2.29 | -0.01 | 0.10 | 0.14 | 3.04 | 2.99 | 1.66 | -0.05 | -0.51 | -0.77 | 1.547 | 0.829 | 106.68 | 14.3 |
| 12.8 | 1.39 | 1.15 | 2.18 | -0.28 | 0.28 | 0.42 | 2.63 | 2.81 | 1.88 | 0.19 | -0.49 | -0.74 | 1.496 | 0.815 | 105.76 | 14.2 |
| 12.9 | 0.84 | 0.77 | 2.09 | -0.09 | 0.44 | 0.67 | 2.92 | 2.83 | 1.86 | -0.09 | -0.41 | -0.61 | 1.423 | 0.890 | 116.37 | 16.4 |
| 13.0 | 0.90 | 0.79 | 2.10 | -0.14 | 0.49 | 0.74 | 2.43 | 2.30 | 1.69 | -0.16 | -0.19 | -0.28 | 1.369 | 0.782 | 102.98 | 14.4 |
| 13.1 | 0.62 | 0.65 | 2.29 | 0.04 | 0.50 | 0.75 | 2.47 | 2.28 | 2.48 | -0.23 | -0.08 | -0.11 | 1.392 | 0.865 | 114.87 | 16.3 |
| 13.2 | 0.62 | 0.68 | 1.64 | 0.07 | 0.44 | 0.66 | 2.31 | 2.16 | 2.55 | -0.18 | 0.10 | 0.15 | 1.326 | 0.883 | 118.10 | 15.9 |
| 13.3 | 0.61 | 0.66 | 1.37 | 0.05 | 0.42 | 0.62 | 1.90 | 1.87 | 2.52 | -0.04 | 0.15 | 0.23 | 1.255 | 0.835 | 112.58 | 14.6 |
| 13.4 | 0.63 | 0.63 | 1.26 | 0.00 | 0.29 | 0.43 | 1.98 | 1.90 | 2.21 | -0.10 | 0.15 | 0.23 | 1.232 | 0.824 | 111.94 | 13.9 |
| 13.5 | 0.43 | 0.52 | 1.48 | 0.12 | 0.27 | 0.40 | 1.76 | 1.69 | 2.24 | -0.08 | 0.24 | 0.36 | 1.197 | 0.791 | 108.28 | 13.6 |
| 13.6 | 0.73 | 0.75 | 1.12 | 0.01 | 0.23 | 0.34 | 1.75 | 1.66 | 2.68 | -0.12 | 0.29 | 0.43 | 1.240 | 0.819 | 112.83 | 13.1 |
| 13.7 | 0.59 | 0.68 | 0.66 | 0.11 | 0.07 | 0.10 | 1.86 | 1.76 | 2.39 | -0.12 | 0.33 | 0.50 | 1.172 | 0.854 | 118.53 | 13.8 |
| 13.8 | 0.45 | 0.63 | 0.93 | 0.21 | 0.10 | 0.15 | 1.68 | 1.64 | 2.23 | -0.04 | 0.24 | 0.36 | 1.148 | 0.804 | 112.51 | 13.1 |
| 13.9 | 0.36 | 0.50 | 0.79 | 0.16 | 0.06 | 0.09 | 1.41 | 1.50 | 2.48 | 0.11 | 0.29 | 0.44 | 1.102 | 0.814 | 114.71 | 13.6 |
| 14.0 | 0.38 | 0.47 | 0.10 | 0.11 | -0.09 | -0.13 | 1.32 | 1.41 | 2.30 | 0.10 | 0.30 | 0.44 | 1.006 | 0.833 | 118.18 | 14.3 |
| 14.5 | 0.65 | 0.65 | 0.35 | 0.00 | -0.16 | -0.25 | 1.05 | 1.05 | 1.20 | 0.00 | 0.13 | 0.19 | 0.942 | 0.584 | 85.84 | 8.9 |
| 15.0 | 0.96 | 0.94 | 0.32 | -0.03 | -0.18 | -0.26 | 0.82 | 0.83 | 0.81 | 0.01 | -0.01 | -0.01 | 0.960 | 0.429 | 65.15 | 6.5 |
| 15.5 | 0.72 | 0.75 | 0.68 | 0.03 | -0.04 | -0.06 | 0.79 | 0.77 | 0.52 | -0.02 | -0.08 | -0.12 | 0.926 | 0.374 | 58.83 | 3.9 |
| 16.0 | 0.94 | 0.92 | 0.89 | -0.03 | 0.01 | 0.01 | 0.59 | 0.49 | 0.42 | -0.12 | -0.02 | -0.02 | 0.991 | 0.254 | 41.17 | 1.6 |
| 16.5 | 1.18 | 1.18 | 1.14 | 0.01 | -0.02 | -0.02 | 0.48 | 0.47 | 0.38 | -0.01 | -0.02 | -0.04 | 1.099 | 0.202 | 33.78 | 1.2 |
| 17.0 | 1.37 | 1.37 | 1.23 | 0.00 | -0.02 | -0.02 | 0.63 | 0.63 | 0.55 | 0.00 | 0.02 | 0.02 | 1.178 | 0.256 | 44.18 | 2.0 |
| 17.5 | 1.50 | 1.45 | 1.46 | -0.06 | -0.01 | -0.01 | 0.73 | 0.73 | 0.63 | 0.01 | -0.02 | -0.03 | 1.244 | 0.280 | 49.68 | 2.7 |
| 18.0 | 1.53 | 1.53 | 1.57 | 0.01 | -0.02 | -0.03 | 0.79 | 0.79 | 0.78 | 0.00 | -0.04 | -0.06 | 1.279 | 0.306 | 55.91 | 3.3 |
| 18.5 | 1.55 | 1.55 | 1.69 | 0.00 | -0.02 | -0.03 | 1.04 | 1.01 | 0.96 | -0.03 | 0.01 | 0.02 | 1.320 | 0.381 | 71.40 | 4.5 |
| 19.0 | 1.61 | 1.56 | 1.38 | -0.06 | -0.02 | -0.04 | 1.20 | 1.15 | 1.06 | -0.07 | 0.00 | 0.00 | 1.306 | 0.436 | 83.92 | 5.2 |
| 19.5 | 1.26 | 1.36 | 1.43 | 0.12 | 0.02 | 0.03 | 1.39 | 1.30 | 1.04 | -0.10 | -0.06 | -0.08 | 1.263 | 0.493 | 97.36 | 5.9 |
| 20.0 | 1.35 | 1.38 | 1.49 | 0.03 | 0.06 | 0.08 | 1.25 | 1.24 | 1.13 | -0.02 | -0.05 | -0.08 | 1.277 | 0.473 | 95.83 | 5.6 |
| 20.5 | 0.94 | 0.99 | 1.34 | 0.07 | 0.09 | 0.13 | 1.45 | 1.52 | 1.46 | 0.10 | 0.06 | 0.10 | 1.208 | 0.611 | 126.97 | 8.1 |
| 21.0 | 0.92 | 0.91 | 0.93 | -0.01 | -0.03 | -0.04 | 1.51 | 1.53 | 1.88 | 0.03 | 0.14 | 0.21 | 1.184 | 0.693 | 147.60 | 9.8 |
| 21.5 | 0.63 | 0.68 | 0.57 | 0.07 | -0.09 | -0.14 | 1.31 | 1.31 | 1.39 | 0.00 | 0.00 | 0.00 | 1.026 | 0.652 | 142.03 | 9.5 |
| 22.0 | 0.66 | 0.67 | 0.52 | 0.01 | -0.06 | -0.08 | 1.05 | 1.09 | 1.19 | 0.04 | -0.03 | -0.04 | 0.971 | 0.571 | 127.41 | 7.9 |
| 22.5 | 0.62 | 0.62 | 0.56 | 0.00 | -0.04 | -0.07 | 1.05 | 1.04 | 1.05 | -0.02 | 0.00 | 0.00 | 0.951 | 0.550 | 125.34 | 7.5 |
| 23.0 | 0.69 | 0.70 | 0.61 | 0.01 | -0.06 | -0.09 | 1.08 | 1.05 | 1.04 | -0.03 | -0.06 | -0.09 | 0.979 | 0.538 | 125.38 | 7.0 |
| 23.5 | 0.75 | 0.76 | 0.69 | 0.01 | 0.00 | -0.01 | 1.07 | 1.05 | 1.03 | -0.01 | -0.07 | -0.11 | 1.003 | 0.524 | 124.91 | 6.4 |
| 24.0 | 0.68 | 0.72 | 0.67 | 0.05 | 0.09 | 0.14 | 1.15 | 1.13 | 1.07 | -0.02 | 0.00 | 0.00 | 1.000 | 0.558 | 135.79 | 7.4 |
| 24.5 | 0.53 | 0.57 | 0.59 | 0.04 | 0.02 | 0.03 | 1.20 | 1.24 | 1.17 | 0.05 | 0.01 | 0.02 | 0.973 | 0.619 | 153.63 | 9.0 |
| 25.0 | 0.41 | 0.40 | 0.48 | -0.01 | 0.02 | 0.04 | 1.07 | 1.12 | 1.12 | 0.05 | -0.01 | -0.01 | 0.898 | 0.613 | 155.45 | 9.8 |

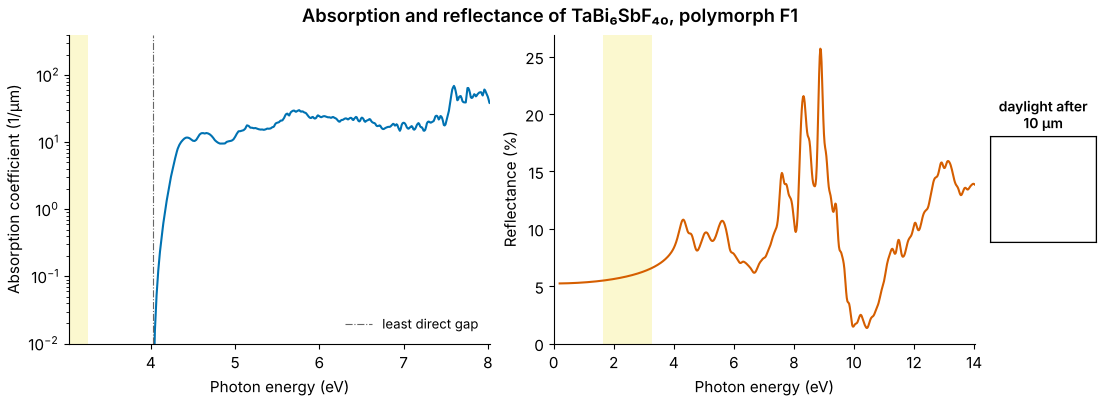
Ordering F1-3 (Cm). The absorption coefficient of the mean permittivity (left), and the reflectance face on as a mean over polarisations, smoothed by 0.05 eV (middle), moved up by 1.40 eV to HSE06's gap. Yellow marks the visible range. The square is the colour of daylight after 10 µm of the crystal, with no loss to reflection.

Daylight that has passed 10 µm of the crystal has the CIELAB coordinates L* 100, a* 0, b* 0, which is colourless. With no shift it has L* 100, a* -23, b* 56, which is yellow-green. Daylight and the eye are the CIE's standards, D65 and the observer of 1931. Excitons, which are left out, absorb below the gap, and so could colour it.

These are the most prominent peaks of the mean ε₂ between bands below 14 eV, after smoothing by 0.1 eV. The shares are those of the transitions within 0.25 eV of each, by the shells on which they start and end.

| Energy (eV) | ε₂ | Largest shares |
| --- | --- | --- |
| 4.60 | 0.95 | F p → F p 54% and F p → Bi s 34% |
| 5.70 | 1.62 | F p → F p 54% and F p → Bi s 36% |
| 7.72 | 2.27 | F p → F p 46% and F p → Bi s 30% |
| 8.28 | 3.21 | F p → F p 44% and F p → Bi s 27% |
| 12.70 | 2.55 | F p → Bi p 49% and F p → F p 25% |

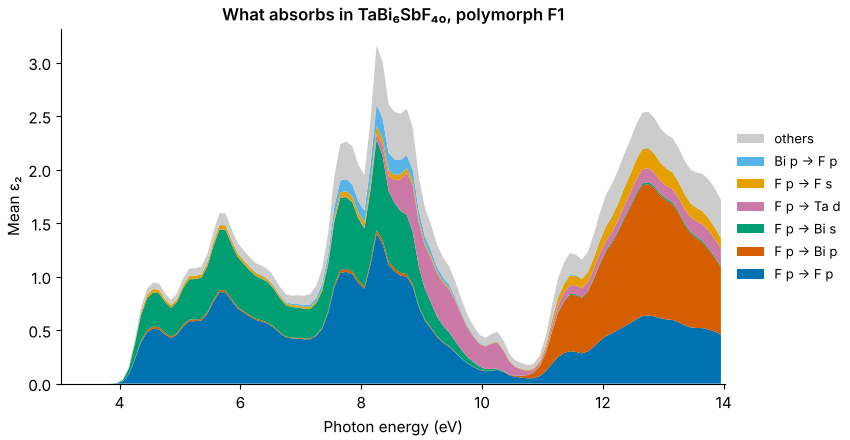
Ordering F1-3 (Cm). The mean ε₂, moved up by 1.40 eV to HSE06's gap, smoothed by 0.1 eV and split by the shells on which its transitions start and end. The shares are those at the coarser mesh's points, by the states' weights in the atoms' spheres.

#### Energy loss and films

A fast electron loses energy in proportion to −Im(1/ε), which peaks at a plasmon, where ε₁ passes through zero. A peak at which ε₁ stays far from zero comes from transitions between bands, and the main plasmon can lie above the range shown. Local fields, which are left out, move such peaks, and transitions above 30 eV count here only by their static part. The curve is highest near the end of its range, and isn't reliable there, since local fields can damp such a rise strongly and the calculated bands are running out.

A free-standing film of thickness d passes the share |(1 − r²) e^(iδ) / (1 − r² e^(2iδ))|² of the light, with r = (√ε − 1)/(√ε + 1) and δ = 2π √ε d/λ. The table gives it in %, for the mean permittivity.

| Wavelength (nm) | 50 nm | 200 nm | 1000 nm |
| --- | --- | --- | --- |
| 193 | 29.7 | 0.9 | 0.0 |
| 248 | 47.4 | 7.8 | 0.0 |
| 355 | 75.9 | 98.5 | 79.9 |
| 405 | 78.8 | 81.5 | 86.3 |
| 486 | 83.0 | 82.3 | 89.1 |
| 589 | 87.1 | 97.4 | 79.7 |
| 656 | 89.1 | 100.0 | 99.0 |
| 1064 | 95.3 | 82.3 | 100.0 |
| 1550 | 97.7 | 82.1 | 99.1 |
| 2500 | 99.1 | 89.2 | 88.0 |

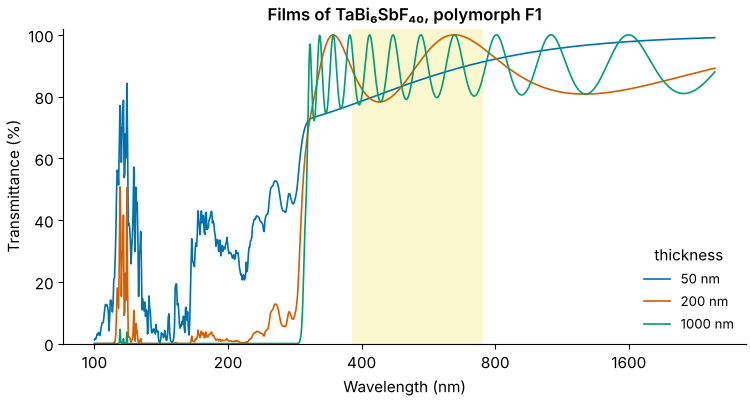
Ordering F1-3 (Cm). The transmittance of free-standing films of fine grains, with their interference fringes, moved up by 1.40 eV to HSE06's gap. Yellow marks the visible range.

#### Refractive index

Under the gap the principal indices are the roots of the tensor's eigenvalues, and the birefringence is the greatest less the least. The lattice's part, which lowers the index in the infrared, is left out.

| Wavelength (nm) | Least | Middle | Greatest | Mean | Birefringence |
| --- | --- | --- | --- | --- | --- |
| 355 | 1.682 | 1.688 | 1.768 | 1.713 | 0.086 |
| 405 | 1.644 | 1.650 | 1.726 | 1.673 | 0.081 |
| 486 | 1.616 | 1.621 | 1.693 | 1.643 | 0.077 |
| 589 | 1.599 | 1.604 | 1.673 | 1.625 | 0.074 |
| 656 | 1.592 | 1.598 | 1.665 | 1.618 | 0.073 |
| 1064 | 1.577 | 1.582 | 1.647 | 1.602 | 0.070 |
| 1550 | 1.573 | 1.578 | 1.642 | 1.597 | 0.069 |
| 2500 | 1.570 | 1.575 | 1.639 | 1.595 | 0.069 |
| 5000 | 1.569 | 1.574 | 1.638 | 1.594 | 0.069 |

The Abbe number is (n₅₈₉ − 1)/(n₄₈₆ − n₆₅₆) = 0.6251/0.02487 = 25. Infrared phonons and excitons, which are missing, would both lower it.

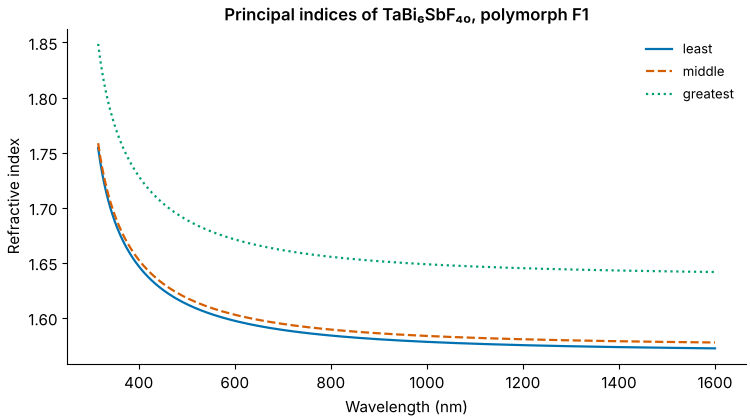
Ordering F1-3 (Cm). The three principal refractive indices where the crystal doesn't absorb by direct transitions, moved up by 1.40 eV to HSE06's gap. The lattice's part is left out.

Up to 3.02 eV the mean permittivity fits Sellmeier's form n² = 1.8696 + 0.6701 λ²/(λ² − 0.04591), with λ in µm, and misses by 1.8e-04 as a root mean square. From it come the group index, n − λ dn/dλ, and the dispersion of the group velocity, λ³/(2πc²) d²n/dλ². The lattice's part, which turns the dispersion negative in the infrared, is left out.

| Wavelength (nm) | Index | Group index | Dispersion (fs²/mm) |
| --- | --- | --- | --- |
| 486 | 1.644 | 1.766 | 409 |
| 589 | 1.625 | 1.698 | 270 |
| 656 | 1.619 | 1.674 | 221 |
| 1064 | 1.603 | 1.621 | 110 |
| 1550 | 1.598 | 1.606 | 70 |
| 2500 | 1.595 | 1.598 | 42 |

#### Excitons

The gap is indirect, so this is the exciton between the two band edges, and not the one that light makes directly. The band structure's run gave the edges' curvatures along x, y and z, as inverse masses in units of the free electron's: 0.005, 0.058, 0.052 for holes and 0.987, 0.924, 0.840 for electrons. Their means are 0.038 and 0.917, so the reduced mass is μ = 1/(0.038 + 0.917) = 1.047. With the electronic permittivity ε = 2.54, the hydrogen model binds an exciton by 13.606 eV × μ/ε² = 2208 meV, at a radius of 0.529 Å × ε/μ = 1.3 Å. That radius is under 8 Å, the least at which the model is trusted here, so the number only says that the exciton is tightly bound.

#### Error bars

Each value was found again from the coarser mesh's spectrum, and with the gap raised by its own error bar. Its error bar is the root of the sum of the two changes' squares. That covers the sampling of the Brillouin zone alone, and not along a₃, where both meshes have the same count. The last column has each value with r²SCAN+rVV10's own gap, and so shows how much it hangs on the functional. Neither covers excitons, local fields or the lattice's motion.

|  | Finer mesh | Coarser mesh | Gap raised by its error bar | ± | With no shift |
| --- | --- | --- | --- | --- | --- |
| Mean electronic permittivity after the shift | 2.540 | 2.539 | 2.537 | 0.003 | 2.809 |
| Least principal permittivity | 2.461 | 2.463 | 2.458 | 0.003 | 2.710 |
| Greatest principal permittivity | 2.681 | 2.675 | 2.678 | 0.006 | 2.987 |
| Mean index at 589 nm | 1.6251 | 1.6248 | 1.6239 | 0.0012 | 1.7548 |
| Birefringence at 589 nm without local fields | 0.0741 | 0.0717 | 0.0739 | 0.0024 | 0.0923 |
| Abbe number | 25.1 | 25.2 | 25.4 | 0.2 | – |
| Energy at which absorption first reaches 1 per µm (eV) | 4.172 | 4.172 | 4.190 | 0.018 | 2.793 |
| Absorption 0.5 eV above the least direct gap (1/µm) | 10.61 | 10.36 | 10.62 | 0.25 | 7.17 |
| Absorption 1 eV above the least direct gap (1/µm) | 13.85 | 14.13 | 13.91 | 0.29 | 9.85 |
| Reflectance at 589 nm (%) | 5.67 | 5.67 | 5.66 | 0.02 | 7.51 |

The error bar of HSE06's gaps is the 0.0178 eV between its two meshes, and covers the mesh alone.

### Ordering F1-1 (P1)

#### Set-up

The cell has 48 atoms, and these vectors in Å, which fix the axes x, y and z and all fractional coordinates: a₁ = (8.5633, -0.0124, -0.0488); a₂ = (-3.2836, 7.9123, -0.0477); a₃ = (-0.9191, -1.3719, 9.7061). The ground state is that of r²SCAN+rVV10 in VASP, at 600 eV on a 2×2×2 mesh, with 410 valence electrons.

```
       N       E                     dE             d eps       ncg     rms          rms(c)
DAV:   1    -0.641713094687E+03   -0.64171E+03   -0.71428E+00  6520   0.270E+01    0.353E+01
DAV:   2    -0.641644091871E+03    0.69003E-01   -0.93668E-01  7984   0.914E+00    0.270E+01
DAV:   3    -0.641703233838E+03   -0.59142E-01   -0.46567E-01  7864   0.830E+00    0.143E+01
DAV:   4    -0.641644984036E+03    0.58250E-01   -0.24271E-01  8020   0.656E+00    0.200E+00
DAV:   5    -0.641647921590E+03   -0.29376E-02   -0.29291E-02  7304   0.873E-01    0.288E-01
DAV:   6    -0.641647852198E+03    0.69392E-04   -0.19405E-03  7724   0.480E-01    0.372E-01
DAV:   7    -0.641647890800E+03   -0.38602E-04   -0.32314E-04  7336   0.128E-01    0.854E-02
DAV:   8    -0.641647855183E+03    0.35616E-04   -0.41119E-05  3780   0.114E-01    0.296E-02
DAV:   9    -0.641647852191E+03    0.29919E-05   -0.50321E-05  3864   0.504E-02
   1 F= -.64164785E+03 E0= -.64164785E+03  d E =-.437042E-27
```

Its density was then held while many empty bands were found on other meshes. ε₂ is the sum of the squared dipoles of all the vertical transitions at each energy, integrated by tetrahedra, and ε₁ follows from it by the Kramers–Kronig relation. This treats electrons and holes as independent, so it has no excitons, no local fields and no transitions that need a phonon. These are the optical run's main settings.

```
ENCUT = 600
NBANDS = 396
ISMEAR = -5
SIGMA = 0.03
METAGGA = R2SCAN
LUSE_VDW = True
BPARAM = 11.95
CPARAM = 0.0093
ICHARG = 11
LOPTICS = True
OMEGAMAX = 120
NEDOS = 12001
CSHIFT = 1e-06
```

#### Convergence

On the 2×2×2 mesh VASP's real part begins with the static tensor:

```
  frequency dependent      REAL DIELECTRIC FUNCTION (independent particle, no local field effects) density-density
     E(ev)        X           Y           Z          XY          YZ          ZX
    0.000000    2.726682    2.756550    2.924858    0.037173    0.081700    0.053936
```

On the 3×3×2 mesh VASP's real part begins with the static tensor:

```
  frequency dependent      REAL DIELECTRIC FUNCTION (independent particle, no local field effects) density-density
     E(ev)        X           Y           Z          XY          YZ          ZX
    0.000000    2.730070    2.759046    2.931982    0.036647    0.084089    0.054765
```

| Mesh | Distinct points | Bands | Complete to (eV) | Least direct gap (eV) | ε₁(0) along x | Along y | Along z | Mean |
| --- | --- | --- | --- | --- | --- | --- | --- | --- |
| 2×2×2 | 8 | 400 | 30.28 | 2.578 | 2.727 | 2.757 | 2.925 | 2.803 |
| 3×3×2 | 10 | 400 | 30.09 | 2.578 | 2.730 | 2.759 | 2.932 | 2.807 |

A run is complete up to its top band's lowest level, measured from the valence top. VASP rounds the number of bands up to suit its processors, so two meshes can have unlike numbers. The finer mesh is the one used from here on. As a check, the static limit was also summed directly from the dipoles at the mesh's points, as ε = 1 + (8π e²/V) Σ w r²/ΔE, where r² is the squared dipole as a mean over x, y and z, with e² = 14.400 eV Å, V = 656.11 Å³ and w each point's weight with its spins. That gives 2.803, against 2.807 from VASP. Up to 28 eV, where both runs are complete, this sum is 2.726 on the coarser mesh and 2.723 on the finer. The table shows how this sum and the oscillator strengths build up with the transitions' energy.

| Up to (eV) | ε₁(0) so far | Electrons' worth of strength |
| --- | --- | --- |
| 3 | 1.042 | 0.16 |
| 4 | 1.207 | 1.14 |
| 5 | 1.391 | 2.90 |
| 6 | 1.494 | 4.40 |
| 7 | 1.719 | 9.00 |
| 8 | 1.890 | 13.45 |
| 9 | 1.931 | 14.85 |
| 10 | 1.967 | 16.44 |
| 12 | 2.189 | 29.49 |
| 14 | 2.321 | 39.74 |
| 16 | 2.367 | 44.70 |
| 18 | 2.439 | 54.70 |
| 20 | 2.533 | 70.88 |
| 22 | 2.599 | 84.74 |
| 24 | 2.660 | 100.09 |
| 26 | 2.698 | 111.17 |
| 28 | 2.723 | 120.01 |
| 30 | 2.744 | 128.19 |
| all | 2.803 | 173.47 |

A complete set of bands would give about the cell's 410 electrons, so 237 are missing, all in transitions above 30.09 eV. One electron's strength at the energy ΔE adds (4π e² ħ²/mV)/ΔE² = 2.10 eV²/ΔE² to the static permittivity. So the permittivity here is too low, by at most 237 × 2.10/30.09² = 0.55, and by less as far as those transitions lie higher.

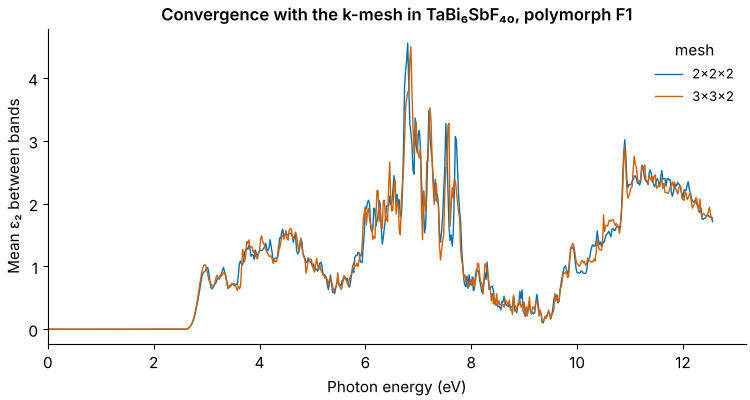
Ordering F1-1 (P1). The mean ε₂ of transitions between bands on each k-mesh, as calculated, with no shift and no further smoothing.

#### The gap

The band edges were sought on the finer mesh and in a further run at the held density, at Γ and at the band edges' own points. These are VASP's levels in eV round the gap, where the edges and the least direct gap lie.

```
 k-point     2 :      -0.3333   -0.3333    0.3333
  band No.  band energies     occupation
    204      -2.5571      2.00000
    205      -2.5142      2.00000
    206       0.4343      0.00000
    207       0.6474      0.00000
 k-point     1 :       0.0000    0.0000    0.0000
  band No.  band energies     occupation
    204      -2.5392      2.00000
    205      -2.5217      2.00000
    206       0.0565      0.00000
    207       0.6364      0.00000
```

So r²SCAN+rVV10 has the valence top at (-0.333, -0.333, 0.333) and the conduction bottom at Γ, and its gap is 0.0565 − (-2.5142) = 2.571 eV. The least direct gap is 2.578 eV, at Γ.

A semilocal functional tends to make gaps too narrow, so the levels were calculated again in the hybrid HSE06. A gap needs fewer k-points than a spectrum does. It was run at 500 eV on a 2×2×2 mesh, with the band edges' own points added at no weight where the mesh lacks them. r²SCAN was run first with the same settings and no rVV10, to give the starting orbitals and a gap to compare with.

```
 k-point     8 :       0.5000    0.5000    0.5000
  band No.  band energies     occupation
    204      -2.5431      2.00000
    205      -2.5049      2.00000
    206       0.4651      0.00000
    207       0.6582      0.00000
 k-point     1 :       0.0000    0.0000    0.0000
  band No.  band energies     occupation
    204      -2.5323      2.00000
    205      -2.5156      2.00000
    206       0.0710      0.00000
    207       0.6412      0.00000
```

Its gap is 0.0710 − (-2.5049) = 2.576 eV, and its least direct gap among these few points 2.587 eV. The hybrid then took these settings and cycles.

```
ENCUT = 500
NBANDS = 216
GGA = PE
LHFCALC = True
HFSCREEN = 0.20787
PRECFOCK = Fast
```

```
       N       E                     dE             d eps       ncg     rms          rms(c)
DAV:   1    -0.276523218551E+03   -0.27652E+03   -0.50150E+00  7088   0.120E+01    0.670E+01
DAV:   2    -0.276610449500E+03   -0.87231E-01   -0.63713E-01  7640   0.475E+00    0.837E+01
DAV:   3    -0.276609072745E+03    0.13768E-02   -0.65866E-02  6480   0.117E+00    0.800E+01
DAV:   4    -0.276607174084E+03    0.18987E-02   -0.14212E-02  5088   0.663E-01    0.686E+01
DAV:   5    -0.276606591512E+03    0.58257E-03   -0.49865E-03  3584   0.441E-01    0.562E+01
DAV:   6    -0.276606429954E+03    0.16156E-03   -0.16777E-03  2480   0.386E-01    0.438E+01
DAV:   7    -0.276606467444E+03   -0.37490E-04   -0.13065E-03  2400   0.380E-01
   1 F= -.27660647E+03 E0= -.27660647E+03  d E =-.212859E-32
```

These are its levels at every point that was run.

```
 k-point     1 :       0.0000    0.0000    0.0000
  band No.  band energies     occupation
    204      -3.6715      2.00000
    205      -3.6552      2.00000
    206       0.3243      0.00000
    207       0.9429      0.00000
 k-point     2 :       0.5000    0.0000    0.0000
  band No.  band energies     occupation
    204      -3.6862      2.00000
    205      -3.6643      2.00000
    206       0.6196      0.00000
    207       0.9909      0.00000
 k-point     3 :       0.0000    0.5000    0.0000
  band No.  band energies     occupation
    204      -3.6793      2.00000
    205      -3.6700      2.00000
    206       0.6143      0.00000
    207       0.9197      0.00000
 k-point     4 :       0.5000    0.5000    0.0000
  band No.  band energies     occupation
    204      -3.6739      2.00000
    205      -3.6482      2.00000
    206       0.6868      0.00000
    207       0.9771      0.00000
 k-point     5 :       0.0000    0.0000    0.5000
  band No.  band energies     occupation
    204      -3.6942      2.00000
    205      -3.6778      2.00000
    206       0.4745      0.00000
    207       0.8193      0.00000
 k-point     6 :       0.5000    0.0000    0.5000
  band No.  band energies     occupation
    204      -3.7032      2.00000
    205      -3.6649      2.00000
    206       0.6813      0.00000
    207       0.9507      0.00000
 k-point     7 :       0.0000    0.5000    0.5000
  band No.  band energies     occupation
    204      -3.7006      2.00000
    205      -3.6615      2.00000
    206       0.6790      0.00000
    207       0.8944      0.00000
 k-point     8 :       0.5000    0.5000    0.5000
  band No.  band energies     occupation
    204      -3.6799      2.00000
    205      -3.6427      2.00000
    206       0.7350      0.00000
    207       0.9617      0.00000
 k-point     9 :      -0.3333   -0.3333    0.3333
  band No.  band energies     occupation
    204      -3.6827      2.00000
    205      -3.6508      2.00000
    206       0.7080      0.00000
    207       0.9555      0.00000
```

The valence top lies at (0.5, 0.5, 0.5) and the conduction bottom at Γ, so the gap is 0.3243 − (-3.6427) = 3.967 eV. Among these points the least direct gap is 3.979 eV, at Γ. At the same settings the hybrid thus changes the gap by +1.391 eV. Those settings, with no rVV10, a lower cutoff and fewer points, take the gap from r²SCAN+rVV10's 2.571 to 2.576 eV, which no error bar here covers. Against the gap of the spectrum's own bands, HSE06's lies 3.9670 − 2.5707 = 1.3963 eV higher. Moving all their empty levels up by that puts their least direct gap at 2.578 + 1.396 = 3.97 eV.

For an error bar both were run again on a 1×1×1 mesh. First r²SCAN, then HSE06:

```
 k-point     2 :      -0.3333   -0.3333    0.3333
  band No.  band energies     occupation
    204      -2.5428      2.00000
    205      -2.4997      2.00000
    206       0.4415      0.00000
    207       0.6505      0.00000
 k-point     1 :       0.0000    0.0000    0.0000
  band No.  band energies     occupation
    204      -2.5251      2.00000
    205      -2.5086      2.00000
    206       0.0705      0.00000
    207       0.6393      0.00000
```

```
 k-point     2 :      -0.3333   -0.3333    0.3333
  band No.  band energies     occupation
    204      -3.6666      2.00000
    205      -3.6343      2.00000
    206       0.7025      0.00000
    207       0.9487      0.00000
 k-point     1 :       0.0000    0.0000    0.0000
  band No.  band energies     occupation
    204      -3.6741      2.00000
    205      -3.6572      2.00000
    206       0.3448      0.00000
    207       0.9539      0.00000
```

Here the gaps are 0.0705 − (-2.4997) = 2.570 eV and 0.3448 − (-3.6343) = 3.979 eV, so the hybrid's change is +1.409 eV. HSE06's gaps on the two meshes differ by |3.9670 − 3.9791| = 0.0121 eV.

Spin–orbit coupling was left out, since no p, d or f shell of arsenic or a heavier element makes up 5% of either band edge.

#### Which transitions are allowed

A transition's oscillator strength along an axis is f = ΔE |r|² / (ħ²/2m), with r the dipole between its two states, read from VASP's file WAVEDER. It is added up over degenerate levels, for one spin. ħ²/2m is 3.810 eV Å². Here and below, physical constants are CODATA's. V1 is the highest filled band and C1 the lowest empty one. Here a transition counts as allowed if f reaches 0.05 along some axis, as forbidden if it stays under 0.001, and as weak in between. These are the lowest at the points of the further run, among those from at most the 11 highest filled bands to at most the 7 lowest empty ones, with r²SCAN+rVV10's own energies.

At Γ:

| ΔE (eV) | From | To | r² along x, y, z (Å²) | f along x | f along y | f along z | Kind |
| --- | --- | --- | --- | --- | --- | --- | --- |
| 2.578 | V1 (F p 98%) | C1 (F p 55% and Bi s 34%) | 0.0017, 0.0307, 0.0454 | 0.0012 | 0.0208 | 0.0307 | weak |
| 2.596 | V2 (F p 98%) | C1 (F p 55% and Bi s 34%) | 0.0365, 0.0315, 0.1386 | 0.0249 | 0.0215 | 0.0944 | allowed |
| 2.641 | V3 (F p 98%) | C1 (F p 55% and Bi s 34%) | 0.0573, 0.0448, 0.0113 | 0.0398 | 0.0311 | 0.0079 | weak |
| 2.651 | V4 (F p 98%) | C1 (F p 55% and Bi s 34%) | 0.0178, 0.0170, 0.0322 | 0.0124 | 0.0118 | 0.0224 | weak |
| 2.672 | V5 (F p 98%) | C1 (F p 55% and Bi s 34%) | 0.1846, 0.1066, 0.0082 | 0.1295 | 0.0748 | 0.0057 | allowed |
| 2.694 | V6 (F p 98%) | C1 (F p 55% and Bi s 34%) | 0.0390, 0.0012, 0.0118 | 0.0276 | 0.0008 | 0.0083 | weak |
| 2.701 | V7 (F p 98%) | C1 (F p 55% and Bi s 34%) | 0.0112, 0.0018, 0.0156 | 0.0079 | 0.0013 | 0.0110 | weak |
| 2.728 | V8 (F p 97%) | C1 (F p 55% and Bi s 34%) | 0.0023, 0.2318, 0.1924 | 0.0017 | 0.1660 | 0.1378 | allowed |
| 2.741 | V9 (F p 98%) | C1 (F p 55% and Bi s 34%) | 0.0409, 0.0007, 0.0090 | 0.0294 | 0.0005 | 0.0065 | weak |
| 2.759 | V10 (F p 98%) | C1 (F p 55% and Bi s 34%) | 0.1103, 0.0063, 0.0019 | 0.0799 | 0.0046 | 0.0014 | allowed |
| 2.776 | V11 (F p 98%) | C1 (F p 55% and Bi s 34%) | 0.0031, 0.0028, 0.0028 | 0.0023 | 0.0021 | 0.0021 | weak |
| 3.158 | V1 (F p 98%) | C2 (F p 56% and Bi s 35%) | 0.0000, 0.0003, 0.0009 | 0.0000 | 0.0003 | 0.0008 | forbidden |

At (-0.333, -0.333, 0.333):

| ΔE (eV) | From | To | r² along x, y, z (Å²) | f along x | f along y | f along z | Kind |
| --- | --- | --- | --- | --- | --- | --- | --- |
| 2.949 | V1 (F p 98%) | C1 (F p 55% and Bi s 35%) | 0.0003, 0.0002, 0.0001 | 0.0002 | 0.0002 | 0.0001 | forbidden |
| 2.991 | V2 (F p 98%) | C1 (F p 55% and Bi s 35%) | 0.0003, 0.0016, 0.0003 | 0.0002 | 0.0013 | 0.0002 | weak |
| 3.020 | V3 (F p 99%) | C1 (F p 55% and Bi s 35%) | 0.0124, 0.0033, 0.0016 | 0.0098 | 0.0027 | 0.0013 | weak |
| 3.032 | V4 (F p 98%) | C1 (F p 55% and Bi s 35%) | 0.0182, 0.0313, 0.0024 | 0.0145 | 0.0249 | 0.0019 | weak |
| 3.046 | V5 (F p 98%) | C1 (F p 55% and Bi s 35%) | 0.0238, 0.0008, 0.0027 | 0.0191 | 0.0006 | 0.0022 | weak |
| 3.061 | V6 (F p 98%) | C1 (F p 55% and Bi s 35%) | 0.0035, 0.0009, 0.0026 | 0.0028 | 0.0007 | 0.0021 | weak |
| 3.092 | V7 (F p 98%) | C1 (F p 55% and Bi s 35%) | 0.0033, 0.0055, 0.0023 | 0.0027 | 0.0045 | 0.0019 | weak |
| 3.102 | V8 (F p 98%) | C1 (F p 55% and Bi s 35%) | 0.0051, 0.0057, 0.0164 | 0.0042 | 0.0046 | 0.0134 | weak |
| 3.109 | V9 (F p 98%) | C1 (F p 55% and Bi s 35%) | 0.0008, 0.0014, 0.0057 | 0.0007 | 0.0012 | 0.0047 | weak |
| 3.143 | V10 (F p 98%) | C1 (F p 55% and Bi s 35%) | 0.0008, 0.0004, 0.0045 | 0.0007 | 0.0003 | 0.0037 | weak |
| 3.151 | V11 (F p 98%) | C1 (F p 55% and Bi s 35%) | 0.0046, 0.0021, 0.0058 | 0.0038 | 0.0017 | 0.0048 | weak |
| 3.162 | V1 (F p 98%) | C2 (F p 56% and Bi s 36%) | 0.0018, 0.0021, 0.0004 | 0.0015 | 0.0017 | 0.0003 | weak |

The lowest transition, at Γ, goes from F p 98% to F p 55% and Bi s 34%. It is weak, with f = 0.031 along z. The lowest allowed one at the points listed lies 0.018 eV higher, at Γ.

#### The spectrum

These are rows of VASP's imaginary part, every 0.1 eV and then every 0.5, on the 3×3×2 mesh, from just under the gap, before any shift.

```
  frequency dependent IMAGINARY DIELECTRIC FUNCTION (independent particle, no local field effects) density-density
     E(ev)      X         Y         Z        XY        YZ        ZX
    2.300000    0.000000    0.000000    0.000000    0.000000    0.000000    0.000000
    2.400000    0.000000    0.000000    0.000000    0.000000    0.000000    0.000000
    2.500000    0.000000    0.000000    0.000000    0.000000    0.000000    0.000000
    2.600000    0.000399    0.000989    0.000757    0.000320    0.000695    0.000091
    2.700000    0.042828    0.057146    0.074737    0.018395    0.042546    0.025889
    2.800000    0.331921    0.336360    0.345359    0.024014    0.117644    0.084467
    2.900000    0.901565    0.850268    0.841898   -0.108575    0.002844    0.035275
    3.000000    1.113850    0.917654    0.861540   -0.243240   -0.280149   -0.151030
    3.100000    0.719968    0.821337    0.554490    0.135202   -0.132947   -0.087556
    3.200000    0.824153    0.948575    0.818080    0.114545   -0.043692    0.069927
    3.300000    0.862656    0.805365    0.923272    0.008678    0.062725    0.056377
    3.400000    0.577620    0.553485    0.752069    0.037462    0.204910    0.163740
    3.500000    0.537787    0.682231    0.885693    0.207347    0.343132    0.163179
    3.600000    0.571778    0.845876    0.797715    0.184213    0.378365    0.196308
    3.700000    1.018203    1.293900    1.318840    0.268066    0.521749    0.360349
    3.800000    1.304771    1.141882    1.958762   -0.159642   -0.077052   -0.151472
    3.900000    1.189251    1.046477    1.608533   -0.202600   -0.174418   -0.092934
    4.000000    1.106781    1.247731    1.305322    0.107171   -0.205637   -0.083032
    4.100000    1.461436    1.283086    1.234296    0.011221   -0.180937   -0.119310
    4.200000    1.041533    1.309297    1.084180    0.110046   -0.027036   -0.057477
    4.300000    1.140720    1.101044    1.024112   -0.000990    0.188370   -0.066376
    4.400000    1.432881    1.537253    1.289775   -0.029245    0.132367    0.181804
    4.500000    1.624599    1.697966    1.417095    0.026006   -0.159700   -0.117778
    4.600000    1.704464    1.505640    1.461653   -0.040553   -0.030953   -0.065327
    4.700000    1.292827    1.611506    1.313917    0.038966   -0.240140   -0.114777
    4.800000    1.129318    1.371889    1.406680    0.099051   -0.121275   -0.031177
    4.900000    1.082892    0.755602    1.192455   -0.033183    0.120994    0.086382
    5.000000    0.958416    0.855507    1.105846   -0.061603    0.016780   -0.050543
    5.100000    1.094955    0.911772    0.970377   -0.026951   -0.015365   -0.072879
    5.200000    1.028039    0.871143    0.812278   -0.050730    0.049560    0.037684
    5.300000    0.656394    0.803155    0.614340    0.041775   -0.045551   -0.023696
    5.400000    0.628591    0.567190    0.537761   -0.011176   -0.000450    0.045915
    5.500000    0.692056    0.662286    0.661408   -0.000874    0.006713    0.051223
    5.600000    0.894396    0.989800    0.660302    0.065029    0.058338    0.049253
    5.700000    0.789161    0.835482    0.767574   -0.033500    0.144886    0.087860
    5.800000    0.722547    0.838864    1.328425    0.242944    0.265704    0.121537
    5.900000    0.984702    1.053358    1.540907    0.040764    0.141040    0.124232
    6.000000    1.158789    1.708028    2.993064    0.267478    0.388107    0.590270
    6.100000    1.085308    1.113956    2.829284    0.179622    0.848124    0.667827
    6.200000    1.131476    1.063250    3.506639    0.245948    1.186040    0.412789
    6.300000    1.103983    1.073628    2.350514    0.108895    0.631696    0.253579
    6.400000    1.271894    1.915698    2.154814    0.101088    0.171918    0.169828
    6.500000    1.457157    1.583423    2.745955    0.471484    0.408879    0.206547
    6.600000    2.186545    2.152739    2.475031   -0.343484    0.448849    0.401183
    6.700000    2.265660    2.151852    2.507838    0.140415    0.161718   -0.236209
    6.800000    3.859549    2.998568    4.524165   -0.580888    1.038922    0.446875
    6.900000    2.958688    2.928446    3.591084    0.005503    0.309646    0.282777
    7.000000    1.704206    2.199470    3.545242    0.457660    0.414628    0.452608
    7.100000    1.049901    1.657205    4.843633    0.653569    1.937291    1.257378
    7.200000    3.122568    1.611846    4.249368    0.917752    0.961783   -0.063021
    7.300000    1.937701    1.112513    3.118766    0.424655    0.720067    0.198362
    7.400000    1.110601    1.280900    1.692437    0.402174    0.191850    0.088394
    7.500000    1.004815    2.208595    2.777189   -0.326366    0.498549    0.655444
    7.600000    1.653250    1.679916    1.524142    0.176682   -0.346831   -0.208386
    7.700000    2.683238    2.823032    1.831406    0.068072   -0.591006   -0.521574
    7.800000    1.150610    1.072385    1.431403   -0.000823    0.208466    0.269967
    7.900000    0.476272    0.719866    1.233721    0.059547    0.239618    0.116455
    8.000000    0.413376    0.542203    1.042856    0.084625    0.226352    0.183473
    8.100000    0.472194    1.249926    0.684307   -0.166677   -0.321314    0.055035
    8.200000    0.704214    0.995773    0.649669   -0.114590   -0.061923    0.034156
    8.300000    0.822711    1.588275    0.411117   -0.441840   -0.411058   -0.006791
    8.400000    0.624562    0.670874    0.432619   -0.352491   -0.009637    0.057873
    8.500000    0.339764    0.476825    0.175592   -0.096302   -0.071064   -0.040630
    8.600000    0.485040    0.299500    0.485280   -0.062766   -0.099646    0.043517
    8.700000    0.372807    0.504742    0.376511   -0.051065   -0.082573   -0.055763
    8.800000    0.525094    0.977474    0.375378    0.021397   -0.325837   -0.099333
    8.900000    0.522042    0.400751    0.151834    0.152062   -0.162600   -0.155955
    9.000000    0.733448    0.552649    0.350401    0.043528   -0.113828   -0.059298
    9.100000    0.915229    0.406485    0.194837   -0.213298   -0.105556   -0.094435
    9.200000    0.498345    0.181326    0.241741   -0.016754    0.027136   -0.071010
    9.300000    0.316525    0.325430    0.378653    0.080371    0.047894   -0.014668
    9.400000    0.213058    0.113285    0.343368   -0.025350    0.059324   -0.001173
    9.500000    0.133568    0.074400    0.249049   -0.010261    0.056538    0.015876
    9.600000    0.289097    0.281140    0.711395    0.070823    0.204928    0.172825
    9.700000    0.623784    0.514500    0.855066   -0.061214    0.122201    0.052847
    9.800000    0.835331    0.864141    1.059928    0.013658    0.255781    0.153167
    9.900000    0.847867    1.131770    2.093676    0.159860    0.545475    0.368460
   10.000000    0.923877    0.985452    1.189062    0.019436    0.048981    0.022155
   10.100000    1.021028    0.994238    1.304511    0.052735   -0.018959    0.084047
   10.200000    1.006851    1.018482    1.518098   -0.056146    0.128871   -0.008350
   10.300000    0.956669    1.050334    1.123175    0.153839   -0.030607   -0.092254
   10.400000    1.161379    1.270043    1.440793    0.178438   -0.036177    0.009968
   10.500000    1.444860    3.339186    1.468547    0.271614   -0.810373   -0.077333
   10.600000    1.671872    2.002578    1.497381    0.097275   -0.168495   -0.101903
   10.700000    1.998912    2.133333    1.023070   -0.045805   -0.330192   -0.170100
   10.800000    1.873379    1.822321    0.860781    0.056030   -0.301722   -0.179031
   10.900000    4.593654    2.565928    0.972047   -0.642681   -0.431417   -0.598247
   11.000000    2.878572    2.679528    0.940724   -0.227220   -0.422490   -0.244326
   11.100000    3.129977    3.232776    1.443014   -0.356745   -0.719637   -0.321529
   11.200000    2.827621    2.834370    1.573176   -0.052862   -0.802106   -0.530405
   11.300000    2.916136    2.541530    1.697992   -0.192249   -0.563571   -0.277046
   11.400000    2.600877    2.850901    1.606165   -0.086711   -0.447012   -0.216653
   11.500000    2.225727    2.563816    1.704529    0.063967   -0.451116   -0.242849
   11.600000    2.250774    2.934956    2.276949   -0.160688   -0.486698   -0.126048
   11.700000    2.047450    2.218359    2.134414   -0.226980   -0.006379    0.047000
   11.800000    2.232324    2.193864    2.857350    0.010346    0.166626    0.177310
   11.900000    2.015460    2.005038    2.538937    0.006959    0.273138    0.135052
   12.000000    2.013824    1.765482    2.429720    0.126208    0.219699    0.050052
   12.100000    2.002981    1.756998    2.543436    0.003439    0.418408    0.158608
   12.200000    1.907096    1.585384    2.428908    0.120290    0.447051    0.261737
   12.300000    1.674892    1.495146    2.354635    0.106951    0.473624    0.235352
   12.400000    1.736552    1.497573    2.196045    0.101707    0.346779    0.078491
   12.500000    2.011703    1.651444    2.213982    0.110343    0.201713    0.105337
   13.000000    1.100636    1.063689    1.320393    0.060529    0.156350    0.040356
   13.500000    0.826954    0.812455    0.859773   -0.000434   -0.009469    0.019864
   14.000000    0.608768    0.879579    0.612834    0.000734   -0.090449   -0.013234
   14.500000    0.528271    0.595554    0.394329   -0.073586   -0.057470   -0.020815
   15.000000    0.567212    0.509297    0.445705    0.011610   -0.038523   -0.049113
   15.500000    0.573721    0.514663    0.480554   -0.002454   -0.028551   -0.019564
   16.000000    0.621783    0.609093    0.550717    0.001982    0.007882    0.000306
   16.500000    0.889954    0.919976    0.757819    0.082698   -0.067135   -0.080067
   17.000000    0.931763    0.933415    0.985429   -0.025642   -0.058487   -0.006284
   17.500000    1.119312    1.185040    0.959349    0.056207   -0.061451   -0.056046
   18.000000    1.392041    1.249936    1.105335   -0.029099   -0.096059   -0.050675
   18.500000    1.233857    1.182575    1.058226   -0.060453   -0.049104   -0.012853
   19.000000    1.355322    1.269359    1.260549   -0.019464    0.010744   -0.001939
   19.500000    1.577378    1.542304    1.652527   -0.032190    0.109586    0.110054
   20.000000    1.321670    1.354683    1.596684   -0.030783    0.096946    0.056740
   20.500000    1.093675    1.066699    1.292909   -0.025734   -0.010490   -0.020937
   21.000000    1.018770    1.032131    1.044762    0.043981    0.023529    0.008680
   21.500000    1.012442    0.983872    1.033393    0.004583   -0.093130   -0.061688
   22.000000    1.009978    1.002003    0.957820   -0.078278   -0.030560   -0.023789
   22.500000    1.168390    1.215503    1.111520    0.031233    0.015452   -0.016172
   23.000000    1.119476    1.151457    1.110770    0.021810    0.038851    0.012562
   23.500000    1.114317    1.105369    1.148357   -0.033333    0.031363    0.006184
```

Every transition under 30 eV was moved up by the 1.396 eV that brings the gap to HSE06's, with its dipole kept, and ε₁ was found again. That takes the mean static permittivity from 2.81 to 2.54, with principal values from 2.46 to 2.68.

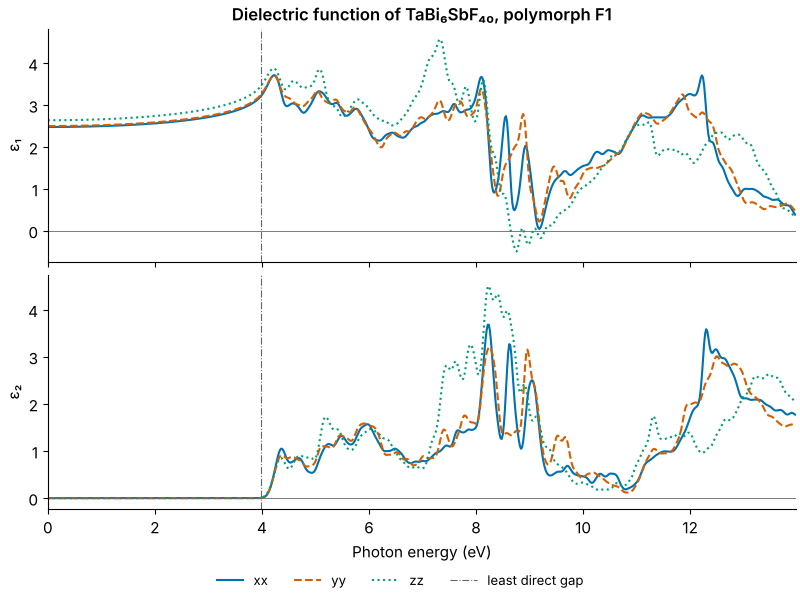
Ordering F1-1 (P1). The real (top) and imaginary (bottom) diagonal parts of the dielectric tensor from independent transitions in r²SCAN+rVV10, moved up by 1.40 eV to HSE06's gap, smoothed by 0.05 eV.

The table gives the tensor that results, in the axes above, each value as a mean over 0.02 eV. The complex index is n + ik = √ε, the absorption coefficient is α = 4πk/λ, and the reflectance face on is |(√ε − 1)/(√ε + 1)|². In the table n, k and α are those of the mean of the tensor's diagonal, and R is the mean over its three principal polarisations.

| Energy (eV) | ε₁ xx | ε₁ yy | ε₁ zz | ε₁ xy | ε₁ xz | ε₁ yz | ε₂ xx | ε₂ yy | ε₂ zz | ε₂ xy | ε₂ xz | ε₂ yz | n | k | α (1/µm) | R (%) |
| --- | --- | --- | --- | --- | --- | --- | --- | --- | --- | --- | --- | --- | --- | --- | --- | --- |
| 0.0 | 2.48 | 2.50 | 2.64 | 0.03 | 0.04 | 0.07 | 0.00 | 0.00 | 0.00 | 0.00 | 0.00 | 0.00 | 1.593 | 0.000 | 0.00 | 5.2 |
| 0.5 | 2.48 | 2.51 | 2.64 | 0.03 | 0.04 | 0.07 | 0.00 | 0.00 | 0.00 | 0.00 | 0.00 | 0.00 | 1.595 | 0.000 | 0.00 | 5.3 |
| 1.0 | 2.50 | 2.52 | 2.66 | 0.03 | 0.04 | 0.07 | 0.00 | 0.00 | 0.00 | 0.00 | 0.00 | 0.00 | 1.600 | 0.000 | 0.00 | 5.3 |
| 1.5 | 2.52 | 2.55 | 2.69 | 0.03 | 0.05 | 0.07 | 0.00 | 0.00 | 0.00 | 0.00 | 0.00 | 0.00 | 1.609 | 0.000 | 0.00 | 5.4 |
| 2.0 | 2.56 | 2.59 | 2.74 | 0.03 | 0.05 | 0.07 | 0.00 | 0.00 | 0.00 | 0.00 | 0.00 | 0.00 | 1.622 | 0.000 | 0.00 | 5.6 |
| 2.5 | 2.62 | 2.65 | 2.81 | 0.03 | 0.05 | 0.08 | 0.00 | 0.00 | 0.00 | 0.00 | 0.00 | 0.00 | 1.641 | 0.000 | 0.00 | 5.9 |
| 3.0 | 2.71 | 2.74 | 2.91 | 0.04 | 0.05 | 0.08 | 0.00 | 0.00 | 0.00 | 0.00 | 0.00 | 0.00 | 1.670 | 0.000 | 0.00 | 6.3 |
| 3.1 | 2.74 | 2.77 | 2.94 | 0.04 | 0.06 | 0.08 | 0.00 | 0.00 | 0.00 | 0.00 | 0.00 | 0.00 | 1.677 | 0.000 | 0.00 | 6.4 |
| 3.2 | 2.76 | 2.79 | 2.97 | 0.04 | 0.06 | 0.09 | 0.00 | 0.00 | 0.00 | 0.00 | 0.00 | 0.00 | 1.685 | 0.000 | 0.00 | 6.5 |
| 3.3 | 2.79 | 2.82 | 3.00 | 0.04 | 0.06 | 0.09 | 0.00 | 0.00 | 0.00 | 0.00 | 0.00 | 0.00 | 1.694 | 0.000 | 0.00 | 6.6 |
| 3.4 | 2.82 | 2.86 | 3.04 | 0.04 | 0.06 | 0.09 | 0.00 | 0.00 | 0.00 | 0.00 | 0.00 | 0.00 | 1.704 | 0.000 | 0.00 | 6.8 |
| 3.5 | 2.86 | 2.89 | 3.08 | 0.04 | 0.06 | 0.09 | 0.00 | 0.00 | 0.00 | 0.00 | 0.00 | 0.00 | 1.716 | 0.000 | 0.00 | 6.9 |
| 3.6 | 2.91 | 2.94 | 3.13 | 0.04 | 0.06 | 0.09 | 0.00 | 0.00 | 0.00 | 0.00 | 0.00 | 0.00 | 1.729 | 0.000 | 0.00 | 7.1 |
| 3.7 | 2.96 | 2.99 | 3.18 | 0.04 | 0.07 | 0.10 | 0.00 | 0.00 | 0.00 | 0.00 | 0.00 | 0.00 | 1.745 | 0.000 | 0.00 | 7.4 |
| 3.8 | 3.02 | 3.06 | 3.25 | 0.04 | 0.07 | 0.10 | 0.00 | 0.00 | 0.00 | 0.00 | 0.00 | 0.00 | 1.764 | 0.000 | 0.00 | 7.6 |
| 3.9 | 3.11 | 3.14 | 3.34 | 0.04 | 0.08 | 0.11 | 0.00 | 0.00 | 0.00 | 0.00 | 0.00 | 0.00 | 1.788 | 0.000 | 0.00 | 8.0 |
| 4.0 | 3.23 | 3.27 | 3.48 | 0.04 | 0.09 | 0.12 | 0.00 | 0.00 | 0.00 | 0.00 | 0.00 | 0.00 | 1.824 | 0.000 | 0.02 | 8.5 |
| 4.1 | 3.46 | 3.49 | 3.70 | 0.03 | 0.11 | 0.14 | 0.05 | 0.06 | 0.08 | 0.02 | 0.03 | 0.05 | 1.884 | 0.017 | 0.71 | 9.4 |
| 4.2 | 3.75 | 3.74 | 3.91 | -0.03 | 0.06 | 0.05 | 0.35 | 0.35 | 0.36 | 0.02 | 0.08 | 0.12 | 1.951 | 0.091 | 3.89 | 10.5 |
| 4.3 | 3.67 | 3.63 | 3.78 | -0.06 | -0.06 | -0.12 | 0.93 | 0.87 | 0.85 | -0.12 | 0.03 | -0.01 | 1.935 | 0.227 | 9.91 | 10.7 |
| 4.4 | 2.98 | 3.19 | 3.35 | 0.29 | 0.07 | 0.11 | 1.09 | 0.91 | 0.85 | -0.22 | -0.15 | -0.28 | 1.801 | 0.263 | 11.75 | 9.2 |
| 4.5 | 2.97 | 3.18 | 3.42 | 0.19 | 0.23 | 0.32 | 0.71 | 0.82 | 0.55 | 0.13 | -0.08 | -0.12 | 1.796 | 0.194 | 8.86 | 8.6 |
| 4.6 | 3.04 | 2.99 | 3.63 | 0.09 | 0.20 | 0.34 | 0.82 | 0.92 | 0.82 | 0.10 | 0.06 | -0.02 | 1.810 | 0.236 | 11.02 | 8.9 |
| 4.7 | 2.95 | 3.04 | 3.49 | 0.03 | 0.17 | 0.24 | 0.87 | 0.82 | 0.93 | 0.00 | 0.06 | 0.06 | 1.794 | 0.243 | 11.58 | 8.7 |
| 4.8 | 2.76 | 2.96 | 3.40 | 0.14 | 0.11 | 0.43 | 0.59 | 0.58 | 0.79 | 0.03 | 0.16 | 0.21 | 1.753 | 0.185 | 9.02 | 7.9 |
| 4.9 | 2.97 | 3.13 | 3.44 | 0.18 | 0.10 | 0.21 | 0.55 | 0.70 | 0.90 | 0.21 | 0.17 | 0.35 | 1.795 | 0.199 | 9.90 | 8.6 |
| 5.0 | 3.26 | 3.29 | 3.59 | 0.04 | 0.07 | 0.12 | 0.56 | 0.77 | 0.72 | 0.16 | 0.18 | 0.33 | 1.848 | 0.184 | 9.35 | 9.3 |
| 5.1 | 3.23 | 3.05 | 3.84 | -0.19 | -0.19 | -0.45 | 0.98 | 1.22 | 1.32 | 0.24 | 0.35 | 0.45 | 1.864 | 0.314 | 16.23 | 10.6 |
| 5.2 | 3.16 | 3.11 | 3.15 | -0.09 | -0.21 | -0.21 | 1.22 | 1.12 | 1.86 | -0.16 | -0.11 | -0.08 | 1.813 | 0.386 | 20.34 | 10.1 |
| 5.3 | 2.96 | 3.07 | 2.93 | 0.03 | -0.03 | -0.08 | 1.15 | 1.05 | 1.54 | -0.20 | -0.07 | -0.11 | 1.765 | 0.353 | 18.95 | 9.2 |
| 5.4 | 3.18 | 3.25 | 3.04 | 0.15 | 0.05 | 0.09 | 1.17 | 1.28 | 1.40 | 0.08 | -0.08 | -0.18 | 1.811 | 0.355 | 19.41 | 9.8 |
| 5.5 | 2.83 | 2.87 | 2.62 | 0.16 | 0.04 | 0.10 | 1.41 | 1.28 | 1.22 | 0.00 | -0.12 | -0.16 | 1.708 | 0.381 | 21.26 | 8.7 |
| 5.6 | 2.76 | 2.84 | 2.81 | -0.05 | 0.10 | 0.32 | 1.09 | 1.33 | 1.07 | 0.12 | -0.01 | -0.01 | 1.708 | 0.340 | 19.31 | 8.3 |
| 5.7 | 2.83 | 2.97 | 2.99 | 0.10 | 0.13 | 0.11 | 1.11 | 1.11 | 1.00 | 0.04 | -0.03 | 0.17 | 1.739 | 0.310 | 17.88 | 8.5 |
| 5.8 | 2.95 | 2.90 | 3.24 | -0.06 | -0.05 | -0.02 | 1.38 | 1.53 | 1.29 | -0.02 | 0.14 | 0.14 | 1.783 | 0.392 | 23.04 | 9.8 |
| 5.9 | 2.64 | 2.61 | 2.98 | 0.12 | -0.02 | 0.00 | 1.57 | 1.66 | 1.43 | -0.01 | -0.15 | -0.15 | 1.717 | 0.452 | 27.02 | 9.5 |
| 6.0 | 2.34 | 2.39 | 2.85 | 0.18 | 0.13 | -0.01 | 1.68 | 1.53 | 1.51 | -0.03 | -0.07 | -0.07 | 1.659 | 0.475 | 28.87 | 9.1 |
| 6.1 | 2.13 | 2.19 | 2.64 | 0.08 | 0.09 | 0.24 | 1.36 | 1.64 | 1.42 | 0.03 | -0.15 | -0.25 | 1.591 | 0.463 | 28.65 | 8.3 |
| 6.2 | 2.06 | 1.94 | 2.56 | 0.02 | 0.29 | 0.41 | 1.14 | 1.36 | 1.40 | 0.10 | -0.01 | -0.11 | 1.538 | 0.423 | 26.58 | 7.3 |
| 6.3 | 2.37 | 2.23 | 2.73 | -0.04 | 0.11 | 0.19 | 1.01 | 0.78 | 1.22 | -0.02 | 0.07 | 0.11 | 1.594 | 0.315 | 20.09 | 6.6 |
| 6.4 | 2.30 | 2.17 | 2.48 | -0.01 | 0.16 | 0.15 | 0.97 | 0.88 | 1.14 | -0.06 | -0.05 | 0.01 | 1.555 | 0.320 | 20.78 | 6.2 |
| 6.5 | 2.22 | 2.34 | 2.49 | 0.08 | 0.23 | 0.26 | 1.09 | 0.95 | 0.96 | -0.02 | -0.06 | -0.02 | 1.565 | 0.320 | 21.05 | 6.4 |
| 6.6 | 2.22 | 2.21 | 2.69 | 0.08 | 0.17 | 0.25 | 1.00 | 0.86 | 0.80 | -0.06 | 0.04 | 0.03 | 1.565 | 0.284 | 19.01 | 6.1 |
| 6.7 | 2.23 | 2.53 | 2.78 | 0.10 | 0.26 | 0.23 | 0.66 | 0.84 | 0.63 | 0.04 | 0.00 | -0.04 | 1.601 | 0.223 | 15.14 | 6.1 |
| 6.8 | 2.42 | 2.39 | 3.05 | 0.10 | 0.16 | 0.37 | 0.65 | 0.57 | 0.56 | -0.02 | 0.04 | 0.00 | 1.629 | 0.183 | 12.59 | 6.2 |
| 6.9 | 2.38 | 2.58 | 3.14 | 0.16 | 0.20 | 0.40 | 0.73 | 0.69 | 0.66 | 0.00 | 0.04 | 0.00 | 1.656 | 0.210 | 14.67 | 6.7 |
| 7.0 | 2.57 | 2.74 | 3.47 | 0.15 | 0.27 | 0.48 | 0.91 | 1.01 | 0.62 | 0.08 | 0.05 | 0.08 | 1.729 | 0.245 | 17.38 | 7.9 |
| 7.1 | 2.80 | 2.67 | 4.07 | 0.16 | 0.28 | 0.50 | 0.84 | 0.82 | 0.79 | -0.06 | 0.08 | 0.16 | 1.798 | 0.226 | 16.29 | 8.7 |
| 7.2 | 2.83 | 2.76 | 4.05 | 0.14 | 0.28 | 0.49 | 0.85 | 0.85 | 1.33 | 0.21 | 0.10 | 0.25 | 1.814 | 0.279 | 20.36 | 9.1 |
| 7.3 | 2.74 | 3.16 | 4.58 | 0.25 | 0.49 | 0.53 | 1.00 | 1.01 | 1.55 | 0.07 | 0.13 | 0.20 | 1.895 | 0.313 | 23.15 | 10.4 |
| 7.4 | 2.83 | 2.68 | 4.14 | 0.28 | 0.30 | 0.73 | 1.11 | 1.63 | 2.94 | 0.28 | 0.56 | 0.43 | 1.864 | 0.507 | 38.02 | 11.5 |
| 7.5 | 2.78 | 2.55 | 3.37 | 0.02 | 0.10 | 0.43 | 1.08 | 1.10 | 2.80 | 0.18 | 0.64 | 0.84 | 1.767 | 0.470 | 35.70 | 10.2 |
| 7.6 | 3.35 | 3.15 | 3.83 | 0.15 | -0.01 | 0.28 | 1.31 | 1.08 | 3.27 | 0.21 | 0.32 | 1.03 | 1.920 | 0.492 | 37.88 | 12.6 |
| 7.7 | 2.73 | 3.03 | 3.01 | -0.06 | 0.13 | -0.04 | 1.19 | 1.15 | 2.53 | 0.16 | 0.28 | 0.65 | 1.771 | 0.459 | 35.78 | 10.5 |
| 7.8 | 2.93 | 2.61 | 3.73 | 0.11 | 0.30 | 0.47 | 1.31 | 1.82 | 2.21 | 0.09 | 0.19 | 0.21 | 1.824 | 0.488 | 38.58 | 11.1 |
| 7.9 | 2.73 | 2.67 | 3.07 | 0.18 | 0.10 | 0.26 | 1.31 | 1.46 | 2.90 | 0.47 | 0.39 | 0.58 | 1.763 | 0.535 | 42.85 | 10.9 |
| 8.0 | 2.90 | 2.65 | 2.90 | 0.00 | 0.08 | 0.28 | 1.59 | 1.65 | 2.82 | 0.00 | 0.55 | 0.69 | 1.773 | 0.570 | 46.24 | 11.5 |
| 8.1 | 3.68 | 3.64 | 3.93 | 0.26 | 0.05 | 0.07 | 2.26 | 2.20 | 2.62 | 0.17 | -0.18 | 0.21 | 2.023 | 0.584 | 47.93 | 14.6 |
| 8.2 | 2.99 | 2.63 | 3.19 | -0.14 | 0.12 | 0.14 | 3.79 | 2.97 | 4.57 | -0.54 | 0.46 | 1.07 | 1.965 | 0.961 | 79.90 | 18.7 |
| 8.3 | 0.34 | 1.37 | 1.72 | 1.07 | 0.03 | -0.40 | 2.86 | 2.92 | 3.68 | 0.10 | 0.29 | 0.30 | 1.500 | 1.051 | 88.40 | 20.7 |
| 8.4 | 0.97 | 0.57 | 1.80 | 0.16 | 0.35 | 0.52 | 1.77 | 2.29 | 4.26 | 0.57 | 0.70 | 0.63 | 1.432 | 0.968 | 82.41 | 16.3 |
| 8.5 | 2.31 | 1.66 | 1.04 | 0.21 | -0.35 | 0.00 | 0.96 | 1.42 | 4.10 | 0.55 | 1.01 | 1.53 | 1.483 | 0.729 | 62.76 | 11.8 |
| 8.6 | 3.52 | 1.62 | 0.28 | 0.02 | -1.01 | -0.81 | 3.84 | 1.45 | 4.20 | 0.94 | -0.18 | 1.02 | 1.651 | 0.958 | 83.50 | 18.8 |
| 8.7 | 0.21 | 2.00 | 0.15 | -0.36 | 0.07 | -0.79 | 1.90 | 1.17 | 3.07 | 0.49 | 0.24 | 0.70 | 1.221 | 0.838 | 73.91 | 16.6 |
| 8.8 | 0.48 | 1.79 | -0.50 | -1.00 | -0.05 | -0.95 | 1.06 | 1.22 | 1.57 | 0.45 | 0.06 | 0.10 | 1.001 | 0.641 | 57.20 | 18.6 |
| 8.9 | 2.33 | 3.69 | 0.08 | -1.06 | -0.47 | -1.43 | 1.16 | 2.50 | 3.06 | -0.40 | 0.73 | 0.53 | 1.590 | 0.704 | 63.53 | 17.4 |
| 9.0 | 1.14 | 0.34 | -0.53 | -0.30 | -0.46 | -0.35 | 1.74 | 1.81 | 1.53 | 0.19 | -0.23 | -0.40 | 1.009 | 0.839 | 76.51 | 20.2 |
| 9.1 | 0.21 | 0.57 | 0.31 | -0.48 | 0.16 | 0.02 | 2.54 | 2.61 | 1.85 | 0.01 | -0.43 | -0.50 | 1.168 | 0.999 | 92.14 | 18.2 |
| 9.2 | -0.11 | -0.05 | -0.37 | 0.15 | -0.15 | -0.12 | 1.12 | 1.10 | 1.47 | -0.02 | 0.26 | 0.21 | 0.730 | 0.842 | 78.48 | 20.7 |
| 9.3 | 0.57 | 0.77 | 0.08 | -0.05 | -0.14 | -0.45 | 0.51 | 0.77 | 0.99 | 0.06 | 0.06 | 0.15 | 0.825 | 0.458 | 43.21 | 9.1 |
| 9.4 | 1.03 | 1.43 | 0.07 | -0.22 | -0.09 | -0.44 | 0.45 | 0.68 | 1.06 | 0.08 | 0.19 | 0.25 | 0.991 | 0.368 | 35.03 | 7.4 |
| 9.5 | 1.30 | 1.61 | 0.47 | -0.18 | -0.26 | -0.56 | 0.56 | 1.49 | 0.69 | -0.23 | 0.06 | -0.35 | 1.136 | 0.402 | 38.67 | 7.7 |
| 9.6 | 1.33 | 1.12 | 0.41 | -0.20 | -0.20 | -0.29 | 0.61 | 0.89 | 0.61 | -0.10 | 0.02 | -0.09 | 1.035 | 0.342 | 33.26 | 5.4 |
| 9.7 | 1.47 | 0.64 | 0.46 | -0.17 | -0.28 | -0.13 | 0.92 | 1.50 | 0.39 | -0.50 | 0.00 | -0.35 | 1.032 | 0.454 | 44.62 | 7.4 |
| 9.8 | 1.36 | 0.90 | 0.64 | -0.03 | -0.15 | -0.13 | 0.58 | 0.65 | 0.38 | -0.32 | 0.05 | -0.04 | 1.019 | 0.265 | 26.30 | 2.5 |
| 9.9 | 1.45 | 1.04 | 0.93 | 0.15 | -0.21 | -0.22 | 0.40 | 0.52 | 0.26 | -0.07 | -0.02 | -0.07 | 1.083 | 0.181 | 18.18 | 1.5 |
| 10.0 | 1.54 | 1.42 | 1.00 | 0.01 | -0.21 | -0.21 | 0.46 | 0.31 | 0.39 | -0.06 | 0.02 | -0.10 | 1.161 | 0.166 | 16.78 | 1.5 |
| 10.1 | 1.51 | 1.52 | 1.16 | 0.09 | -0.15 | -0.17 | 0.38 | 0.50 | 0.32 | -0.04 | -0.08 | -0.12 | 1.193 | 0.169 | 17.33 | 1.5 |
| 10.2 | 1.87 | 1.56 | 1.25 | 0.04 | -0.15 | -0.09 | 0.43 | 0.79 | 0.32 | 0.01 | -0.07 | -0.24 | 1.265 | 0.204 | 21.10 | 2.4 |
| 10.3 | 1.89 | 1.57 | 1.42 | 0.01 | -0.11 | -0.05 | 0.57 | 0.45 | 0.16 | 0.09 | -0.14 | -0.11 | 1.285 | 0.154 | 16.07 | 2.1 |
| 10.4 | 1.78 | 1.52 | 1.54 | -0.01 | -0.10 | -0.06 | 0.50 | 0.42 | 0.26 | 0.09 | -0.07 | -0.11 | 1.279 | 0.155 | 16.30 | 2.0 |
| 10.5 | 1.87 | 1.62 | 1.70 | -0.17 | 0.01 | 0.03 | 0.81 | 0.40 | 0.20 | -0.13 | -0.11 | -0.11 | 1.327 | 0.177 | 18.89 | 2.7 |
| 10.6 | 1.95 | 1.83 | 1.93 | -0.01 | -0.03 | 0.06 | 0.56 | 0.22 | 0.29 | 0.00 | -0.09 | 0.03 | 1.386 | 0.128 | 13.76 | 3.0 |
| 10.7 | 1.88 | 1.89 | 1.86 | -0.06 | -0.03 | -0.02 | 0.29 | 0.28 | 0.33 | 0.04 | 0.00 | 0.04 | 1.375 | 0.109 | 11.82 | 2.7 |
| 10.8 | 2.13 | 2.13 | 2.20 | -0.02 | 0.01 | 0.02 | 0.17 | 0.12 | 0.32 | -0.02 | 0.01 | 0.05 | 1.470 | 0.069 | 7.53 | 3.7 |
| 10.9 | 2.34 | 2.36 | 2.36 | 0.05 | 0.08 | 0.02 | 0.17 | 0.08 | 0.29 | -0.01 | 0.01 | 0.06 | 1.535 | 0.059 | 6.52 | 4.5 |
| 11.0 | 2.54 | 2.63 | 2.41 | -0.01 | -0.02 | -0.08 | 0.31 | 0.30 | 0.77 | 0.08 | 0.19 | 0.23 | 1.596 | 0.144 | 16.08 | 5.8 |
| 11.1 | 2.80 | 2.87 | 2.62 | 0.03 | 0.02 | 0.00 | 0.62 | 0.54 | 0.93 | -0.03 | 0.08 | 0.16 | 1.674 | 0.207 | 23.34 | 7.0 |
| 11.2 | 2.65 | 2.76 | 2.41 | -0.01 | -0.13 | -0.20 | 0.81 | 0.86 | 1.00 | 0.01 | 0.13 | 0.23 | 1.637 | 0.272 | 30.88 | 7.0 |
| 11.3 | 2.71 | 2.72 | 2.32 | 0.00 | -0.19 | -0.28 | 0.85 | 1.11 | 2.08 | 0.16 | 0.35 | 0.52 | 1.657 | 0.406 | 46.51 | 9.1 |
| 11.4 | 2.71 | 2.50 | 1.73 | -0.11 | -0.29 | -0.46 | 0.94 | 0.97 | 1.21 | 0.02 | 0.02 | 0.06 | 1.557 | 0.334 | 38.59 | 6.9 |
| 11.5 | 2.70 | 2.64 | 1.90 | -0.11 | -0.31 | -0.40 | 1.01 | 0.98 | 1.28 | 0.04 | 0.09 | 0.01 | 1.590 | 0.343 | 39.94 | 7.2 |
| 11.6 | 2.74 | 2.76 | 1.99 | 0.08 | -0.28 | -0.38 | 0.99 | 0.97 | 1.43 | -0.03 | 0.00 | 0.09 | 1.618 | 0.349 | 41.04 | 7.6 |
| 11.7 | 2.92 | 2.99 | 1.90 | 0.04 | -0.21 | -0.42 | 0.99 | 1.07 | 1.20 | 0.16 | -0.07 | -0.03 | 1.647 | 0.330 | 39.16 | 7.7 |
| 11.8 | 3.09 | 3.10 | 1.62 | -0.15 | -0.21 | -0.48 | 1.19 | 1.30 | 1.48 | 0.18 | 0.03 | -0.02 | 1.662 | 0.398 | 47.65 | 9.0 |
| 11.9 | 3.15 | 3.25 | 1.97 | -0.10 | -0.27 | -0.36 | 1.41 | 2.53 | 1.38 | 0.23 | -0.05 | -0.48 | 1.745 | 0.508 | 61.25 | 10.5 |
| 12.0 | 3.30 | 2.79 | 1.76 | -0.33 | -0.29 | -0.24 | 1.72 | 2.00 | 1.47 | 0.09 | -0.11 | -0.16 | 1.696 | 0.510 | 61.97 | 10.1 |
| 12.1 | 3.15 | 2.65 | 1.62 | -0.39 | -0.26 | -0.39 | 1.95 | 2.09 | 1.02 | -0.08 | -0.17 | -0.30 | 1.653 | 0.510 | 62.54 | 9.3 |
| 12.2 | 3.61 | 2.90 | 1.79 | -0.37 | -0.29 | -0.34 | 1.89 | 1.89 | 0.88 | 0.05 | -0.17 | -0.32 | 1.724 | 0.449 | 55.57 | 9.4 |
| 12.3 | 2.30 | 2.73 | 2.15 | -0.14 | -0.06 | -0.29 | 4.92 | 2.59 | 1.02 | -0.69 | -0.64 | -0.43 | 1.748 | 0.813 | 101.42 | 14.4 |
| 12.4 | 2.25 | 2.63 | 2.21 | -0.09 | -0.08 | -0.23 | 2.95 | 2.69 | 0.97 | -0.21 | -0.26 | -0.44 | 1.673 | 0.660 | 82.92 | 11.8 |
| 12.5 | 1.67 | 1.96 | 2.29 | -0.09 | -0.05 | -0.10 | 3.21 | 3.22 | 1.44 | -0.34 | -0.36 | -0.70 | 1.621 | 0.809 | 102.48 | 13.9 |
| 12.6 | 1.70 | 1.81 | 2.42 | 0.15 | 0.03 | 0.07 | 2.88 | 2.80 | 1.55 | -0.15 | -0.51 | -0.73 | 1.596 | 0.755 | 96.48 | 13.2 |
| 12.7 | 1.07 | 1.44 | 2.10 | 0.18 | 0.21 | 0.31 | 2.84 | 2.58 | 1.68 | -0.18 | -0.31 | -0.56 | 1.476 | 0.802 | 103.26 | 13.8 |
| 12.8 | 0.96 | 1.37 | 2.32 | 0.23 | 0.27 | 0.31 | 2.64 | 2.87 | 1.64 | -0.07 | -0.24 | -0.48 | 1.482 | 0.804 | 104.34 | 14.2 |
| 12.9 | 0.65 | 1.01 | 2.31 | 0.11 | 0.38 | 0.47 | 2.24 | 2.71 | 1.79 | 0.06 | -0.22 | -0.47 | 1.403 | 0.802 | 104.81 | 14.5 |
| 13.0 | 1.03 | 0.65 | 2.13 | -0.05 | 0.42 | 0.64 | 2.11 | 2.76 | 2.23 | -0.18 | -0.12 | -0.42 | 1.407 | 0.842 | 110.94 | 15.0 |
| 13.1 | 0.98 | 0.70 | 2.09 | 0.18 | 0.35 | 0.67 | 2.06 | 2.25 | 2.19 | -0.23 | 0.04 | -0.02 | 1.371 | 0.791 | 105.04 | 13.9 |
| 13.2 | 1.00 | 0.72 | 1.79 | 0.30 | 0.20 | 0.55 | 2.15 | 2.15 | 2.71 | 0.03 | 0.17 | 0.15 | 1.375 | 0.849 | 113.65 | 14.6 |
| 13.3 | 0.94 | 0.59 | 1.61 | 0.15 | 0.33 | 0.51 | 2.04 | 1.97 | 2.50 | 0.01 | 0.15 | 0.25 | 1.315 | 0.825 | 111.23 | 14.0 |
| 13.4 | 0.82 | 0.43 | 1.49 | 0.21 | 0.14 | 0.40 | 1.96 | 1.74 | 2.49 | 0.11 | 0.09 | 0.24 | 1.259 | 0.820 | 111.38 | 13.9 |
| 13.5 | 0.79 | 0.64 | 1.16 | 0.06 | 0.20 | 0.48 | 1.96 | 1.74 | 2.62 | 0.02 | 0.21 | 0.46 | 1.252 | 0.840 | 114.87 | 14.0 |
| 13.6 | 0.79 | 0.55 | 1.04 | 0.16 | 0.05 | 0.12 | 1.87 | 1.60 | 2.47 | 0.11 | 0.27 | 0.47 | 1.210 | 0.818 | 112.74 | 12.9 |
| 13.7 | 0.77 | 0.61 | 0.57 | 0.06 | -0.07 | -0.06 | 1.82 | 1.54 | 2.42 | 0.13 | 0.24 | 0.49 | 1.159 | 0.831 | 115.36 | 13.1 |
| 13.8 | 0.58 | 0.67 | 0.53 | 0.02 | -0.10 | -0.09 | 1.74 | 1.53 | 2.22 | 0.12 | 0.09 | 0.35 | 1.122 | 0.816 | 114.17 | 13.0 |
| 13.9 | 0.53 | 0.55 | 0.37 | 0.01 | -0.01 | -0.15 | 1.97 | 1.62 | 2.18 | 0.10 | 0.11 | 0.19 | 1.110 | 0.866 | 122.04 | 14.6 |
| 14.0 | 0.24 | 0.44 | 0.26 | -0.08 | -0.10 | -0.09 | 1.57 | 1.36 | 1.93 | 0.12 | 0.09 | 0.20 | 0.991 | 0.819 | 116.14 | 14.3 |
| 14.5 | 0.57 | 0.70 | 0.27 | -0.03 | -0.05 | -0.24 | 1.25 | 1.07 | 1.31 | 0.07 | 0.03 | 0.13 | 0.957 | 0.633 | 93.07 | 10.0 |
| 15.0 | 0.87 | 0.94 | 0.51 | 0.02 | -0.11 | -0.18 | 0.85 | 0.87 | 0.82 | 0.00 | 0.03 | -0.01 | 0.981 | 0.433 | 65.84 | 5.2 |
| 15.5 | 0.70 | 0.68 | 0.64 | -0.07 | -0.03 | -0.06 | 0.48 | 0.70 | 0.57 | 0.01 | 0.01 | -0.04 | 0.885 | 0.330 | 51.84 | 3.4 |
| 16.0 | 1.10 | 0.98 | 0.93 | 0.00 | -0.05 | -0.03 | 0.49 | 0.53 | 0.44 | -0.05 | -0.02 | -0.06 | 1.030 | 0.236 | 38.35 | 1.4 |
| 16.5 | 1.30 | 1.26 | 1.16 | 0.05 | -0.04 | -0.05 | 0.61 | 0.57 | 0.43 | 0.03 | -0.05 | -0.07 | 1.139 | 0.237 | 39.55 | 1.7 |
| 17.0 | 1.39 | 1.39 | 1.32 | 0.01 | -0.01 | 0.00 | 0.60 | 0.61 | 0.56 | 0.02 | 0.00 | 0.00 | 1.195 | 0.246 | 42.47 | 2.0 |
| 17.5 | 1.55 | 1.57 | 1.46 | 0.01 | -0.06 | -0.08 | 0.69 | 0.68 | 0.54 | -0.02 | -0.03 | -0.04 | 1.261 | 0.253 | 44.88 | 2.6 |
| 18.0 | 1.50 | 1.48 | 1.55 | -0.03 | 0.03 | 0.03 | 0.87 | 0.90 | 0.75 | 0.03 | 0.00 | -0.03 | 1.272 | 0.330 | 60.23 | 3.5 |
| 18.5 | 1.57 | 1.57 | 1.60 | -0.01 | 0.00 | 0.01 | 0.94 | 1.07 | 0.99 | 0.00 | 0.02 | -0.04 | 1.314 | 0.381 | 71.47 | 4.4 |
| 19.0 | 1.56 | 1.47 | 1.45 | -0.07 | 0.00 | -0.01 | 1.27 | 1.21 | 1.08 | 0.02 | -0.07 | -0.03 | 1.305 | 0.454 | 87.50 | 5.4 |
| 19.5 | 1.29 | 1.37 | 1.33 | -0.02 | 0.01 | 0.05 | 1.19 | 1.15 | 1.06 | -0.01 | -0.04 | -0.05 | 1.241 | 0.457 | 90.40 | 5.1 |
| 20.0 | 1.26 | 1.25 | 1.50 | 0.00 | 0.08 | 0.04 | 1.52 | 1.60 | 1.30 | 0.08 | -0.15 | -0.24 | 1.289 | 0.572 | 115.87 | 7.5 |
| 20.5 | 1.15 | 1.20 | 1.47 | -0.04 | 0.11 | 0.19 | 1.51 | 1.56 | 1.53 | 0.00 | 0.01 | 0.00 | 1.279 | 0.601 | 124.95 | 8.1 |
| 21.0 | 0.79 | 0.76 | 0.99 | 0.03 | 0.01 | -0.01 | 1.53 | 1.59 | 1.68 | -0.01 | 0.08 | 0.14 | 1.153 | 0.695 | 147.89 | 9.9 |
| 21.5 | 0.73 | 0.67 | 0.54 | -0.01 | -0.02 | -0.07 | 1.35 | 1.36 | 1.49 | 0.02 | 0.05 | 0.05 | 1.045 | 0.669 | 145.77 | 9.7 |
| 22.0 | 0.71 | 0.71 | 0.49 | -0.06 | -0.03 | -0.04 | 1.14 | 1.13 | 1.16 | 0.02 | 0.00 | -0.03 | 0.985 | 0.580 | 129.33 | 8.0 |
| 22.5 | 0.66 | 0.68 | 0.59 | -0.03 | -0.06 | -0.06 | 0.98 | 1.01 | 1.13 | 0.00 | 0.00 | 0.01 | 0.965 | 0.538 | 122.72 | 7.0 |
| 23.0 | 0.79 | 0.76 | 0.66 | -0.05 | -0.04 | -0.06 | 1.10 | 1.08 | 1.02 | -0.02 | -0.06 | -0.07 | 1.008 | 0.529 | 123.25 | 6.6 |
| 23.5 | 0.84 | 0.83 | 0.79 | -0.02 | 0.00 | -0.02 | 1.06 | 1.05 | 0.93 | -0.08 | -0.03 | -0.07 | 1.032 | 0.491 | 116.97 | 5.6 |
| 24.0 | 0.69 | 0.63 | 0.78 | 0.01 | 0.03 | 0.08 | 1.22 | 1.15 | 1.12 | -0.01 | -0.05 | -0.03 | 1.015 | 0.573 | 139.40 | 7.5 |
| 24.5 | 0.62 | 0.62 | 0.66 | -0.02 | -0.02 | 0.00 | 1.23 | 1.21 | 1.20 | -0.06 | -0.04 | -0.03 | 1.001 | 0.607 | 150.83 | 8.4 |
| 25.0 | 0.37 | 0.38 | 0.41 | 0.02 | -0.01 | -0.03 | 1.02 | 1.05 | 1.04 | 0.03 | -0.03 | -0.03 | 0.866 | 0.600 | 152.12 | 9.9 |

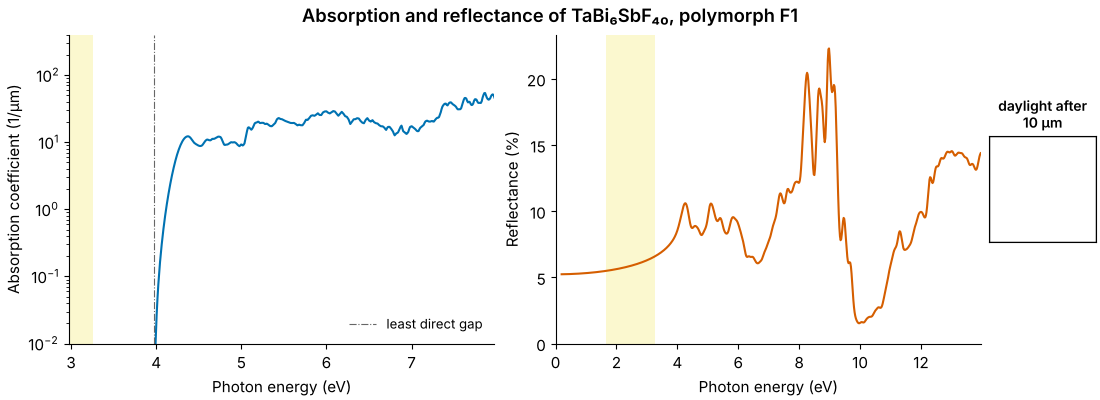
Ordering F1-1 (P1). The absorption coefficient of the mean permittivity (left), and the reflectance face on as a mean over polarisations, smoothed by 0.05 eV (middle), moved up by 1.40 eV to HSE06's gap. Yellow marks the visible range. The square is the colour of daylight after 10 µm of the crystal, with no loss to reflection.

Daylight that has passed 10 µm of the crystal has the CIELAB coordinates L* 100, a* 0, b* 0, which is colourless. With no shift it has L* 99, a* -25, b* 73, which is yellow. Daylight and the eye are the CIE's standards, D65 and the observer of 1931. Excitons, which are left out, absorb below the gap, and so could colour it.

These are the most prominent peaks of the mean ε₂ between bands below 14 eV, after smoothing by 0.1 eV. The shares are those of the transitions within 0.25 eV of each, by the shells on which they start and end.

| Energy (eV) | ε₂ | Largest shares |
| --- | --- | --- |
| 5.96 | 1.48 | F p → F p 54% and F p → Bi s 36% |
| 8.26 | 3.34 | F p → F p 44% and F p → Bi s 27% |
| 12.60 | 2.46 | F p → Bi p 46% and F p → F p 25% |

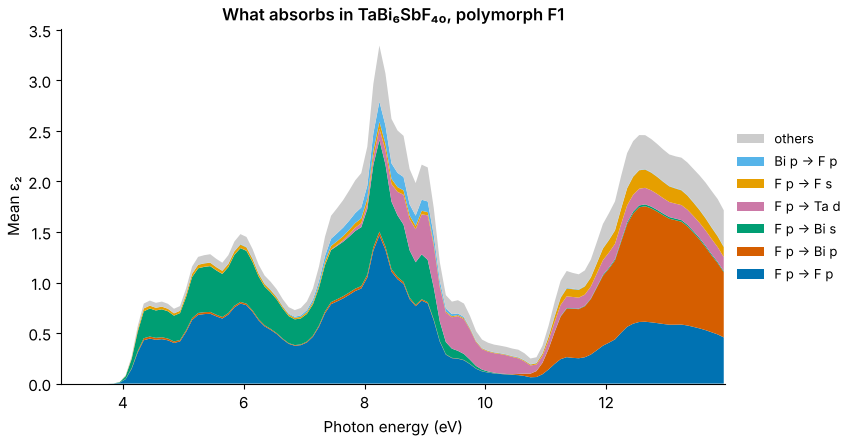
Ordering F1-1 (P1). The mean ε₂, moved up by 1.40 eV to HSE06's gap, smoothed by 0.1 eV and split by the shells on which its transitions start and end. The shares are those at the coarser mesh's points, by the states' weights in the atoms' spheres.

#### Energy loss and films

A fast electron loses energy in proportion to −Im(1/ε), which peaks at a plasmon, where ε₁ passes through zero. A peak at which ε₁ stays far from zero comes from transitions between bands, and the main plasmon can lie above the range shown. Local fields, which are left out, move such peaks, and transitions above 30 eV count here only by their static part.

A free-standing film of thickness d passes the share |(1 − r²) e^(iδ) / (1 − r² e^(2iδ))|² of the light, with r = (√ε − 1)/(√ε + 1) and δ = 2π √ε d/λ. The table gives it in %, for the mean permittivity.

| Wavelength (nm) | 50 nm | 200 nm | 1000 nm |
| --- | --- | --- | --- |
| 193 | 35.9 | 1.8 | 0.0 |
| 248 | 53.7 | 13.3 | 0.0 |
| 355 | 75.8 | 98.6 | 80.4 |
| 405 | 78.8 | 81.5 | 86.1 |
| 486 | 83.0 | 82.3 | 89.1 |
| 589 | 87.1 | 97.4 | 79.7 |
| 656 | 89.1 | 100.0 | 99.0 |
| 1064 | 95.3 | 82.3 | 100.0 |
| 1550 | 97.7 | 82.1 | 99.1 |
| 2500 | 99.1 | 89.2 | 88.0 |

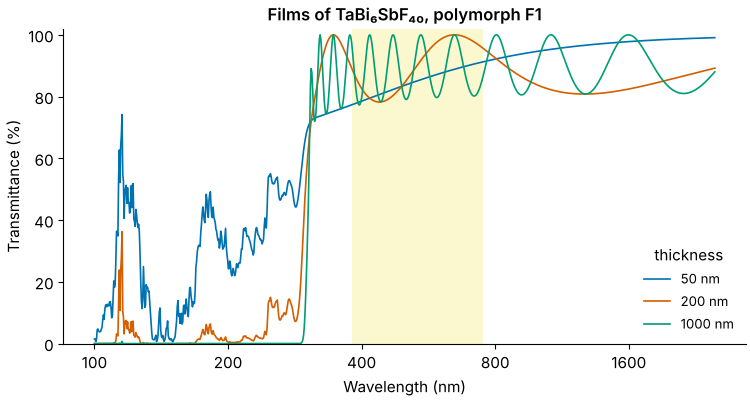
Ordering F1-1 (P1). The transmittance of free-standing films of fine grains, with their interference fringes, moved up by 1.40 eV to HSE06's gap. Yellow marks the visible range.

#### Refractive index

Under the gap the principal indices are the roots of the tensor's eigenvalues, and the birefringence is the greatest less the least. The lattice's part, which lowers the index in the infrared, is left out.

| Wavelength (nm) | Least | Middle | Greatest | Mean | Birefringence |
| --- | --- | --- | --- | --- | --- |
| 355 | 1.683 | 1.691 | 1.770 | 1.715 | 0.086 |
| 405 | 1.644 | 1.652 | 1.726 | 1.674 | 0.082 |
| 486 | 1.615 | 1.623 | 1.692 | 1.643 | 0.077 |
| 589 | 1.598 | 1.605 | 1.672 | 1.625 | 0.074 |
| 656 | 1.591 | 1.599 | 1.664 | 1.618 | 0.073 |
| 1064 | 1.576 | 1.583 | 1.647 | 1.602 | 0.071 |
| 1550 | 1.572 | 1.579 | 1.641 | 1.597 | 0.070 |
| 2500 | 1.569 | 1.576 | 1.638 | 1.595 | 0.069 |
| 5000 | 1.568 | 1.575 | 1.637 | 1.593 | 0.069 |

The Abbe number is (n₅₈₉ − 1)/(n₄₈₆ − n₆₅₆) = 0.6250/0.02511 = 25. Infrared phonons and excitons, which are missing, would both lower it.

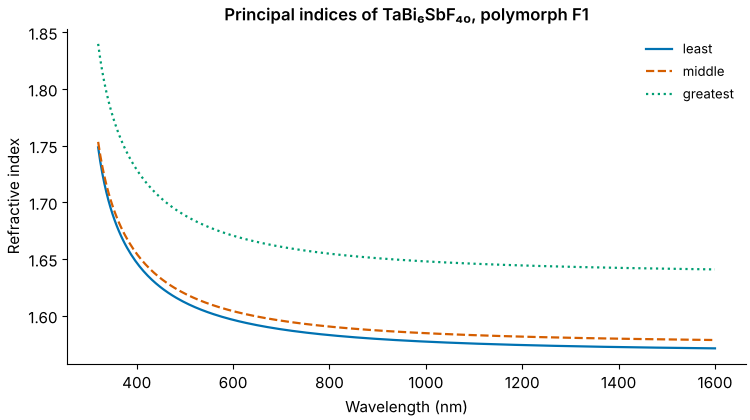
Ordering F1-1 (P1). The three principal refractive indices where the crystal doesn't absorb by direct transitions, moved up by 1.40 eV to HSE06's gap. The lattice's part is left out.

Up to 2.98 eV the mean permittivity fits Sellmeier's form n² = 1.8743 + 0.6646 λ²/(λ² − 0.04652), with λ in µm, and misses by 1.8e-04 as a root mean square. From it come the group index, n − λ dn/dλ, and the dispersion of the group velocity, λ³/(2πc²) d²n/dλ². The lattice's part, which turns the dispersion negative in the infrared, is left out.

| Wavelength (nm) | Index | Group index | Dispersion (fs²/mm) |
| --- | --- | --- | --- |
| 486 | 1.644 | 1.767 | 415 |
| 589 | 1.625 | 1.698 | 273 |
| 656 | 1.618 | 1.674 | 224 |
| 1064 | 1.602 | 1.621 | 110 |
| 1550 | 1.597 | 1.606 | 71 |
| 2500 | 1.595 | 1.598 | 42 |

#### Excitons

The gap is indirect, so this is the exciton between the two band edges, and not the one that light makes directly. The band structure's run gave the edges' curvatures along x, y and z, as inverse masses in units of the free electron's: 0.063, 0.031, 0.131 for holes and 1.008, 0.976, 0.787 for electrons. Their means are 0.075 and 0.924, so the reduced mass is μ = 1/(0.075 + 0.924) = 1.001. With the electronic permittivity ε = 2.54, the hydrogen model binds an exciton by 13.606 eV × μ/ε² = 2114 meV, at a radius of 0.529 Å × ε/μ = 1.3 Å. That radius is under 8 Å, the least at which the model is trusted here, so the number only says that the exciton is tightly bound.

#### As a solar absorber

A film of thickness d with a mirror behind it absorbs the share 1 − exp(−2αd) of each energy in the standard spectrum AM1.5G (ASTM G173, 1000 W/m²), which gives its short-circuit current J. Its dark current is taken as the emission of a perfect absorber with its gap of 3.9670 eV, without spin–orbit coupling, at 300 K: J₀ = 2πq (kT)³ (x² + 2x + 2) exp(−x)/(h³c²) = 1.49e-60 mA/cm², with q the electron's charge and x the gap over kT. So a weak edge lowers the current, and isn't allowed to raise the open-circuit voltage, V = kT ln(J/J₀ + 1)/q. The efficiency is the greatest power on the diode's curve, J × V × the fill factor, over the sunlight's. All the sunlight above the gap would give 0.0 mA/cm² and 0.0%, which is Shockley and Queisser's limit. Defects, reflection and transport are left out.

| Thickness (nm) | J (mA/cm²) | Share of the light above the gap (%) | V (V) | Fill factor | Efficiency (%) |
| --- | --- | --- | --- | --- | --- |
| 50 | 0.00 | 1 | 3.320 | 0.955 | 0.0 |
| 100 | 0.00 | 2 | 3.337 | 0.955 | 0.0 |
| 200 | 0.00 | 3 | 3.354 | 0.955 | 0.0 |
| 500 | 0.00 | 7 | 3.374 | 0.955 | 0.0 |
| 1000 | 0.00 | 12 | 3.388 | 0.955 | 0.0 |
| 2000 | 0.00 | 19 | 3.400 | 0.956 | 0.0 |
| 5000 | 0.00 | 32 | 3.412 | 0.956 | 0.0 |

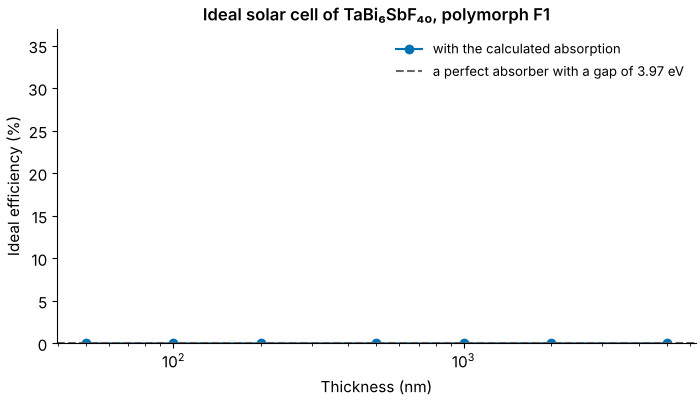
Ordering F1-1 (P1). An ideal solar cell's efficiency against the film's thickness, with two passes of the light and a perfect absorber's dark current.

#### Error bars

Each value was found again from the coarser mesh's spectrum, and with the gap raised by its own error bar. Its error bar is the root of the sum of the two changes' squares. That covers the sampling of the Brillouin zone alone, and not along a₃, where both meshes have the same count. The last column has each value with r²SCAN+rVV10's own gap, and so shows how much it hangs on the functional. Neither covers excitons, local fields or the lattice's motion.

|  | Finer mesh | Coarser mesh | Gap raised by its error bar | ± | With no shift |
| --- | --- | --- | --- | --- | --- |
| Mean electronic permittivity after the shift | 2.539 | 2.536 | 2.537 | 0.003 | 2.807 |
| Least principal permittivity | 2.457 | 2.456 | 2.456 | 0.002 | 2.705 |
| Greatest principal permittivity | 2.678 | 2.673 | 2.676 | 0.006 | 2.983 |
| Mean index at 589 nm | 1.6250 | 1.6241 | 1.6243 | 0.0012 | 1.7557 |
| Birefringence at 589 nm without local fields | 0.0744 | 0.0730 | 0.0743 | 0.0014 | 0.0921 |
| Abbe number | 24.9 | 25.0 | 25.0 | 0.2 | – |
| Energy at which absorption first reaches 1 per µm (eV) | 4.116 | 4.120 | 4.127 | 0.012 | 2.743 |
| Absorption 0.5 eV above the least direct gap (1/µm) | 9.25 | 8.82 | 9.28 | 0.44 | 6.26 |
| Absorption 1 eV above the least direct gap (1/µm) | 8.78 | 9.87 | 8.89 | 1.10 | 6.06 |
| Ideal solar efficiency of a 500 nm film (%) | 0.00 | 0.00 | 0.00 | 0.00 | 7.90 |
| Ideal solar efficiency of a 2 µm film (%) | 0.01 | 0.01 | 0.00 | 0.00 | 9.07 |
| Solar limit of a perfect absorber with the same gap (%) | 0.03 | 0.03 | 0.03 | 0.01 | 11.24 |
| Reflectance at 589 nm (%) | 5.67 | 5.66 | 5.66 | 0.02 | 7.52 |

The error bar of HSE06's gaps is the 0.0121 eV between its two meshes, and covers the mesh alone.

### Ordering F1-6 (P1)

#### Set-up

The cell has 48 atoms, and these vectors in Å, which fix the axes x, y and z and all fractional coordinates: a₁ = (8.5619, -0.0098, -0.0496); a₂ = (-3.2808, 7.9092, -0.0515); a₃ = (-0.9156, -1.3755, 9.7096). The ground state is that of r²SCAN+rVV10 in VASP, at 600 eV on a 2×2×2 mesh, with 410 valence electrons.

```
       N       E                     dE             d eps       ncg     rms          rms(c)
DAV:   1    -0.641774238169E+03   -0.64177E+03   -0.71227E+00  6864   0.292E+01    0.372E+01
DAV:   2    -0.641616979135E+03    0.15726E+00   -0.10704E+00  7848   0.115E+01    0.272E+01
DAV:   3    -0.641655132037E+03   -0.38153E-01   -0.36570E-01  7960   0.793E+00    0.772E+00
DAV:   4    -0.641628425713E+03    0.26706E-01   -0.15155E-01  8056   0.524E+00    0.105E+00
DAV:   5    -0.641629811980E+03   -0.13863E-02   -0.20296E-02  7936   0.912E-01    0.411E-01
DAV:   6    -0.641629883016E+03   -0.71037E-04   -0.25411E-03  7136   0.624E-01    0.216E-01
DAV:   7    -0.641629827972E+03    0.55044E-04   -0.24835E-04  6272   0.288E-01    0.121E-01
DAV:   8    -0.641629815171E+03    0.12801E-04   -0.14525E-04  5248   0.983E-02    0.176E-02
DAV:   9    -0.641629814586E+03    0.58476E-06   -0.45974E-05  3880   0.579E-02
   1 F= -.64162981E+03 E0= -.64162981E+03  d E =-.941941E-28
```

Its density was then held while many empty bands were found on other meshes. ε₂ is the sum of the squared dipoles of all the vertical transitions at each energy, integrated by tetrahedra, and ε₁ follows from it by the Kramers–Kronig relation. This treats electrons and holes as independent, so it has no excitons, no local fields and no transitions that need a phonon. These are the optical run's main settings.

```
ENCUT = 600
NBANDS = 396
ISMEAR = -5
SIGMA = 0.03
METAGGA = R2SCAN
LUSE_VDW = True
BPARAM = 11.95
CPARAM = 0.0093
ICHARG = 11
LOPTICS = True
OMEGAMAX = 120
NEDOS = 12001
CSHIFT = 1e-06
```

#### Convergence

On the 2×2×2 mesh VASP's real part begins with the static tensor:

```
  frequency dependent      REAL DIELECTRIC FUNCTION (independent particle, no local field effects) density-density
     E(ev)        X           Y           Z          XY          YZ          ZX
    0.000000    2.723807    2.755757    2.930925    0.037732    0.081528    0.055515
```

On the 3×3×2 mesh VASP's real part begins with the static tensor:

```
  frequency dependent      REAL DIELECTRIC FUNCTION (independent particle, no local field effects) density-density
     E(ev)        X           Y           Z          XY          YZ          ZX
    0.000000    2.726802    2.759392    2.937386    0.039705    0.081528    0.055500
```

| Mesh | Distinct points | Bands | Complete to (eV) | Least direct gap (eV) | ε₁(0) along x | Along y | Along z | Mean |
| --- | --- | --- | --- | --- | --- | --- | --- | --- |
| 2×2×2 | 8 | 400 | 30.25 | 2.629 | 2.724 | 2.756 | 2.931 | 2.803 |
| 3×3×2 | 10 | 400 | 29.97 | 2.629 | 2.727 | 2.759 | 2.937 | 2.808 |

A run is complete up to its top band's lowest level, measured from the valence top. VASP rounds the number of bands up to suit its processors, so two meshes can have unlike numbers. The finer mesh is the one used from here on. As a check, the static limit was also summed directly from the dipoles at the mesh's points, as ε = 1 + (8π e²/V) Σ w r²/ΔE, where r² is the squared dipole as a mean over x, y and z, with e² = 14.400 eV Å, V = 656.01 Å³ and w each point's weight with its spins. That gives 2.804, against 2.808 from VASP. Up to 27 eV, where both runs are complete, this sum is 2.714 on the coarser mesh and 2.711 on the finer. The table shows how this sum and the oscillator strengths build up with the transitions' energy.

| Up to (eV) | ε₁(0) so far | Electrons' worth of strength |
| --- | --- | --- |
| 3 | 1.033 | 0.13 |
| 4 | 1.204 | 1.13 |
| 5 | 1.396 | 2.97 |
| 6 | 1.493 | 4.36 |
| 7 | 1.714 | 8.85 |
| 8 | 1.890 | 13.43 |
| 9 | 1.935 | 14.95 |
| 10 | 1.968 | 16.42 |
| 12 | 2.191 | 29.53 |
| 14 | 2.321 | 39.65 |
| 16 | 2.368 | 44.72 |
| 18 | 2.440 | 54.67 |
| 20 | 2.534 | 70.85 |
| 22 | 2.600 | 84.78 |
| 24 | 2.661 | 100.08 |
| 26 | 2.699 | 111.19 |
| 28 | 2.724 | 120.02 |
| 30 | 2.745 | 128.23 |
| all | 2.804 | 173.59 |

A complete set of bands would give about the cell's 410 electrons, so 236 are missing, all in transitions above 29.97 eV. One electron's strength at the energy ΔE adds (4π e² ħ²/mV)/ΔE² = 2.10 eV²/ΔE² to the static permittivity. So the permittivity here is too low, by at most 236 × 2.10/29.97² = 0.55, and by less as far as those transitions lie higher.

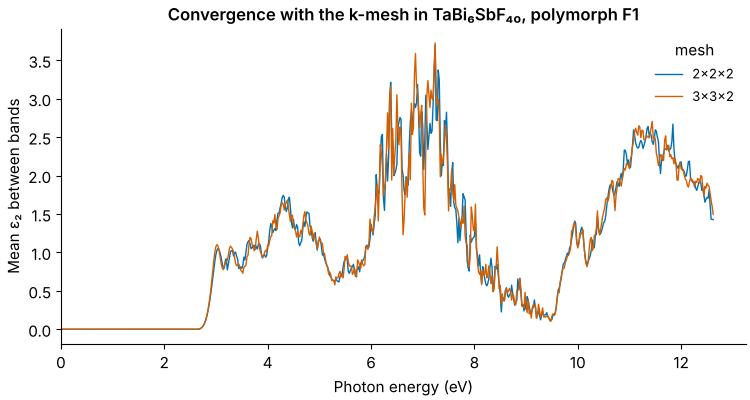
Ordering F1-6 (P1). The mean ε₂ of transitions between bands on each k-mesh, as calculated, with no shift and no further smoothing.

#### The gap

The band edges were sought on the finer mesh and in a further run at the held density, at Γ and at the band edges' own points. These are VASP's levels in eV round the gap, where the edges and the least direct gap lie.

```
 k-point     2 :       0.3333    0.3333    0.0000
  band No.  band energies     occupation
    204      -2.5700      2.00000
    205      -2.5367      2.00000
    206       0.4317      0.00000
    207       0.6715      0.00000
 k-point     1 :       0.0000    0.0000    0.0000
  band No.  band energies     occupation
    204      -2.5484      2.00000
    205      -2.5431      2.00000
    206       0.0859      0.00000
    207       0.6291      0.00000
```

So r²SCAN+rVV10 has the valence top at (0.333, 0.333, 0) and the conduction bottom at Γ, and its gap is 0.0859 − (-2.5367) = 2.623 eV. The least direct gap is 2.629 eV, at Γ.

A semilocal functional tends to make gaps too narrow, so the levels were calculated again in the hybrid HSE06. A gap needs fewer k-points than a spectrum does. It was run at 500 eV on a 2×2×2 mesh, with the band edges' own points added at no weight where the mesh lacks them. r²SCAN was run first with the same settings and no rVV10, to give the starting orbitals and a gap to compare with.

```
 k-point     4 :       0.5000    0.5000    0.0000
  band No.  band energies     occupation
    204      -2.5396      2.00000
    205      -2.5260      2.00000
    206       0.4637      0.00000
    207       0.6719      0.00000
 k-point     1 :       0.0000    0.0000    0.0000
  band No.  band energies     occupation
    204      -2.5420      2.00000
    205      -2.5369      2.00000
    206       0.1002      0.00000
    207       0.6340      0.00000
```

Its gap is 0.1002 − (-2.5260) = 2.626 eV, and its least direct gap among these few points 2.637 eV. The hybrid then took these settings and cycles.

```
ENCUT = 500
NBANDS = 216
GGA = PE
LHFCALC = True
HFSCREEN = 0.20787
PRECFOCK = Fast
```

```
       N       E                     dE             d eps       ncg     rms          rms(c)
DAV:   1    -0.276499887056E+03   -0.27650E+03   -0.49990E+00  7008   0.120E+01    0.660E+01
DAV:   2    -0.276589030059E+03   -0.89143E-01   -0.65815E-01  7688   0.492E+00    0.843E+01
DAV:   3    -0.276587765523E+03    0.12645E-02   -0.64722E-02  6392   0.115E+00    0.799E+01
DAV:   4    -0.276585887194E+03    0.18783E-02   -0.14347E-02  5144   0.677E-01    0.685E+01
DAV:   5    -0.276585316204E+03    0.57099E-03   -0.52036E-03  3632   0.424E-01    0.565E+01
DAV:   6    -0.276585178160E+03    0.13804E-03   -0.17650E-03  2584   0.386E-01    0.445E+01
DAV:   7    -0.276585224677E+03   -0.46518E-04   -0.12066E-03  2400   0.373E-01
   1 F= -.27658522E+03 E0= -.27658522E+03  d E =-.785226E-47
```

These are its levels at every point that was run.

```
 k-point     1 :       0.0000    0.0000    0.0000
  band No.  band energies     occupation
    204      -3.6855      2.00000
    205      -3.6656      2.00000
    206       0.3620      0.00000
    207       0.9294      0.00000
 k-point     2 :       0.5000    0.0000    0.0000
  band No.  band energies     occupation
    204      -3.6900      2.00000
    205      -3.6733      2.00000
    206       0.6435      0.00000
    207       0.9747      0.00000
 k-point     3 :       0.0000    0.5000    0.0000
  band No.  band energies     occupation
    204      -3.6955      2.00000
    205      -3.6764      2.00000
    206       0.6575      0.00000
    207       0.9519      0.00000
 k-point     4 :       0.5000    0.5000    0.0000
  band No.  band energies     occupation
    204      -3.6725      2.00000
    205      -3.6592      2.00000
    206       0.7405      0.00000
    207       0.9722      0.00000
 k-point     5 :       0.0000    0.0000    0.5000
  band No.  band energies     occupation
    204      -3.6969      2.00000
    205      -3.6820      2.00000
    206       0.5443      0.00000
    207       0.7718      0.00000
 k-point     6 :       0.5000    0.0000    0.5000
  band No.  band energies     occupation
    204      -3.6980      2.00000
    205      -3.6844      2.00000
    206       0.7208      0.00000
    207       0.9178      0.00000
 k-point     7 :       0.0000    0.5000    0.5000
  band No.  band energies     occupation
    204      -3.7125      2.00000
    205      -3.6773      2.00000
    206       0.7184      0.00000
    207       0.9261      0.00000
 k-point     8 :       0.5000    0.5000    0.5000
  band No.  band energies     occupation
    204      -3.6934      2.00000
    205      -3.6680      2.00000
    206       0.8015      0.00000
    207       0.9437      0.00000
 k-point     9 :       0.3333    0.3333    0.0000
  band No.  band energies     occupation
    204      -3.6916      2.00000
    205      -3.6679      2.00000
    206       0.7140      0.00000
    207       0.9752      0.00000
```

The valence top lies at (0.5, 0.5, 0) and the conduction bottom at Γ, so the gap is 0.3620 − (-3.6592) = 4.021 eV. Among these points the least direct gap is 4.028 eV, at Γ. At the same settings the hybrid thus changes the gap by +1.395 eV. Those settings, with no rVV10, a lower cutoff and fewer points, take the gap from r²SCAN+rVV10's 2.623 to 2.626 eV, which no error bar here covers. Against the gap of the spectrum's own bands, HSE06's lies 4.0212 − 2.6226 = 1.3986 eV higher. Moving all their empty levels up by that puts their least direct gap at 2.629 + 1.399 = 4.03 eV.

For an error bar both were run again on a 1×1×1 mesh. First r²SCAN, then HSE06:

```
 k-point     2 :       0.3333    0.3333    0.0000
  band No.  band energies     occupation
    204      -2.5574      2.00000
    205      -2.5234      2.00000
    206       0.4380      0.00000
    207       0.6766      0.00000
 k-point     1 :       0.0000    0.0000    0.0000
  band No.  band energies     occupation
    204      -2.5355      2.00000
    205      -2.5307      2.00000
    206       0.0992      0.00000
    207       0.6335      0.00000
```

```
 k-point     2 :       0.3333    0.3333    0.0000
  band No.  band energies     occupation
    204      -3.6811      2.00000
    205      -3.6541      2.00000
    206       0.7117      0.00000
    207       0.9723      0.00000
 k-point     1 :       0.0000    0.0000    0.0000
  band No.  band energies     occupation
    204      -3.6878      2.00000
    205      -3.6678      2.00000
    206       0.3820      0.00000
    207       0.9416      0.00000
```

Here the gaps are 0.0992 − (-2.5234) = 2.623 eV and 0.3820 − (-3.6541) = 4.036 eV, so the hybrid's change is +1.414 eV. HSE06's gaps on the two meshes differ by |4.0212 − 4.0361| = 0.0149 eV.

Spin–orbit coupling was left out, since no p, d or f shell of arsenic or a heavier element makes up 5% of either band edge.

#### Which transitions are allowed

A transition's oscillator strength along an axis is f = ΔE |r|² / (ħ²/2m), with r the dipole between its two states, read from VASP's file WAVEDER. It is added up over degenerate levels, for one spin. ħ²/2m is 3.810 eV Å². Here and below, physical constants are CODATA's. V1 is the highest filled band and C1 the lowest empty one. Here a transition counts as allowed if f reaches 0.05 along some axis, as forbidden if it stays under 0.001, and as weak in between. These are the lowest at the points of the further run, among those from at most the 11 highest filled bands to at most the 7 lowest empty ones, with r²SCAN+rVV10's own energies.

At Γ:

| ΔE (eV) | From | To | r² along x, y, z (Å²) | f along x | f along y | f along z | Kind |
| --- | --- | --- | --- | --- | --- | --- | --- |
| 2.629 | V1 (F p 99%) | C1 (F p 54% and Bi s 34%) | 0.0158, 0.0209, 0.0331 | 0.0109 | 0.0144 | 0.0229 | weak |
| 2.634 | V2 (F p 98%) | C1 (F p 54% and Bi s 34%) | 0.0281, 0.0001, 0.1052 | 0.0194 | 0.0000 | 0.0727 | allowed |
| 2.683 | V3 (F p 98%) | C1 (F p 54% and Bi s 34%) | 0.0099, 0.0024, 0.0944 | 0.0070 | 0.0017 | 0.0664 | allowed |
| 2.693 | V4 (F p 98%) | C1 (F p 54% and Bi s 34%) | 0.0110, 0.0656, 0.0141 | 0.0078 | 0.0464 | 0.0099 | weak |
| 2.698 | V5 (F p 98%) | C1 (F p 54% and Bi s 34%) | 0.0088, 0.0474, 0.0848 | 0.0062 | 0.0335 | 0.0601 | allowed |
| 2.728 | V6 (F p 98%) | C1 (F p 54% and Bi s 34%) | 0.0484, 0.0000, 0.0001 | 0.0347 | 0.0000 | 0.0001 | weak |
| 2.753 | V7 (F p 98%) | C1 (F p 54% and Bi s 34%) | 0.3034, 0.0021, 0.0265 | 0.2193 | 0.0015 | 0.0192 | allowed |
| 2.768 | V8 (F p 98%) | C1 (F p 54% and Bi s 34%) | 0.0098, 0.1601, 0.0444 | 0.0071 | 0.1163 | 0.0323 | allowed |
| 2.785 | V9 (F p 98%) | C1 (F p 54% and Bi s 34%) | 0.0388, 0.0794, 0.0473 | 0.0284 | 0.0580 | 0.0346 | allowed |
| 2.814 | V10 (F p 97%) | C1 (F p 54% and Bi s 34%) | 0.0163, 0.1507, 0.0277 | 0.0121 | 0.1113 | 0.0204 | allowed |
| 2.825 | V11 (F p 98%) | C1 (F p 54% and Bi s 34%) | 0.0297, 0.0116, 0.0027 | 0.0220 | 0.0086 | 0.0020 | weak |
| 3.172 | V1 (F p 99%) | C2 (F p 56% and Bi s 36%) | 0.0014, 0.0012, 0.0015 | 0.0011 | 0.0010 | 0.0012 | weak |

At (0.333, 0.333, 0):

| ΔE (eV) | From | To | r² along x, y, z (Å²) | f along x | f along y | f along z | Kind |
| --- | --- | --- | --- | --- | --- | --- | --- |
| 2.968 | V1 (F p 99%) | C1 (F p 56% and Bi s 34%) | 0.0020, 0.0017, 0.0007 | 0.0015 | 0.0014 | 0.0005 | weak |
| 3.002 | V2 (F p 98%) | C1 (F p 56% and Bi s 34%) | 0.0015, 0.0002, 0.0071 | 0.0012 | 0.0002 | 0.0056 | weak |
| 3.032 | V3 (F p 98%) | C1 (F p 56% and Bi s 34%) | 0.0034, 0.0022, 0.0116 | 0.0027 | 0.0017 | 0.0092 | weak |
| 3.045 | V4 (F p 98%) | C1 (F p 56% and Bi s 34%) | 0.0164, 0.0099, 0.0074 | 0.0131 | 0.0079 | 0.0059 | weak |
| 3.058 | V5 (F p 98%) | C1 (F p 56% and Bi s 34%) | 0.0253, 0.0120, 0.0199 | 0.0203 | 0.0096 | 0.0160 | weak |
| 3.079 | V6 (F p 98%) | C1 (F p 56% and Bi s 34%) | 0.0125, 0.0065, 0.0028 | 0.0101 | 0.0052 | 0.0022 | weak |
| 3.087 | V7 (F p 98%) | C1 (F p 56% and Bi s 34%) | 0.0001, 0.0009, 0.0172 | 0.0001 | 0.0007 | 0.0139 | weak |
| 3.101 | V8 (F p 98%) | C1 (F p 56% and Bi s 34%) | 0.0017, 0.0007, 0.0039 | 0.0014 | 0.0006 | 0.0031 | weak |
| 3.125 | V9 (F p 98%) | C1 (F p 56% and Bi s 34%) | 0.0019, 0.0065, 0.0036 | 0.0016 | 0.0054 | 0.0030 | weak |
| 3.148 | V10 (F p 98%) | C1 (F p 56% and Bi s 34%) | 0.0038, 0.0020, 0.0054 | 0.0032 | 0.0016 | 0.0045 | weak |
| 3.162 | V11 (F p 98%) | C1 (F p 56% and Bi s 34%) | 0.0013, 0.0039, 0.0008 | 0.0011 | 0.0032 | 0.0007 | weak |
| 3.208 | V1 (F p 99%) | C2 (F p 55% and Bi s 37%) | 0.0024, 0.0020, 0.0021 | 0.0020 | 0.0017 | 0.0018 | weak |

The lowest transition, at Γ, goes from F p 99% to F p 54% and Bi s 34%. It is weak, with f = 0.023 along z. The lowest allowed one at the points listed lies 0.005 eV higher, at Γ.

#### The spectrum

These are rows of VASP's imaginary part, every 0.1 eV and then every 0.5, on the 3×3×2 mesh, from just under the gap, before any shift.

```
  frequency dependent IMAGINARY DIELECTRIC FUNCTION (independent particle, no local field effects) density-density
     E(ev)      X         Y         Z        XY        YZ        ZX
    2.400000    0.000000    0.000000    0.000000    0.000000    0.000000    0.000000
    2.500000    0.000000    0.000000    0.000000    0.000000    0.000000    0.000000
    2.600000    0.000000    0.000000    0.000000    0.000000    0.000000    0.000000
    2.700000    0.005730    0.004241    0.019519   -0.002021    0.004281    0.003151
    2.800000    0.085809    0.073580    0.200264   -0.014764    0.045267    0.030386
    2.900000    0.449906    0.415078    0.658043   -0.031992    0.078887    0.036703
    3.000000    1.154407    1.063722    1.030568   -0.132121   -0.075161   -0.063073
    3.100000    0.951760    1.011322    0.599055   -0.066880   -0.277360   -0.091854
    3.200000    1.038083    0.908712    0.761712   -0.027922   -0.142007   -0.051050
    3.300000    1.033422    1.109226    0.965827    0.100757    0.080226    0.020648
    3.400000    0.785558    0.846966    0.874575    0.064440    0.201563    0.185916
    3.500000    0.612630    0.706969    0.916970    0.255762    0.307734    0.240281
    3.600000    0.804731    0.828795    1.389625    0.157612    0.416835    0.246496
    3.700000    0.947139    1.081780    1.190255    0.118194    0.271987    0.099089
    3.800000    1.099716    0.971736    1.872978   -0.159175   -0.124402   -0.057964
    3.900000    0.859294    0.850971    1.097446    0.010452    0.047745    0.020994
    4.000000    1.214737    1.321079    0.961936    0.198397    0.084824    0.010647
    4.100000    1.350086    1.358582    1.579309    0.272417   -0.101738   -0.086412
    4.200000    1.402464    1.438872    1.427327   -0.083258   -0.239788   -0.026525
    4.300000    1.658390    1.402854    1.722933   -0.121182   -0.163869   -0.096223
    4.400000    1.776786    1.761224    1.402358   -0.090459    0.040892    0.006419
    4.500000    1.394517    1.522551    1.149927    0.073786   -0.026398   -0.087457
    4.600000    1.245629    1.185875    1.094137   -0.026180   -0.024802    0.068830
    4.700000    1.498499    1.398384    1.531330    0.035115   -0.026090    0.039079
    4.800000    1.174386    1.235562    1.342234    0.033410    0.037991   -0.049854
    4.900000    1.033916    1.378491    1.408036    0.042341   -0.158012   -0.047319
    5.000000    1.115017    1.226241    1.293636    0.008405   -0.183381   -0.093134
    5.100000    1.097396    1.127101    0.879300    0.057075    0.012693   -0.026653
    5.200000    0.764040    0.783468    0.743657    0.012221    0.025200    0.131576
    5.300000    0.599630    0.510735    0.529569   -0.107805   -0.042551    0.043974
    5.400000    0.827548    0.740416    0.685953    0.010364    0.078620    0.025509
    5.500000    1.252560    0.900409    0.670165    0.026386   -0.015282    0.019839
    5.600000    0.920397    0.799256    0.653404   -0.213297   -0.027218   -0.053361
    5.700000    0.682508    0.781258    0.742267    0.073209    0.049899    0.021998
    5.800000    0.645091    0.765083    0.817806    0.112764   -0.019743    0.046599
    5.900000    0.809913    1.186387    1.366457    0.260586   -0.157134   -0.135873
    6.000000    0.671826    0.861667    2.337999    0.332109    0.654558    0.277756
    6.100000    1.107331    1.382116    2.729468    0.339891    0.581822    0.308966
    6.200000    0.988757    1.397112    4.451628    0.650705    1.338699    1.036335
    6.300000    1.661655    1.858534    3.795376    0.174429    1.005355    0.469275
    6.400000    1.192250    1.405638    2.764367    0.177741    0.445767    0.453041
    6.500000    3.133663    2.404227    4.043687   -0.587362    1.496131    0.558246
    6.600000    1.088102    1.170610    2.748388    0.151016    0.549271    0.359806
    6.700000    0.979181    1.453901    2.555825    0.478195    0.104443    0.062177
    6.800000    1.337530    1.586326    4.302063    0.330347    0.966957    0.510563
    6.900000    2.560890    2.594072    4.295565    0.225791    0.659779    0.627844
    7.000000    1.535902    1.663717    2.944324   -0.195300    0.968960    0.647097
    7.100000    3.417547    3.910324    2.545160    0.706869   -0.608934   -0.408501
    7.200000    2.561208    2.939234    3.283707    0.275347    0.216026    0.215992
    7.300000    1.833405    1.963354    4.918915   -0.002409    1.898823    1.234909
    7.400000    1.580155    1.752448    3.818850    0.194954    0.834069    0.440876
    7.500000    1.556382    1.118097    1.725418   -0.278313    0.144627    0.029721
    7.600000    1.683375    1.934019    1.603376    0.289690   -0.410998   -0.226547
    7.700000    1.664609    1.533879    1.041693   -0.218096   -0.263373   -0.182366
    7.800000    1.169036    1.755790    2.056788    0.350706   -0.148849   -0.128220
    7.900000    0.615969    0.803703    0.664275    0.044470    0.017191    0.012665
    8.000000    1.588072    1.415119    1.077677    0.151963   -0.294276   -0.223697
    8.100000    0.666121    0.721005    0.597577    0.001918   -0.095992   -0.018768
    8.200000    0.752897    0.742661    0.510189   -0.055389   -0.074145   -0.081038
    8.300000    0.830863    0.821585    0.467519   -0.196542   -0.091715   -0.005863
    8.400000    1.016283    0.938750    0.484027   -0.155331   -0.162932   -0.099945
    8.500000    0.781111    0.715815    0.326670    0.127861   -0.220520   -0.219728
    8.600000    0.456023    0.686152    0.400720    0.105879   -0.166127   -0.057046
    8.700000    0.509389    0.517427    0.459682    0.043664   -0.074330   -0.095404
    8.800000    0.320947    0.229695    0.302885   -0.088537   -0.049996   -0.038959
    8.900000    0.696991    0.577617    0.231637   -0.002810   -0.138114   -0.117151
    9.000000    0.321507    0.332003    0.107037    0.011859   -0.094346   -0.040083
    9.100000    0.146212    0.147894    0.052428    0.028365   -0.056726   -0.035421
    9.200000    0.170255    0.121690    0.050734   -0.073515   -0.025654   -0.013745
    9.300000    0.199504    0.136323    0.187569   -0.026323   -0.021730    0.005709
    9.400000    0.107158    0.177297    0.244557    0.002387    0.061022    0.003880
    9.500000    0.109616    0.119747    0.313868   -0.010001    0.097021    0.020154
    9.600000    0.285602    0.222120    0.712589    0.006351    0.169945    0.152656
    9.700000    0.543329    0.593634    1.236545    0.070616    0.283048    0.215818
    9.800000    0.758452    0.811656    1.379063    0.055014    0.211281    0.186825
    9.900000    0.944638    1.095440    1.816234    0.105448    0.351012    0.248587
   10.000000    1.041083    0.968613    1.158718   -0.002137    0.048964    0.003728
   10.100000    1.245988    1.105750    1.568619   -0.135441    0.193895    0.205372
   10.200000    0.818931    0.866245    0.947771    0.040522   -0.061453   -0.062804
   10.300000    0.978985    1.009947    1.227601   -0.063898    0.026719   -0.102056
   10.400000    1.285347    1.356904    1.294997    0.224578   -0.131626   -0.210701
   10.500000    1.511926    1.675363    1.333975    0.193436   -0.221511   -0.167018
   10.600000    1.805487    1.921650    1.284212    0.120999   -0.141896   -0.116942
   10.700000    2.079245    2.035444    1.165387    0.347905   -0.435643   -0.397140
   10.800000    2.567532    2.383257    1.102180    0.081977   -0.453870   -0.249494
   10.900000    2.680412    2.499043    1.040879   -0.401201   -0.406175   -0.151029
   11.000000    2.767354    2.497199    1.076917   -0.349423   -0.300069   -0.317546
   11.100000    3.274489    3.058655    1.376227   -0.243925   -0.653830   -0.493174
   11.200000    3.362333    3.171837    1.393252   -0.395065   -0.723877   -0.297326
   11.300000    2.739320    2.984143    1.623664   -0.172860   -0.751171   -0.343927
   11.400000    2.948346    2.945934    1.740277    0.258830   -0.734646   -0.462918
   11.500000    2.681350    2.646796    2.091769   -0.085207   -0.499772   -0.361158
   11.600000    2.400120    2.328608    2.060188   -0.011573   -0.200429   -0.229183
   11.700000    2.792857    2.664082    2.328093   -0.069938   -0.230448   -0.152899
   11.800000    2.466349    2.057721    2.415797   -0.112224    0.238598    0.163274
   11.900000    1.975440    1.964284    2.733781    0.070359    0.145428    0.073795
   12.000000    1.646862    1.925427    2.724821    0.011260    0.306114    0.250040
   12.100000    1.707439    1.569668    2.500164    0.057324    0.353277    0.310441
   12.200000    1.579740    1.594166    2.670440    0.118249    0.587828    0.383847
   12.300000    1.688203    1.711924    2.404662   -0.060906    0.400343    0.292802
   12.400000    1.711026    1.676351    2.608476    0.012731    0.535978    0.354920
   12.500000    1.610227    1.633778    2.548167    0.179706    0.392838    0.351144
   12.600000    1.362638    1.384963    2.065016    0.089350    0.195770    0.144803
   13.000000    1.119031    1.140709    1.319936    0.107388    0.082160    0.161234
   13.500000    0.696041    0.836394    0.877065    0.026241   -0.017674    0.000815
   14.000000    0.916925    0.902335    0.614370    0.097738   -0.169214   -0.145128
   14.500000    0.583233    0.515475    0.414463   -0.007670   -0.072083   -0.056881
   15.000000    0.513294    0.541129    0.411882    0.028260   -0.058887   -0.031204
   15.500000    0.559204    0.531281    0.491639   -0.011277   -0.001325   -0.023570
   16.000000    0.635904    0.684137    0.562184    0.018315    0.017537   -0.005054
   16.500000    0.880060    0.902703    0.758466    0.059178   -0.071432   -0.039044
   17.000000    0.999048    0.975669    0.910007   -0.019062   -0.046160   -0.030613
   17.500000    1.045661    1.162571    1.037096   -0.000905   -0.068460   -0.000697
   18.000000    1.443279    1.380359    1.132883   -0.124658   -0.098668   -0.026347
   18.500000    1.227725    1.128360    1.042470   -0.065340   -0.005553   -0.038821
   19.000000    1.596192    1.584271    1.425254   -0.140396    0.045146    0.080272
   19.500000    1.653805    1.527810    1.666117   -0.066561    0.187078    0.153074
   20.000000    1.478569    1.417389    1.519639   -0.040336    0.031561    0.071889
   20.500000    1.197567    1.161697    1.274622   -0.014135   -0.036395   -0.034338
   21.000000    1.044436    1.040713    1.101617   -0.019747    0.014014    0.032614
   21.500000    0.995146    0.981672    0.970297   -0.042656   -0.121473   -0.073915
   22.000000    1.010629    1.006833    0.936031   -0.027596   -0.033061   -0.021983
   22.500000    1.284665    1.220974    1.093673   -0.064409   -0.152939   -0.051549
   23.000000    1.080914    1.063865    1.099853    0.046452   -0.045486   -0.016345
   23.500000    1.079565    1.131913    1.071594   -0.020547    0.019179    0.010659
```

Every transition under 30 eV was moved up by the 1.399 eV that brings the gap to HSE06's, with its dipole kept, and ε₁ was found again. That takes the mean static permittivity from 2.81 to 2.54, with principal values from 2.45 to 2.68.

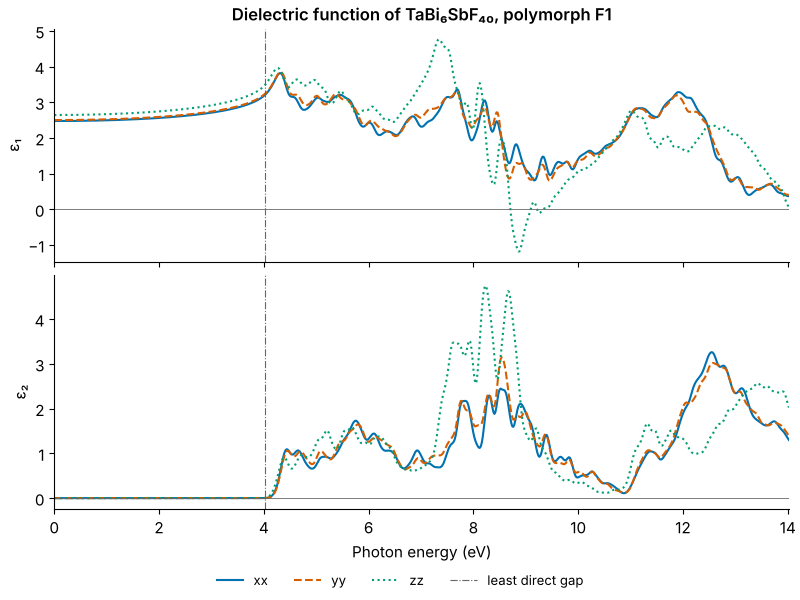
Ordering F1-6 (P1). The real (top) and imaginary (bottom) diagonal parts of the dielectric tensor from independent transitions in r²SCAN+rVV10, moved up by 1.40 eV to HSE06's gap, smoothed by 0.05 eV.

The table gives the tensor that results, in the axes above, each value as a mean over 0.02 eV. The complex index is n + ik = √ε, the absorption coefficient is α = 4πk/λ, and the reflectance face on is |(√ε − 1)/(√ε + 1)|². In the table n, k and α are those of the mean of the tensor's diagonal, and R is the mean over its three principal polarisations.

| Energy (eV) | ε₁ xx | ε₁ yy | ε₁ zz | ε₁ xy | ε₁ xz | ε₁ yz | ε₂ xx | ε₂ yy | ε₂ zz | ε₂ xy | ε₂ xz | ε₂ yz | n | k | α (1/µm) | R (%) |
| --- | --- | --- | --- | --- | --- | --- | --- | --- | --- | --- | --- | --- | --- | --- | --- | --- |
| 0.0 | 2.47 | 2.50 | 2.64 | 0.03 | 0.04 | 0.07 | 0.00 | 0.00 | 0.00 | 0.00 | 0.00 | 0.00 | 1.593 | 0.000 | 0.00 | 5.2 |
| 0.5 | 2.48 | 2.51 | 2.65 | 0.03 | 0.04 | 0.07 | 0.00 | 0.00 | 0.00 | 0.00 | 0.00 | 0.00 | 1.595 | 0.000 | 0.00 | 5.3 |
| 1.0 | 2.49 | 2.52 | 2.67 | 0.03 | 0.05 | 0.07 | 0.00 | 0.00 | 0.00 | 0.00 | 0.00 | 0.00 | 1.600 | 0.000 | 0.00 | 5.3 |
| 1.5 | 2.52 | 2.55 | 2.70 | 0.03 | 0.05 | 0.07 | 0.00 | 0.00 | 0.00 | 0.00 | 0.00 | 0.00 | 1.609 | 0.000 | 0.00 | 5.4 |
| 2.0 | 2.56 | 2.59 | 2.74 | 0.03 | 0.05 | 0.07 | 0.00 | 0.00 | 0.00 | 0.00 | 0.00 | 0.00 | 1.622 | 0.000 | 0.00 | 5.6 |
| 2.5 | 2.62 | 2.65 | 2.81 | 0.04 | 0.05 | 0.07 | 0.00 | 0.00 | 0.00 | 0.00 | 0.00 | 0.00 | 1.641 | 0.000 | 0.00 | 5.9 |
| 3.0 | 2.71 | 2.74 | 2.91 | 0.04 | 0.05 | 0.08 | 0.00 | 0.00 | 0.00 | 0.00 | 0.00 | 0.00 | 1.669 | 0.000 | 0.00 | 6.3 |
| 3.1 | 2.73 | 2.76 | 2.94 | 0.04 | 0.06 | 0.08 | 0.00 | 0.00 | 0.00 | 0.00 | 0.00 | 0.00 | 1.677 | 0.000 | 0.00 | 6.4 |
| 3.2 | 2.76 | 2.79 | 2.97 | 0.04 | 0.06 | 0.08 | 0.00 | 0.00 | 0.00 | 0.00 | 0.00 | 0.00 | 1.685 | 0.000 | 0.00 | 6.5 |
| 3.3 | 2.78 | 2.82 | 3.00 | 0.04 | 0.06 | 0.08 | 0.00 | 0.00 | 0.00 | 0.00 | 0.00 | 0.00 | 1.693 | 0.000 | 0.00 | 6.6 |
| 3.4 | 2.82 | 2.85 | 3.04 | 0.04 | 0.06 | 0.09 | 0.00 | 0.00 | 0.00 | 0.00 | 0.00 | 0.00 | 1.703 | 0.000 | 0.00 | 6.8 |
| 3.5 | 2.85 | 2.89 | 3.08 | 0.04 | 0.06 | 0.09 | 0.00 | 0.00 | 0.00 | 0.00 | 0.00 | 0.00 | 1.714 | 0.000 | 0.00 | 6.9 |
| 3.6 | 2.89 | 2.93 | 3.13 | 0.04 | 0.06 | 0.09 | 0.00 | 0.00 | 0.00 | 0.00 | 0.00 | 0.00 | 1.727 | 0.000 | 0.00 | 7.1 |
| 3.7 | 2.94 | 2.98 | 3.18 | 0.04 | 0.06 | 0.09 | 0.00 | 0.00 | 0.00 | 0.00 | 0.00 | 0.00 | 1.741 | 0.000 | 0.00 | 7.3 |
| 3.8 | 3.00 | 3.03 | 3.25 | 0.04 | 0.07 | 0.09 | 0.00 | 0.00 | 0.00 | 0.00 | 0.00 | 0.00 | 1.759 | 0.000 | 0.00 | 7.6 |
| 3.9 | 3.07 | 3.11 | 3.33 | 0.04 | 0.07 | 0.10 | 0.00 | 0.00 | 0.00 | 0.00 | 0.00 | 0.00 | 1.780 | 0.000 | 0.00 | 7.9 |
| 4.0 | 3.17 | 3.20 | 3.44 | 0.04 | 0.07 | 0.10 | 0.00 | 0.00 | 0.00 | 0.00 | 0.00 | 0.00 | 1.809 | 0.000 | 0.00 | 8.3 |
| 4.1 | 3.32 | 3.35 | 3.63 | 0.03 | 0.08 | 0.12 | 0.01 | 0.00 | 0.02 | 0.00 | 0.00 | 0.00 | 1.853 | 0.003 | 0.12 | 8.9 |
| 4.2 | 3.58 | 3.60 | 3.90 | 0.02 | 0.08 | 0.12 | 0.09 | 0.08 | 0.21 | -0.02 | 0.03 | 0.05 | 1.922 | 0.032 | 1.37 | 10.0 |
| 4.3 | 3.88 | 3.89 | 4.01 | 0.02 | 0.03 | 0.04 | 0.46 | 0.42 | 0.67 | -0.03 | 0.04 | 0.08 | 1.986 | 0.130 | 5.68 | 11.1 |
| 4.4 | 3.63 | 3.71 | 3.50 | 0.04 | 0.00 | -0.05 | 1.16 | 1.07 | 1.02 | -0.13 | -0.06 | -0.08 | 1.922 | 0.281 | 12.54 | 10.8 |
| 4.5 | 3.07 | 3.17 | 3.39 | 0.19 | 0.12 | 0.14 | 0.95 | 1.01 | 0.60 | -0.07 | -0.09 | -0.27 | 1.808 | 0.236 | 10.76 | 9.1 |
| 4.6 | 3.18 | 3.20 | 3.64 | 0.15 | 0.27 | 0.34 | 1.02 | 0.89 | 0.74 | -0.01 | -0.05 | -0.14 | 1.844 | 0.240 | 11.19 | 9.5 |
| 4.7 | 2.81 | 3.06 | 3.57 | 0.32 | 0.20 | 0.39 | 1.05 | 1.13 | 1.01 | 0.09 | 0.02 | 0.09 | 1.798 | 0.296 | 14.08 | 9.1 |
| 4.8 | 2.80 | 2.92 | 3.47 | 0.22 | 0.24 | 0.37 | 0.77 | 0.85 | 0.86 | 0.08 | 0.19 | 0.21 | 1.766 | 0.234 | 11.39 | 8.3 |
| 4.9 | 2.93 | 2.95 | 3.56 | 0.09 | 0.09 | 0.19 | 0.62 | 0.71 | 0.92 | 0.25 | 0.24 | 0.30 | 1.786 | 0.210 | 10.45 | 8.5 |
| 5.0 | 3.15 | 3.25 | 3.66 | 0.07 | -0.01 | 0.10 | 0.73 | 0.81 | 1.30 | 0.15 | 0.25 | 0.40 | 1.849 | 0.256 | 12.95 | 9.7 |
| 5.1 | 3.01 | 2.92 | 3.35 | -0.15 | -0.26 | -0.38 | 0.97 | 1.10 | 1.23 | 0.13 | 0.07 | 0.24 | 1.786 | 0.308 | 15.94 | 9.2 |
| 5.2 | 3.00 | 2.91 | 3.26 | -0.14 | -0.03 | 0.02 | 1.04 | 0.94 | 1.83 | -0.14 | -0.07 | -0.13 | 1.784 | 0.356 | 18.77 | 9.5 |
| 5.3 | 3.11 | 3.11 | 2.93 | 0.14 | 0.00 | 0.03 | 0.85 | 0.83 | 1.13 | -0.01 | 0.01 | 0.04 | 1.766 | 0.265 | 14.23 | 8.5 |
| 5.4 | 3.19 | 3.27 | 3.16 | 0.13 | 0.03 | 0.07 | 1.10 | 1.23 | 0.96 | 0.14 | 0.00 | 0.07 | 1.816 | 0.302 | 16.51 | 9.4 |
| 5.5 | 3.27 | 3.00 | 3.46 | -0.27 | 0.00 | -0.10 | 1.34 | 1.34 | 1.55 | 0.26 | -0.07 | -0.08 | 1.841 | 0.383 | 21.34 | 10.5 |
| 5.6 | 3.11 | 3.23 | 3.05 | 0.03 | 0.00 | -0.03 | 1.41 | 1.47 | 1.43 | -0.08 | 0.00 | -0.23 | 1.813 | 0.396 | 22.50 | 10.2 |
| 5.7 | 2.88 | 2.89 | 2.72 | 0.01 | 0.09 | 0.16 | 1.68 | 1.45 | 1.75 | -0.11 | -0.09 | -0.17 | 1.745 | 0.465 | 26.89 | 10.0 |
| 5.8 | 2.41 | 2.59 | 2.56 | 0.28 | 0.12 | 0.20 | 1.72 | 1.70 | 1.35 | -0.07 | 0.00 | 0.04 | 1.658 | 0.479 | 28.14 | 9.2 |
| 5.9 | 2.19 | 2.26 | 2.80 | 0.14 | 0.07 | 0.05 | 1.38 | 1.49 | 1.15 | 0.08 | -0.08 | -0.05 | 1.610 | 0.416 | 24.91 | 7.9 |
| 6.0 | 2.48 | 2.49 | 2.66 | 0.03 | 0.12 | 0.26 | 1.28 | 1.22 | 1.16 | 0.00 | 0.05 | -0.02 | 1.637 | 0.372 | 22.65 | 7.7 |
| 6.1 | 2.38 | 2.46 | 2.98 | 0.04 | 0.06 | 0.08 | 1.51 | 1.41 | 1.51 | 0.05 | 0.04 | -0.03 | 1.674 | 0.441 | 27.28 | 8.9 |
| 6.2 | 2.02 | 2.21 | 2.75 | 0.02 | 0.15 | 0.15 | 1.16 | 1.24 | 1.34 | 0.03 | -0.05 | 0.01 | 1.576 | 0.395 | 24.82 | 7.2 |
| 6.3 | 2.18 | 2.22 | 2.48 | 0.05 | 0.07 | 0.18 | 1.02 | 1.35 | 1.37 | 0.04 | -0.05 | -0.16 | 1.566 | 0.397 | 25.38 | 7.2 |
| 6.4 | 2.16 | 2.22 | 2.59 | 0.15 | 0.11 | 0.21 | 1.10 | 1.22 | 1.27 | 0.01 | -0.08 | -0.16 | 1.571 | 0.381 | 24.71 | 7.1 |
| 6.5 | 2.08 | 2.04 | 2.41 | 0.01 | 0.28 | 0.35 | 1.04 | 1.05 | 0.86 | 0.03 | -0.03 | 0.02 | 1.511 | 0.325 | 21.41 | 5.9 |
| 6.6 | 2.15 | 2.15 | 2.67 | -0.02 | 0.24 | 0.31 | 0.73 | 0.76 | 0.74 | 0.03 | 0.13 | 0.03 | 1.543 | 0.241 | 16.11 | 5.4 |
| 6.7 | 2.42 | 2.42 | 2.89 | 0.05 | 0.17 | 0.25 | 0.63 | 0.56 | 0.56 | -0.11 | 0.05 | -0.03 | 1.616 | 0.181 | 12.29 | 6.0 |
| 6.8 | 2.54 | 2.56 | 2.98 | 0.13 | 0.13 | 0.33 | 0.84 | 0.73 | 0.67 | 0.00 | 0.02 | 0.08 | 1.657 | 0.226 | 15.56 | 6.8 |
| 6.9 | 2.60 | 2.74 | 3.31 | 0.12 | 0.13 | 0.28 | 1.27 | 0.90 | 0.67 | 0.01 | 0.03 | 0.00 | 1.720 | 0.275 | 19.24 | 8.1 |
| 7.0 | 2.29 | 2.52 | 3.52 | 0.24 | 0.18 | 0.28 | 0.96 | 0.82 | 0.67 | -0.23 | -0.04 | -0.04 | 1.684 | 0.243 | 17.25 | 7.5 |
| 7.1 | 2.37 | 2.73 | 3.72 | 0.30 | 0.29 | 0.43 | 0.66 | 0.75 | 0.72 | 0.08 | 0.02 | 0.04 | 1.728 | 0.205 | 14.76 | 7.6 |
| 7.2 | 2.48 | 2.86 | 4.11 | 0.38 | 0.25 | 0.54 | 0.69 | 0.87 | 0.84 | 0.16 | 0.02 | -0.06 | 1.789 | 0.223 | 16.28 | 8.5 |
| 7.3 | 2.73 | 2.90 | 4.74 | 0.24 | 0.56 | 0.91 | 0.78 | 1.11 | 1.33 | 0.27 | -0.11 | -0.11 | 1.881 | 0.286 | 21.18 | 10.2 |
| 7.4 | 2.91 | 2.91 | 4.42 | 0.08 | 0.48 | 0.75 | 0.69 | 0.89 | 2.37 | 0.34 | 0.27 | 0.64 | 1.880 | 0.351 | 26.29 | 10.4 |
| 7.5 | 3.19 | 3.16 | 4.52 | -0.03 | 0.56 | 0.70 | 1.08 | 1.36 | 2.80 | 0.32 | 0.33 | 0.63 | 1.955 | 0.447 | 33.98 | 12.1 |
| 7.6 | 3.10 | 3.21 | 3.36 | 0.11 | 0.11 | 0.18 | 1.10 | 1.44 | 4.30 | 0.59 | 0.98 | 1.25 | 1.893 | 0.603 | 46.41 | 13.7 |
| 7.7 | 3.95 | 3.93 | 3.14 | -0.67 | -0.17 | -0.12 | 1.62 | 1.85 | 3.74 | 0.15 | 0.51 | 1.03 | 2.008 | 0.598 | 46.67 | 15.5 |
| 7.8 | 2.75 | 2.46 | 2.17 | 0.18 | -0.24 | -0.26 | 1.42 | 1.63 | 2.91 | 0.16 | 0.44 | 0.42 | 1.676 | 0.593 | 46.87 | 11.4 |
| 7.9 | 1.97 | 2.63 | 3.22 | 0.51 | 0.02 | 0.27 | 2.80 | 2.31 | 3.95 | -0.44 | 0.59 | 1.46 | 1.816 | 0.832 | 66.61 | 15.9 |
| 8.0 | 1.73 | 1.98 | 1.14 | 0.38 | -0.65 | -1.00 | 1.17 | 1.25 | 2.75 | 0.18 | 0.39 | 0.54 | 1.410 | 0.610 | 49.48 | 11.5 |
| 8.1 | 2.18 | 2.35 | 4.06 | 0.18 | 0.27 | 0.47 | 1.01 | 1.52 | 2.70 | 0.53 | 0.04 | 0.07 | 1.763 | 0.494 | 40.58 | 10.3 |
| 8.2 | 3.29 | 2.95 | 2.22 | -0.05 | 0.04 | -0.07 | 1.44 | 1.67 | 4.52 | 0.36 | 0.60 | 1.04 | 1.820 | 0.698 | 58.04 | 14.6 |
| 8.3 | 2.48 | 2.30 | 0.76 | -0.20 | -0.16 | -0.39 | 2.56 | 2.57 | 4.14 | 0.22 | 0.56 | 0.62 | 1.650 | 0.936 | 78.75 | 17.2 |
| 8.4 | 1.84 | 2.05 | -0.25 | 0.38 | -0.75 | -1.22 | 1.49 | 1.69 | 3.15 | -0.08 | 0.67 | 1.01 | 1.350 | 0.780 | 66.45 | 16.5 |
| 8.5 | 1.47 | 2.19 | 2.86 | 0.22 | 0.35 | 0.45 | 3.13 | 3.70 | 2.83 | 0.76 | -0.26 | -0.42 | 1.741 | 0.926 | 79.75 | 17.2 |
| 8.6 | 1.85 | 1.06 | 2.41 | -0.67 | 0.62 | 1.08 | 2.67 | 2.96 | 3.42 | 0.29 | 0.18 | 0.27 | 1.623 | 0.929 | 80.96 | 18.4 |
| 8.7 | 1.16 | 0.70 | -0.02 | -0.11 | -0.33 | -0.76 | 1.89 | 2.09 | 4.96 | 0.08 | 1.20 | 1.81 | 1.352 | 1.101 | 97.12 | 16.9 |
| 8.8 | 2.23 | 1.60 | -0.92 | -0.68 | -0.86 | -1.38 | 1.54 | 1.67 | 3.50 | 0.12 | 0.49 | 0.70 | 1.305 | 0.857 | 76.42 | 19.0 |
| 8.9 | 1.49 | 1.25 | -1.39 | -0.37 | -0.90 | -1.46 | 1.75 | 1.24 | 1.69 | -0.31 | 0.05 | 0.06 | 1.018 | 0.766 | 69.10 | 24.4 |
| 9.0 | 1.12 | 1.09 | -0.33 | 0.12 | -0.55 | -0.73 | 1.71 | 1.96 | 1.41 | 0.29 | -0.27 | -0.46 | 1.103 | 0.767 | 69.99 | 19.3 |
| 9.1 | 1.04 | 0.76 | -0.07 | -0.24 | -0.25 | -0.29 | 1.73 | 1.56 | 1.07 | -0.20 | -0.19 | -0.24 | 1.034 | 0.703 | 64.85 | 14.9 |
| 9.2 | 0.73 | 0.99 | 0.00 | 0.02 | -0.23 | -0.50 | 1.04 | 1.48 | 2.22 | 0.26 | 0.04 | 0.08 | 1.062 | 0.744 | 69.36 | 12.5 |
| 9.3 | 1.55 | 1.37 | 0.15 | -0.10 | -0.31 | -0.47 | 0.68 | 0.90 | 0.90 | 0.08 | 0.06 | 0.10 | 1.081 | 0.382 | 36.02 | 8.4 |
| 9.4 | 1.23 | 1.05 | 0.19 | -0.10 | -0.33 | -0.44 | 1.53 | 1.37 | 1.02 | 0.13 | -0.21 | -0.28 | 1.088 | 0.601 | 57.27 | 11.8 |
| 9.5 | 1.07 | 0.87 | 0.25 | -0.25 | -0.14 | -0.27 | 0.79 | 0.77 | 0.59 | -0.01 | -0.03 | -0.14 | 0.936 | 0.383 | 36.86 | 7.5 |
| 9.6 | 1.51 | 1.23 | 0.35 | -0.29 | -0.27 | -0.33 | 0.82 | 0.78 | 0.56 | -0.06 | -0.07 | -0.06 | 1.069 | 0.338 | 32.89 | 6.8 |
| 9.7 | 1.10 | 1.20 | 0.58 | -0.05 | -0.14 | -0.24 | 0.91 | 0.83 | 0.47 | -0.24 | -0.02 | -0.07 | 1.041 | 0.354 | 34.81 | 4.1 |
| 9.8 | 1.61 | 1.57 | 0.86 | 0.07 | -0.28 | -0.36 | 0.96 | 0.91 | 0.43 | -0.15 | -0.10 | -0.17 | 1.202 | 0.319 | 31.72 | 3.8 |
| 9.9 | 0.95 | 1.08 | 0.87 | 0.09 | -0.05 | -0.10 | 0.72 | 0.59 | 0.35 | 0.07 | -0.18 | -0.15 | 1.020 | 0.272 | 27.28 | 2.0 |
| 10.0 | 1.50 | 1.46 | 1.13 | -0.10 | -0.14 | -0.26 | 0.45 | 0.69 | 0.38 | 0.12 | -0.06 | -0.17 | 1.186 | 0.214 | 21.72 | 2.0 |
| 10.1 | 1.48 | 1.37 | 1.05 | -0.22 | -0.01 | -0.12 | 0.49 | 0.52 | 0.42 | 0.03 | -0.11 | -0.13 | 1.158 | 0.206 | 21.07 | 1.7 |
| 10.2 | 1.72 | 1.71 | 1.24 | 0.07 | -0.10 | -0.17 | 0.35 | 0.28 | 0.36 | -0.06 | -0.05 | -0.06 | 1.255 | 0.132 | 13.67 | 1.7 |
| 10.3 | 1.42 | 1.25 | 1.25 | -0.08 | -0.02 | -0.06 | 0.67 | 0.58 | 0.23 | -0.01 | -0.11 | -0.14 | 1.163 | 0.212 | 22.14 | 1.7 |
| 10.4 | 1.48 | 1.45 | 1.47 | 0.05 | -0.05 | -0.09 | 0.40 | 0.39 | 0.13 | -0.03 | -0.03 | -0.08 | 1.218 | 0.127 | 13.39 | 1.4 |
| 10.5 | 1.79 | 1.75 | 1.66 | -0.03 | -0.08 | -0.07 | 0.20 | 0.20 | 0.07 | 0.03 | -0.05 | -0.07 | 1.318 | 0.059 | 6.24 | 2.0 |
| 10.6 | 1.80 | 1.65 | 1.84 | -0.19 | 0.04 | 0.01 | 0.20 | 0.17 | 0.07 | -0.05 | -0.02 | -0.04 | 1.329 | 0.054 | 5.83 | 2.1 |
| 10.7 | 1.97 | 1.94 | 2.01 | -0.01 | -0.03 | 0.04 | 0.23 | 0.16 | 0.23 | -0.02 | -0.01 | -0.04 | 1.407 | 0.074 | 8.08 | 3.0 |
| 10.8 | 2.05 | 2.08 | 2.20 | 0.01 | 0.05 | 0.05 | 0.11 | 0.18 | 0.24 | -0.01 | 0.01 | 0.05 | 1.454 | 0.060 | 6.61 | 3.5 |
| 10.9 | 2.37 | 2.34 | 2.50 | -0.01 | 0.05 | 0.08 | 0.10 | 0.12 | 0.31 | 0.00 | 0.02 | 0.10 | 1.551 | 0.057 | 6.30 | 4.7 |
| 11.0 | 2.68 | 2.66 | 2.89 | 0.02 | 0.11 | 0.06 | 0.28 | 0.22 | 0.71 | 0.01 | 0.15 | 0.16 | 1.661 | 0.122 | 13.55 | 6.5 |
| 11.1 | 2.83 | 2.86 | 2.60 | -0.01 | -0.06 | -0.08 | 0.54 | 0.59 | 1.17 | 0.07 | 0.21 | 0.26 | 1.678 | 0.229 | 25.72 | 7.4 |
| 11.2 | 2.83 | 2.80 | 2.54 | -0.05 | -0.09 | -0.16 | 0.75 | 0.81 | 1.30 | 0.05 | 0.17 | 0.19 | 1.675 | 0.285 | 32.35 | 7.6 |
| 11.3 | 2.80 | 2.75 | 2.39 | -0.04 | -0.15 | -0.16 | 0.97 | 1.10 | 1.83 | 0.11 | 0.25 | 0.35 | 1.672 | 0.388 | 44.46 | 8.7 |
| 11.4 | 2.61 | 2.53 | 2.02 | -0.06 | -0.18 | -0.29 | 1.04 | 0.98 | 1.17 | 0.00 | -0.01 | 0.04 | 1.581 | 0.336 | 38.81 | 6.8 |
| 11.5 | 2.50 | 2.48 | 1.63 | -0.07 | -0.26 | -0.38 | 1.19 | 1.08 | 1.57 | -0.09 | 0.20 | 0.20 | 1.541 | 0.415 | 48.36 | 7.8 |
| 11.6 | 2.90 | 2.86 | 2.09 | -0.04 | -0.27 | -0.34 | 0.81 | 0.86 | 0.99 | 0.02 | -0.04 | -0.06 | 1.640 | 0.271 | 31.81 | 7.0 |
| 11.7 | 3.03 | 2.94 | 2.14 | -0.08 | -0.30 | -0.46 | 0.98 | 1.01 | 1.20 | -0.05 | -0.09 | 0.02 | 1.674 | 0.318 | 37.67 | 7.8 |
| 11.8 | 3.05 | 3.06 | 1.44 | 0.05 | -0.34 | -0.58 | 1.24 | 1.26 | 1.41 | 0.19 | -0.13 | -0.05 | 1.636 | 0.398 | 47.65 | 8.8 |
| 11.9 | 3.35 | 3.20 | 1.78 | -0.19 | -0.21 | -0.31 | 1.54 | 1.70 | 1.35 | 0.19 | -0.16 | -0.22 | 1.724 | 0.444 | 53.53 | 9.6 |
| 12.0 | 3.27 | 3.10 | 1.68 | -0.09 | -0.36 | -0.62 | 1.87 | 1.99 | 1.29 | 0.14 | -0.13 | -0.17 | 1.714 | 0.500 | 60.86 | 10.2 |
| 12.1 | 2.99 | 2.47 | 1.48 | -0.53 | -0.15 | -0.26 | 1.98 | 2.04 | 1.11 | 0.30 | -0.36 | -0.46 | 1.612 | 0.530 | 65.05 | 9.5 |
| 12.2 | 2.96 | 2.67 | 1.78 | -0.41 | -0.21 | -0.27 | 2.51 | 2.29 | 1.05 | -0.01 | -0.26 | -0.44 | 1.676 | 0.582 | 72.00 | 10.4 |
| 12.3 | 2.73 | 2.71 | 2.00 | -0.31 | -0.28 | -0.27 | 2.68 | 2.52 | 1.07 | -0.40 | -0.15 | -0.41 | 1.691 | 0.618 | 77.01 | 11.0 |
| 12.4 | 2.61 | 2.44 | 2.21 | -0.10 | -0.20 | -0.16 | 2.77 | 2.50 | 1.02 | -0.36 | -0.30 | -0.31 | 1.676 | 0.626 | 78.69 | 11.2 |
| 12.5 | 2.22 | 2.36 | 2.30 | -0.04 | -0.02 | -0.22 | 3.27 | 3.06 | 1.37 | -0.28 | -0.47 | -0.65 | 1.694 | 0.758 | 96.05 | 13.5 |
| 12.6 | 1.48 | 1.72 | 2.37 | 0.37 | -0.02 | -0.10 | 3.34 | 3.12 | 1.40 | -0.38 | -0.33 | -0.71 | 1.592 | 0.823 | 105.14 | 14.5 |
| 12.7 | 1.47 | 1.51 | 2.15 | 0.34 | 0.08 | 0.15 | 2.79 | 2.97 | 1.65 | -0.14 | -0.37 | -0.75 | 1.535 | 0.804 | 103.52 | 13.8 |
| 12.8 | 1.07 | 1.29 | 2.46 | 0.18 | 0.23 | 0.39 | 2.98 | 2.92 | 1.77 | 0.27 | -0.46 | -0.71 | 1.521 | 0.840 | 109.03 | 15.1 |
| 12.9 | 0.70 | 0.72 | 2.04 | -0.17 | 0.40 | 0.69 | 2.65 | 2.65 | 2.08 | -0.10 | -0.34 | -0.51 | 1.391 | 0.884 | 115.55 | 16.2 |
| 13.0 | 0.90 | 0.85 | 2.21 | -0.03 | 0.34 | 0.68 | 2.41 | 2.34 | 2.07 | -0.04 | -0.23 | -0.18 | 1.406 | 0.808 | 106.47 | 14.5 |
| 13.1 | 0.80 | 0.69 | 2.02 | 0.13 | 0.40 | 0.64 | 2.68 | 2.57 | 2.26 | -0.12 | -0.15 | -0.21 | 1.402 | 0.893 | 118.53 | 16.2 |
| 13.2 | 0.44 | 0.63 | 1.85 | 0.16 | 0.32 | 0.66 | 2.43 | 2.00 | 2.38 | -0.14 | 0.13 | 0.23 | 1.312 | 0.864 | 115.59 | 15.7 |
| 13.3 | 0.30 | 0.50 | 1.55 | 0.20 | 0.39 | 0.46 | 1.92 | 1.94 | 2.57 | 0.05 | 0.06 | 0.14 | 1.238 | 0.866 | 116.67 | 15.8 |
| 13.4 | 0.53 | 0.54 | 1.45 | 0.04 | 0.36 | 0.40 | 1.69 | 1.92 | 2.64 | 0.01 | 0.24 | 0.28 | 1.243 | 0.839 | 113.94 | 14.4 |
| 13.5 | 0.56 | 0.59 | 1.13 | 0.08 | 0.25 | 0.33 | 1.70 | 1.58 | 2.50 | 0.05 | 0.30 | 0.36 | 1.191 | 0.811 | 110.91 | 13.3 |
| 13.6 | 0.69 | 0.60 | 1.09 | 0.07 | 0.22 | 0.21 | 1.58 | 1.60 | 2.64 | 0.12 | 0.37 | 0.56 | 1.202 | 0.807 | 111.27 | 12.8 |
| 13.7 | 0.74 | 0.76 | 0.81 | 0.00 | 0.08 | 0.10 | 1.69 | 1.69 | 2.36 | -0.05 | 0.29 | 0.39 | 1.190 | 0.804 | 111.60 | 12.4 |
| 13.8 | 0.40 | 0.55 | 0.63 | 0.09 | -0.05 | -0.09 | 1.71 | 1.68 | 2.54 | 0.01 | 0.33 | 0.50 | 1.134 | 0.871 | 121.84 | 14.4 |
| 13.9 | 0.44 | 0.46 | 0.65 | 0.12 | -0.04 | -0.14 | 1.57 | 1.62 | 2.51 | 0.16 | 0.33 | 0.39 | 1.114 | 0.852 | 120.04 | 14.2 |
| 14.0 | 0.33 | 0.41 | 0.01 | 0.03 | -0.10 | -0.14 | 1.34 | 1.38 | 2.04 | 0.10 | 0.14 | 0.20 | 0.964 | 0.823 | 116.77 | 14.7 |
| 14.5 | 0.63 | 0.62 | 0.30 | -0.08 | -0.14 | -0.15 | 0.98 | 0.95 | 1.21 | 0.03 | 0.05 | 0.09 | 0.917 | 0.569 | 83.69 | 8.7 |
| 15.0 | 0.98 | 0.94 | 0.49 | -0.03 | -0.16 | -0.19 | 0.87 | 0.93 | 0.82 | 0.03 | -0.04 | -0.07 | 0.998 | 0.437 | 66.49 | 5.5 |
| 15.5 | 0.70 | 0.68 | 0.62 | -0.07 | 0.00 | -0.03 | 0.83 | 0.81 | 0.60 | -0.01 | -0.07 | -0.11 | 0.913 | 0.409 | 64.25 | 4.7 |
| 16.0 | 1.01 | 1.01 | 0.96 | 0.01 | -0.03 | -0.03 | 0.60 | 0.56 | 0.45 | -0.04 | -0.02 | -0.06 | 1.031 | 0.261 | 42.30 | 1.7 |
| 16.5 | 1.18 | 1.14 | 1.15 | 0.00 | -0.01 | -0.01 | 0.55 | 0.58 | 0.44 | 0.01 | -0.04 | -0.06 | 1.100 | 0.236 | 39.54 | 1.5 |
| 17.0 | 1.36 | 1.36 | 1.33 | 0.00 | 0.01 | -0.02 | 0.60 | 0.62 | 0.57 | 0.01 | -0.02 | -0.01 | 1.189 | 0.251 | 43.26 | 2.0 |
| 17.5 | 1.58 | 1.54 | 1.43 | -0.03 | -0.03 | -0.07 | 0.77 | 0.70 | 0.57 | -0.02 | -0.04 | -0.05 | 1.261 | 0.269 | 47.77 | 2.7 |
| 18.0 | 1.51 | 1.47 | 1.51 | -0.06 | 0.01 | 0.05 | 0.85 | 0.82 | 0.69 | 0.04 | -0.03 | -0.04 | 1.263 | 0.311 | 56.70 | 3.2 |
| 18.5 | 1.50 | 1.55 | 1.62 | -0.01 | 0.01 | 0.04 | 0.98 | 1.01 | 1.04 | 0.04 | -0.02 | -0.03 | 1.306 | 0.387 | 72.55 | 4.5 |
| 19.0 | 1.54 | 1.46 | 1.40 | -0.07 | -0.01 | -0.03 | 1.14 | 1.17 | 1.07 | 0.07 | -0.03 | 0.00 | 1.288 | 0.437 | 84.20 | 5.1 |
| 19.5 | 1.23 | 1.24 | 1.40 | 0.08 | 0.03 | 0.11 | 1.36 | 1.34 | 1.08 | -0.03 | -0.09 | -0.09 | 1.243 | 0.506 | 100.07 | 6.1 |
| 20.0 | 1.35 | 1.41 | 1.50 | 0.07 | 0.04 | 0.01 | 1.17 | 1.27 | 1.23 | 0.05 | -0.01 | -0.05 | 1.284 | 0.477 | 96.67 | 5.7 |
| 20.5 | 1.03 | 1.11 | 1.42 | 0.14 | 0.12 | 0.13 | 1.51 | 1.38 | 1.57 | 0.04 | -0.02 | 0.01 | 1.243 | 0.598 | 124.27 | 7.9 |
| 21.0 | 0.82 | 0.86 | 0.96 | 0.03 | -0.05 | -0.05 | 1.50 | 1.58 | 1.83 | 0.05 | 0.16 | 0.19 | 1.170 | 0.698 | 148.63 | 9.9 |
| 21.5 | 0.64 | 0.69 | 0.70 | -0.01 | -0.04 | -0.02 | 1.36 | 1.37 | 1.44 | 0.01 | 0.02 | 0.07 | 1.054 | 0.659 | 143.50 | 9.4 |
| 22.0 | 0.68 | 0.65 | 0.51 | -0.04 | -0.05 | -0.06 | 1.07 | 1.14 | 1.26 | -0.01 | 0.01 | 0.02 | 0.981 | 0.590 | 131.45 | 8.2 |
| 22.5 | 0.76 | 0.71 | 0.55 | -0.03 | -0.07 | -0.08 | 1.01 | 0.98 | 1.09 | 0.01 | 0.01 | 0.00 | 0.975 | 0.526 | 120.00 | 6.8 |
| 23.0 | 0.77 | 0.73 | 0.55 | -0.03 | -0.02 | -0.04 | 1.10 | 1.05 | 0.99 | -0.03 | -0.08 | -0.10 | 0.983 | 0.533 | 124.15 | 6.8 |
| 23.5 | 0.78 | 0.78 | 0.74 | -0.04 | 0.01 | -0.02 | 1.03 | 0.98 | 0.95 | -0.04 | -0.09 | -0.05 | 1.004 | 0.491 | 116.89 | 5.7 |
| 24.0 | 0.63 | 0.67 | 0.70 | 0.01 | 0.11 | 0.14 | 1.21 | 1.18 | 1.16 | 0.03 | 0.01 | -0.04 | 1.007 | 0.587 | 142.90 | 8.1 |
| 24.5 | 0.59 | 0.59 | 0.55 | -0.03 | -0.01 | 0.00 | 1.15 | 1.10 | 1.16 | -0.03 | -0.01 | 0.01 | 0.963 | 0.590 | 146.61 | 8.3 |
| 25.0 | 0.39 | 0.40 | 0.45 | 0.00 | 0.02 | 0.02 | 1.08 | 1.09 | 1.14 | 0.04 | -0.02 | -0.04 | 0.892 | 0.619 | 156.90 | 10.0 |

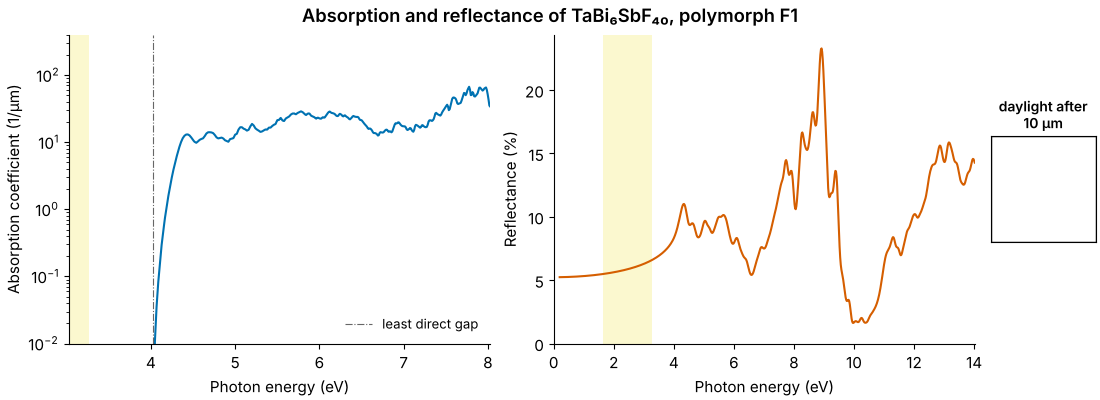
Ordering F1-6 (P1). The absorption coefficient of the mean permittivity (left), and the reflectance face on as a mean over polarisations, smoothed by 0.05 eV (middle), moved up by 1.40 eV to HSE06's gap. Yellow marks the visible range. The square is the colour of daylight after 10 µm of the crystal, with no loss to reflection.

Daylight that has passed 10 µm of the crystal has the CIELAB coordinates L* 100, a* 0, b* 0, which is colourless. With no shift it has L* 100, a* -22, b* 52, which is yellow-green. Daylight and the eye are the CIE's standards, D65 and the observer of 1931. Excitons, which are left out, absorb below the gap, and so could colour it.

These are the most prominent peaks of the mean ε₂ between bands below 14 eV, after smoothing by 0.1 eV. The shares are those of the transitions within 0.25 eV of each, by the shells on which they start and end.

| Energy (eV) | ε₂ | Largest shares |
| --- | --- | --- |
| 5.72 | 1.54 | F p → F p 54% and F p → Bi s 36% |
| 7.82 | 2.43 | F p → F p 46% and F p → Bi s 29% |
| 8.60 | 2.93 | F p → F p 41%, F p → Bi s 24% and F p → Ta d 10% |
| 12.66 | 2.53 | F p → Bi p 48% and F p → F p 25% |

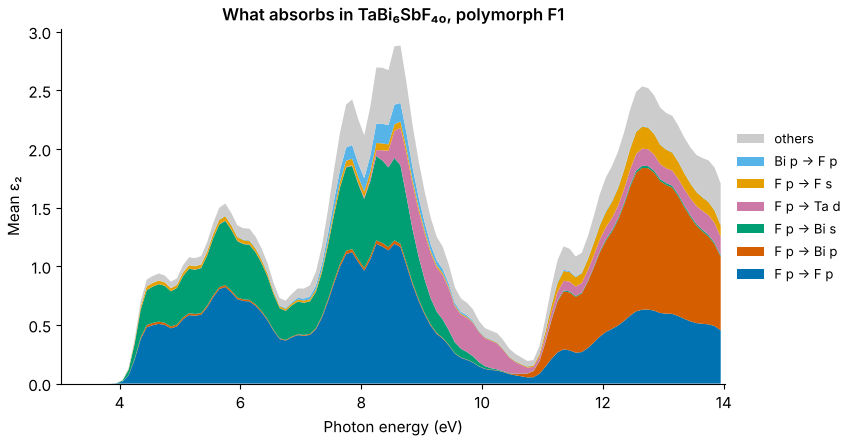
Ordering F1-6 (P1). The mean ε₂, moved up by 1.40 eV to HSE06's gap, smoothed by 0.1 eV and split by the shells on which its transitions start and end. The shares are those at the coarser mesh's points, by the states' weights in the atoms' spheres.

#### Energy loss and films

A fast electron loses energy in proportion to −Im(1/ε), which peaks at a plasmon, where ε₁ passes through zero. A peak at which ε₁ stays far from zero comes from transitions between bands, and the main plasmon can lie above the range shown. Local fields, which are left out, move such peaks, and transitions above 30 eV count here only by their static part. The curve is highest near the end of its range, and isn't reliable there, since local fields can damp such a rise strongly and the calculated bands are running out.

A free-standing film of thickness d passes the share |(1 − r²) e^(iδ) / (1 − r² e^(2iδ))|² of the light, with r = (√ε − 1)/(√ε + 1) and δ = 2π √ε d/λ. The table gives it in %, for the mean permittivity.

| Wavelength (nm) | 50 nm | 200 nm | 1000 nm |
| --- | --- | --- | --- |
| 193 | 28.9 | 0.8 | 0.0 |
| 248 | 45.2 | 6.4 | 0.0 |
| 355 | 75.9 | 98.5 | 79.9 |
| 405 | 78.8 | 81.5 | 86.3 |
| 486 | 83.0 | 82.3 | 89.1 |
| 589 | 87.1 | 97.4 | 79.7 |
| 656 | 89.1 | 100.0 | 99.0 |
| 1064 | 95.3 | 82.3 | 100.0 |
| 1550 | 97.7 | 82.1 | 99.1 |
| 2500 | 99.1 | 89.2 | 88.0 |

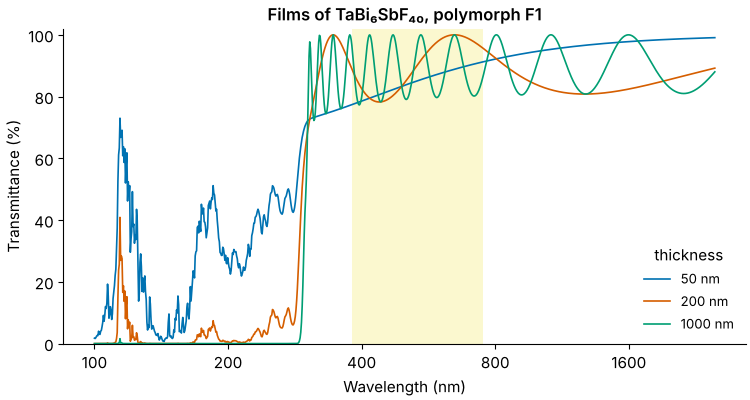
Ordering F1-6 (P1). The transmittance of free-standing films of fine grains, with their interference fringes, moved up by 1.40 eV to HSE06's gap. Yellow marks the visible range.

#### Refractive index

Under the gap the principal indices are the roots of the tensor's eigenvalues, and the birefringence is the greatest less the least. The lattice's part, which lowers the index in the infrared, is left out.

| Wavelength (nm) | Least | Middle | Greatest | Mean | Birefringence |
| --- | --- | --- | --- | --- | --- |
| 355 | 1.680 | 1.691 | 1.769 | 1.713 | 0.089 |
| 405 | 1.642 | 1.653 | 1.726 | 1.673 | 0.084 |
| 486 | 1.613 | 1.624 | 1.693 | 1.643 | 0.080 |
| 589 | 1.596 | 1.606 | 1.673 | 1.625 | 0.077 |
| 656 | 1.590 | 1.600 | 1.665 | 1.618 | 0.076 |
| 1064 | 1.575 | 1.584 | 1.647 | 1.602 | 0.073 |
| 1550 | 1.570 | 1.580 | 1.642 | 1.597 | 0.072 |
| 2500 | 1.568 | 1.577 | 1.639 | 1.595 | 0.071 |
| 5000 | 1.567 | 1.576 | 1.638 | 1.594 | 0.071 |

The Abbe number is (n₅₈₉ − 1)/(n₄₈₆ − n₆₅₆) = 0.6250/0.02495 = 25. Infrared phonons and excitons, which are missing, would both lower it.

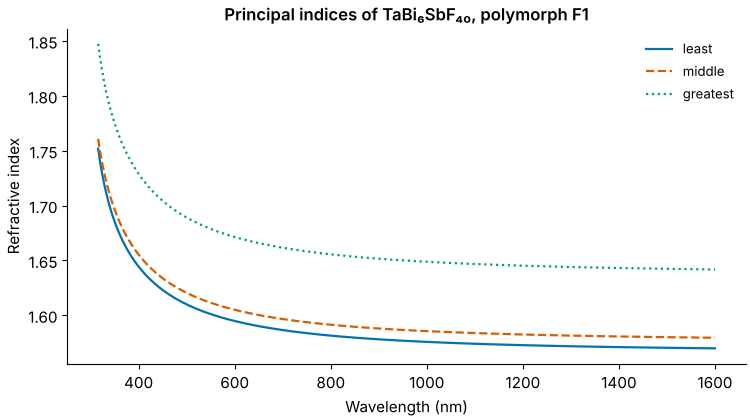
Ordering F1-6 (P1). The three principal refractive indices where the crystal doesn't absorb by direct transitions, moved up by 1.40 eV to HSE06's gap. The lattice's part is left out.

Up to 3.02 eV the mean permittivity fits Sellmeier's form n² = 1.8672 + 0.6721 λ²/(λ² − 0.04591), with λ in µm, and misses by 1.8e-04 as a root mean square. From it come the group index, n − λ dn/dλ, and the dispersion of the group velocity, λ³/(2πc²) d²n/dλ². The lattice's part, which turns the dispersion negative in the infrared, is left out.

| Wavelength (nm) | Index | Group index | Dispersion (fs²/mm) |
| --- | --- | --- | --- |
| 486 | 1.644 | 1.766 | 410 |
| 589 | 1.625 | 1.698 | 270 |
| 656 | 1.619 | 1.674 | 222 |
| 1064 | 1.602 | 1.621 | 110 |
| 1550 | 1.598 | 1.606 | 70 |
| 2500 | 1.595 | 1.598 | 42 |

#### Excitons

The gap is indirect, so this is the exciton between the two band edges, and not the one that light makes directly. The band structure's run gave the edges' curvatures along x, y and z, as inverse masses in units of the free electron's: 0.089, 0.063, 0.031 for holes and 0.997, 0.987, 0.840 for electrons. Their means are 0.061 and 0.941, so the reduced mass is μ = 1/(0.061 + 0.941) = 0.998. With the electronic permittivity ε = 2.54, the hydrogen model binds an exciton by 13.606 eV × μ/ε² = 2105 meV, at a radius of 0.529 Å × ε/μ = 1.3 Å. That radius is under 8 Å, the least at which the model is trusted here, so the number only says that the exciton is tightly bound.

#### Error bars

Each value was found again from the coarser mesh's spectrum, and with the gap raised by its own error bar. Its error bar is the root of the sum of the two changes' squares. That covers the sampling of the Brillouin zone alone, and not along a₃, where both meshes have the same count. The last column has each value with r²SCAN+rVV10's own gap, and so shows how much it hangs on the functional. Neither covers excitons, local fields or the lattice's motion.

|  | Finer mesh | Coarser mesh | Gap raised by its error bar | ± | With no shift |
| --- | --- | --- | --- | --- | --- |
| Mean electronic permittivity after the shift | 2.539 | 2.536 | 2.537 | 0.004 | 2.808 |
| Least principal permittivity | 2.453 | 2.452 | 2.451 | 0.002 | 2.700 |
| Greatest principal permittivity | 2.681 | 2.676 | 2.679 | 0.005 | 2.986 |
| Mean index at 589 nm | 1.6250 | 1.6239 | 1.6241 | 0.0015 | 1.7544 |
| Birefringence at 589 nm without local fields | 0.0768 | 0.0756 | 0.0766 | 0.0012 | 0.0950 |
| Abbe number | 25.1 | 25.1 | 25.2 | 0.2 | – |
| Energy at which absorption first reaches 1 per µm (eV) | 4.183 | 4.185 | 4.197 | 0.014 | 2.807 |
| Absorption 0.5 eV above the least direct gap (1/µm) | 9.98 | 10.53 | 10.02 | 0.55 | 6.76 |
| Absorption 1 eV above the least direct gap (1/µm) | 14.13 | 16.08 | 14.16 | 1.95 | 10.06 |
| Reflectance at 589 nm (%) | 5.67 | 5.66 | 5.66 | 0.02 | 7.50 |

The error bar of HSE06's gaps is the 0.0149 eV between its two meshes, and covers the mesh alone.

### Means over the orderings

The weights are scaled to add to one: 0.419, 0.325 and 0.256. The spread is the weighted standard deviation, and the error bar is the weighted mean of the orderings' own.

|  | F1-3 (Cm) | F1-1 (P1) | F1-6 (P1) | Weighted mean | Spread |
| --- | --- | --- | --- | --- | --- |
| Gap in r²SCAN+rVV10 (eV) | 2.60 | 2.57 | 2.62 | 2.60 | 0.02 |
| Least direct gap in r²SCAN+rVV10 (eV) | 2.63 | 2.58 | 2.63 | 2.61 | 0.02 |
| Gap in HSE06 (eV) | 4.01 | 3.97 | 4.02 | 4.00 ± 0.02 | 0.02 |
| Least direct gap after the shift (eV) | 4.03 | 3.97 | 4.03 | 4.01 ± 0.02 | 0.03 |
| Mean electronic permittivity after the shift | 2.54 | 2.54 | 2.54 | 2.54 ± 0.01 | 0.00 |
| Most that the missing bands could add to it, by the sum rule | 0.55 | 0.55 | 0.55 | 0.55 | 0.00 |
| Least principal permittivity | 2.46 | 2.46 | 2.45 | 2.46 ± 0.01 | 0.00 |
| Greatest principal permittivity | 2.68 | 2.68 | 2.68 | 2.68 ± 0.01 | 0.00 |
| Mean permittivity with no shift | 2.81 | 2.81 | 2.81 | 2.81 | 0.00 |
| Mean index at 589 nm | 1.625 | 1.625 | 1.625 | 1.625 ± 0.001 | 0.000 |
| Birefringence at 589 nm without local fields | 0.074 | 0.074 | 0.077 | 0.075 ± 0.002 | 0.001 |
| Abbe number | 25 | 25 | 25 | 25 ± 1 | 0 |
| Energy at which absorption first reaches 1 per µm (eV) | 4.17 | 4.12 | 4.18 | 4.16 ± 0.02 | 0.03 |
| Absorption 0.5 eV above the least direct gap (1/µm) | 10.6 | 9.3 | 10.0 | 10.0 ± 0.4 | 0.6 |
| Absorption 1 eV above the least direct gap (1/µm) | 13.8 | 8.8 | 14.1 | 12.3 ± 1.0 | 2.4 |
| Exciton's radius in the hydrogen model (Å) | 1.3 | 1.3 | 1.3 | 1.3 | 0.0 |
| Reflectance at 589 nm (%) | 5.7 | 5.7 | 5.7 | 5.7 ± 0.1 | 0.0 |

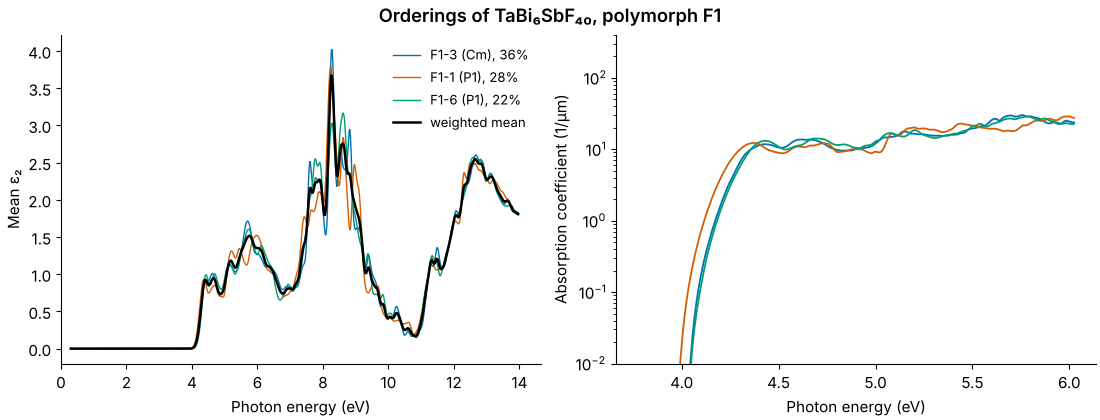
The mean ε₂ of each ordering, with the weight that it stands for at 300 K, and their weighted mean, smoothed by 0.05 eV (left), and each one's absorption near its edge (right). Any shift is each ordering's own.

### Limits

The shift rests on HSE06. Another hybrid can give another gap, which the error bars don't cover.

The exciton's radius is too small for the hydrogen model, so its binding is only a rough size.

Local fields differ between the axes, so they can change the birefringence by far more than its error bar here. A self-consistent response to a field includes them, and this spectrum doesn't.



Further known sources of error: the limited number of empty bands.

## Carrier masses, polarons and mobility

The bands are VASP's, in r²SCAN, with a Hubbard U where the polymorph has one.

### Carrier masses, polarons and mobility of TaBi6SbF40 (F1)

The values are means over the orderings F1-1 (28%) and F1-3 (36%), by the shares that they stand for at 300 K. The other 35% of the polymorph is left out, and may differ. Each is treated as a perfect crystal, so the scattering by disorder among them is left out.

### Ordering F1-1

#### The bands

The cell, in Å, is the one relaxed in r²SCAN+rVV10, with 48 atoms. Tensors below are in its Cartesian frame, directions in square brackets are the nearest short multiples of its vectors, within 8°, and k-points are fractions of its reciprocal vectors.

```
    8.5633    -0.0124    -0.0488
   -3.2836     7.9124    -0.0477
   -0.9191    -1.3719     9.7061
```

The density was found in r²SCAN without spin–orbit coupling, in VASP, with plane waves to 500 eV on a 4×4×3 mesh. rVV10, which serves the forces, is left out.

VASP printed these iterations, with the energy, its change and the residuals:

```
       N       E                     dE             d eps       ncg     rms          rms(c)
DAV:   1    -0.655963256423E+03   -0.65596E+03   -0.67851E+00 20763   0.263E+01    0.343E+01
DAV:   2    -0.655848551329E+03    0.11471E+00   -0.79760E-01 25626   0.975E+00    0.224E+01
DAV:   3    -0.655871275936E+03   -0.22725E-01   -0.27555E-01 24786   0.660E+00    0.147E+00
DAV:   4    -0.655858122504E+03    0.13153E-01   -0.10896E-01 25851   0.386E+00    0.777E-01
DAV:   5    -0.655857619863E+03    0.50264E-03   -0.11139E-02 24966   0.689E-01    0.211E-01
DAV:   6    -0.655857322333E+03    0.29753E-03   -0.10516E-03 16356   0.347E-01    0.969E-02
DAV:   7    -0.655857406798E+03   -0.84465E-04   -0.10903E-04  9024   0.170E-01    0.354E-02
DAV:   8    -0.655857418158E+03   -0.11359E-04   -0.57858E-05  8805   0.948E-02    0.816E-03
DAV:   9    -0.655857416801E+03    0.13568E-05   -0.37548E-05  7806   0.714E-02
   1 F= -.65585742E+03 E0= -.65585742E+03  d E =-.112361-153
```

Transport needs the bands' slopes within a few kT of each edge, which a uniform mesh smooths over where a valley is narrow. So the levels were found on a 6×6×4 mesh, and its spacing was then halved, up to three times, wherever a band bends sharply near an edge. That gave 84 distinct k-points, 76 of them on the uniform mesh. 60 valence and 4 conduction bands come within 1.2 eV of the edges, and BoltzTraP2 fitted each by a Fourier series that reaches 87 Å in real space. The density, the levels and the fit took 1666 s on 60 CPUs (AMD EPYC).

These are the levels in eV that VASP returned at those k-points, beginning with the nearest to either edge. V1 is the highest valence level and C1 the lowest conduction level.

| k | V3 | V2 | V1 | C1 | C2 | C3 |
| --- | --- | --- | --- | --- | --- | --- |
| (0, 0, 0) | −2.5773 | −2.5320 | −2.5154 | 0.0713 | 0.6416 | 1.2737 |
| (0.5, 0.5, 0.5) | −2.5790 | −2.5428 | −2.5047 | 0.4655 | 0.6586 | 1.1130 |
| (0.333, 0.333, −0.25) | −2.5771 | −2.5461 | −2.5072 | 0.4303 | 0.6573 | 1.1523 |
| (0.5, 0.333, −0.25) | −2.5715 | −2.5387 | −2.5083 | 0.4229 | 0.6700 | 1.1263 |
| (0.333, 0.5, −0.25) | −2.5711 | −2.5369 | −2.5087 | 0.4222 | 0.6547 | 1.1306 |
| (0.333, 0.5, 0.5) | −2.5795 | −2.5493 | −2.5090 | 0.4504 | 0.6416 | 1.1335 |
| (0.5, 0.333, 0.5) | −2.5763 | −2.5480 | −2.5108 | 0.4512 | 0.6559 | 1.1318 |
| (0.5, 0.5, 0.25) | −2.5640 | −2.5334 | −2.5121 | 0.4423 | 0.6658 | 1.1081 |
| (0.167, 0.333, −0.25) | −2.5792 | −2.5471 | −2.5128 | 0.3703 | 0.6261 | 1.1309 |
| (0.333, −0.333, 0.5) | −2.5753 | −2.5437 | −2.5130 | 0.3965 | 0.6232 | 1.1680 |
| (0.333, −0.333, 0) | −2.5533 | −2.5385 | −2.5134 | 0.3165 | 0.6706 | 1.1641 |
| (0.333, 0.167, −0.25) | −2.5767 | −2.5484 | −2.5135 | 0.3726 | 0.6530 | 1.1089 |
| (0.167, 0.167, −0.25) | −2.5867 | −2.5388 | −2.5138 | 0.2620 | 0.6187 | 1.1980 |
| (0.333, −0.333, 0.25) | −2.5655 | −2.5388 | −2.5138 | 0.3516 | 0.6529 | 1.1694 |
| (0.167, −0.167, 0) | −2.5680 | −2.5351 | −2.5148 | 0.1469 | 0.6531 | 1.2615 |
| (0.333, −0.167, 0) | −2.5645 | −2.5422 | −2.5148 | 0.2594 | 0.6720 | 1.1623 |
| (0.167, 0.5, 0.5) | −2.5867 | −2.5568 | −2.5149 | 0.4267 | 0.6121 | 1.1079 |
| (0.167, 0.5, −0.25) | −2.5712 | −2.5476 | −2.5151 | 0.3944 | 0.6283 | 1.1073 |
| (0.167, −0.333, 0.5) | −2.5742 | −2.5543 | −2.5151 | 0.3532 | 0.5868 | 1.1808 |
| (0, 0.083, −0.125) | −2.5804 | −2.5318 | −2.5155 | 0.1029 | 0.6296 | 1.2692 |
| (0.083, −0.083, 0) | −2.5746 | −2.5326 | −2.5155 | 0.0913 | 0.6449 | 1.2728 |
| (0.333, 0.333, 0.5) | −2.5792 | −2.5591 | −2.5156 | 0.4563 | 0.6469 | 1.1635 |
| (0.083, 0, 0) | −2.5780 | −2.5342 | −2.5159 | 0.0877 | 0.6440 | 1.2660 |
| (0, 0.167, −0.25) | −2.5837 | −2.5335 | −2.5161 | 0.1852 | 0.6021 | 1.2451 |
| (0.083, −0.083, 0.125) | −2.5794 | −2.5341 | −2.5163 | 0.1089 | 0.6332 | 1.2739 |
| (0.083, 0, −0.125) | −2.5809 | −2.5313 | −2.5166 | 0.1035 | 0.6311 | 1.2676 |
| (0, 0.083, 0) | −2.5761 | −2.5335 | −2.5167 | 0.0872 | 0.6419 | 1.2669 |
| (0.5, 0.167, −0.25) | −2.5713 | −2.5482 | −2.5168 | 0.3973 | 0.6708 | 1.0881 |
| (0.167, −0.333, 0.25) | −2.5692 | −2.5419 | −2.5174 | 0.2951 | 0.6251 | 1.1873 |
| (0.5, 0.333, 0) | −2.5553 | −2.5378 | −2.5174 | 0.4011 | 0.6762 | 1.1119 |
| (0.167, 0, 0) | −2.5773 | −2.5388 | −2.5176 | 0.1339 | 0.6504 | 1.2342 |
| (0.167, −0.167, 0.25) | −2.5762 | −2.5402 | −2.5177 | 0.2041 | 0.6153 | 1.2640 |
| (0, 0, 0.125) | −2.5827 | −2.5329 | −2.5179 | 0.0899 | 0.6289 | 1.2748 |
| (0.5, 0.167, 0.5) | −2.5797 | −2.5569 | −2.5182 | 0.4285 | 0.6514 | 1.1059 |
| (0, 0.5, 0.5) | −2.5912 | −2.5554 | −2.5185 | 0.4174 | 0.5993 | 1.0793 |
| (0.5, 0.5, 0) | −2.5452 | −2.5310 | −2.5188 | 0.4221 | 0.6705 | 1.1043 |
| (0, 0.333, −0.25) | −2.5722 | −2.5420 | −2.5193 | 0.3053 | 0.6122 | 1.1472 |
| (0.083, −0.083, −0.125) | −2.5791 | −2.5321 | −2.5195 | 0.1093 | 0.6319 | 1.2732 |
| (0, 0.333, 0.5) | −2.5824 | −2.5518 | −2.5197 | 0.3606 | 0.5812 | 1.1398 |
| (0.167, 0, −0.25) | −2.5838 | −2.5305 | −2.5198 | 0.1876 | 0.6089 | 1.2369 |
| (0, 0.167, 0) | −2.5722 | −2.5368 | −2.5200 | 0.1320 | 0.6420 | 1.2405 |
| (0.167, 0.333, 0.5) | −2.5868 | −2.5554 | −2.5203 | 0.4098 | 0.6092 | 1.1286 |
| (0.333, 0, −0.25) | −2.5744 | −2.5428 | −2.5204 | 0.3110 | 0.6444 | 1.1212 |
| (0.333, −0.167, 0.25) | −2.5670 | −2.5439 | −2.5209 | 0.3037 | 0.6488 | 1.1748 |
| (0.333, −0.167, 0.5) | −2.5726 | −2.5478 | −2.5209 | 0.3548 | 0.6097 | 1.1766 |
| (0.167, −0.333, 0) | −2.5594 | −2.5361 | −2.5211 | 0.2544 | 0.6513 | 1.1837 |
| (0.333, −0.333, −0.25) | −2.5655 | −2.5288 | −2.5214 | 0.3540 | 0.6488 | 1.1624 |
| (0.333, −0.167, −0.25) | −2.5702 | −2.5373 | −2.5216 | 0.3011 | 0.6426 | 1.1644 |
| (0.333, 0.167, 0.5) | −2.5820 | −2.5567 | −2.5221 | 0.4109 | 0.6341 | 1.1294 |
| (0.5, 0, 0.5) | −2.5845 | −2.5556 | −2.5224 | 0.4195 | 0.6495 | 1.0797 |
| (0.167, −0.333, −0.25) | −2.5660 | −2.5403 | −2.5225 | 0.3018 | 0.6241 | 1.1769 |
| (0.333, 0.5, 0) | −2.5580 | −2.5307 | −2.5228 | 0.3980 | 0.6623 | 1.1336 |
| (0.333, 0.333, 0) | −2.5630 | −2.5468 | −2.5233 | 0.4123 | 0.6623 | 1.1349 |
| (0, 0, 0.25) | −2.5909 | −2.5347 | −2.5238 | 0.1388 | 0.5940 | 1.2770 |
| (0.333, 0.5, 0.25) | −2.5640 | −2.5405 | −2.5239 | 0.4226 | 0.6530 | 1.1364 |
| (0.5, 0.167, 0) | −2.5720 | −2.5441 | −2.5244 | 0.3717 | 0.6825 | 1.0633 |
| (0.167, −0.167, 0.5) | −2.5656 | −2.5493 | −2.5245 | 0.2780 | 0.5581 | 1.2626 |
| (0.333, 0, 0) | −2.5734 | −2.5463 | −2.5247 | 0.2756 | 0.6707 | 1.1114 |
| (0.167, 0.167, 0) | −2.5770 | −2.5484 | −2.5249 | 0.2232 | 0.6482 | 1.1952 |
| (0, 0.167, 0.5) | −2.5726 | −2.5458 | −2.5253 | 0.2659 | 0.5453 | 1.2419 |
| (0.333, 0, 0.5) | −2.5806 | −2.5477 | −2.5256 | 0.3626 | 0.6151 | 1.1392 |
| (0.5, 0.333, 0.25) | −2.5640 | −2.5384 | −2.5257 | 0.4261 | 0.6654 | 1.1168 |
| (0.167, −0.167, −0.25) | −2.5748 | −2.5307 | −2.5271 | 0.2056 | 0.6116 | 1.2602 |
| (0, 0.5, 0.25) | −2.5718 | −2.5505 | −2.5273 | 0.3846 | 0.6122 | 1.0850 |
| (0.167, 0.167, 0.5) | −2.5788 | −2.5429 | −2.5281 | 0.3263 | 0.5804 | 1.1996 |
| (0.333, 0.167, 0) | −2.5724 | −2.5526 | −2.5287 | 0.3475 | 0.6690 | 1.0936 |
| (0.167, 0.333, 0) | −2.5686 | −2.5514 | −2.5296 | 0.3449 | 0.6383 | 1.1351 |
| (0.5, 0, 0.25) | −2.5719 | −2.5515 | −2.5296 | 0.3885 | 0.6688 | 1.0523 |
| (0, 0, 0.5) | −2.5705 | −2.5456 | −2.5298 | 0.2248 | 0.5275 | 1.2800 |
| (0.5, 0.167, 0.25) | −2.5710 | −2.5522 | −2.5301 | 0.3990 | 0.6669 | 1.0786 |
| (0, 0.333, 0) | −2.5622 | −2.5420 | −2.5302 | 0.2699 | 0.6348 | 1.1464 |
| (0.5, 0, 0) | −2.5768 | −2.5475 | −2.5308 | 0.3615 | 0.6842 | 1.0290 |
| (0.167, 0.5, 0) | −2.5631 | −2.5375 | −2.5312 | 0.3664 | 0.6365 | 1.1163 |
| (0.167, 0.5, 0.25) | −2.5721 | −2.5474 | −2.5313 | 0.3939 | 0.6253 | 1.1170 |
| (0.167, 0, 0.5) | −2.5717 | −2.5403 | −2.5314 | 0.2666 | 0.5547 | 1.2404 |
| (0.167, 0, 0.25) | −2.5761 | −2.5454 | −2.5317 | 0.1981 | 0.6120 | 1.2375 |
| (0, 0.333, 0.25) | −2.5662 | −2.5556 | −2.5329 | 0.3161 | 0.6134 | 1.1387 |
| (0, 0.167, 0.25) | −2.5751 | −2.5430 | −2.5335 | 0.1972 | 0.6015 | 1.2370 |
| (0.333, 0.333, 0.25) | −2.5666 | −2.5561 | −2.5363 | 0.4359 | 0.6543 | 1.1481 |
| (0.333, 0, 0.25) | −2.5665 | −2.5540 | −2.5372 | 0.3193 | 0.6493 | 1.1282 |
| (0, 0.5, 0) | −2.5601 | −2.5422 | −2.5373 | 0.3567 | 0.6203 | 1.0910 |
| (0.167, 0.333, 0.25) | −2.5729 | −2.5557 | −2.5433 | 0.3794 | 0.6266 | 1.1332 |
| (0.333, 0.167, 0.25) | −2.5668 | −2.5631 | −2.5444 | 0.3810 | 0.6546 | 1.1117 |
| (0.167, 0.167, 0.25) | −2.5619 | −2.5547 | −2.5467 | 0.2770 | 0.6210 | 1.1972 |

BoltzTraP2 returned −2.5042 eV for the valence band's top and 0.0713 eV for the conduction band's bottom. Their difference is a gap of 2.575 eV, against 2.571 eV in the run that relaxed the cell, which had rVV10 and other settings. A semilocal gap is too narrow, and a hybrid functional widens it by mixing in exact exchange. In separate runs in our DFT code, the dielectric-dependent hybrid of r²SCAN made this state's gap 3.939 eV wider than r²SCAN did, so for transport the two sides were moved that much further apart. That matters only for carriers that heat excites across it, and leaves the masses as they are.

A series can swing between its points, so 40 further k-points beside the edges were calculated and kept out of the fit:

| k | V1 calculated | V1 fitted | C1 calculated | C1 fitted |
| --- | --- | --- | --- | --- |
| (−0.012, −0.007, 0.007) | −2.5154 | −2.5154 | 0.0719 | 0.0719 |
| (−0.009, 0.019, −0.039) | −2.5155 | −2.5155 | 0.0738 | 0.0738 |
| (0.032, −0.047, −0.024) | −2.5159 | −2.5159 | 0.0771 | 0.0770 |
| (0.059, 0.038, −0.102) | −2.5156 | −2.5156 | 0.0967 | 0.0967 |
| (−0.012, −0.007, 0.257) | −2.5234 | −2.5233 | 0.1419 | 0.1420 |
| (−0.009, 0.019, 0.211) | −2.5228 | −2.5228 | 0.1223 | 0.1221 |
| (0.032, −0.047, 0.226) | −2.5205 | −2.5205 | 0.1313 | 0.1313 |
| (0.059, 0.038, 0.148) | −2.5232 | −2.5234 | 0.1144 | 0.1143 |
| (−0.012, 0.159, 0.007) | −2.5196 | −2.5196 | 0.1247 | 0.1248 |
| (−0.009, 0.185, −0.039) | −2.5188 | −2.5188 | 0.1434 | 0.1433 |
| (0.032, 0.12, −0.024) | −2.5176 | −2.5177 | 0.1119 | 0.1120 |
| (0.059, 0.205, −0.102) | −2.5178 | −2.5180 | 0.1893 | 0.1892 |
| (0.155, −0.007, 0.007) | −2.5173 | −2.5173 | 0.1244 | 0.1244 |
| (0.158, 0.019, −0.039) | −2.5168 | −2.5168 | 0.1338 | 0.1338 |
| (0.199, −0.047, −0.024) | −2.5163 | −2.5161 | 0.1480 | 0.1482 |
| (0.226, 0.038, −0.102) | −2.5172 | −2.5171 | 0.2001 | 0.2003 |
| (0.155, −0.174, 0.007) | −2.5150 | −2.5150 | 0.1452 | 0.1452 |
| (0.158, −0.148, −0.039) | −2.5158 | −2.5159 | 0.1376 | 0.1377 |
| (0.199, −0.214, −0.024) | −2.5150 | −2.5152 | 0.1838 | 0.1835 |
| (0.226, −0.129, −0.102) | −2.5158 | −2.5166 | 0.1789 | 0.1789 |
| (0.322, 0.326, −0.243) | −2.5076 | −2.5078 | 0.4251 | 0.4251 |
| (0.325, 0.352, −0.289) | −2.5065 | −2.5063 | 0.4373 | 0.4374 |
| (0.365, 0.286, −0.274) | −2.5080 | −2.5078 | 0.4291 | 0.4292 |
| (0.392, 0.371, −0.352) | −2.5051 | −2.5050 | 0.4548 | 0.4547 |
| (0.322, 0.493, −0.493) | −2.5093 | −2.5092 | 0.4501 | 0.4502 |
| (0.325, −0.481, 0.461) | −2.5105 | −2.5109 | 0.4433 | 0.4433 |
| (0.365, 0.453, 0.476) | −2.5103 | −2.5105 | 0.4621 | 0.4619 |
| (0.392, −0.462, 0.398) | −2.5093 | −2.5100 | 0.4450 | 0.4452 |
| (0.322, 0.493, −0.243) | −2.5087 | −2.5088 | 0.4208 | 0.4209 |
| (0.325, −0.481, −0.289) | −2.5083 | −2.5084 | 0.4213 | 0.4216 |
| (0.365, 0.453, −0.274) | −2.5059 | −2.5057 | 0.4408 | 0.4404 |
| (0.392, −0.462, −0.352) | −2.5072 | −2.5080 | 0.4398 | 0.4398 |
| (0.488, 0.326, −0.243) | −2.5082 | −2.5083 | 0.4240 | 0.4239 |
| (0.491, 0.352, −0.289) | −2.5067 | −2.5069 | 0.4344 | 0.4344 |
| (−0.468, 0.286, −0.274) | −2.5102 | −2.5103 | 0.4070 | 0.4075 |
| (−0.441, 0.371, −0.352) | −2.5079 | −2.5080 | 0.4287 | 0.4293 |
| (0.488, 0.493, −0.493) | −2.5047 | −2.5047 | 0.4655 | 0.4655 |
| (0.491, −0.481, 0.461) | −2.5048 | −2.5049 | 0.4641 | 0.4641 |
| (−0.468, 0.453, 0.476) | −2.5056 | −2.5058 | 0.4609 | 0.4608 |
| (−0.441, −0.462, 0.398) | −2.5045 | −2.5044 | 0.4609 | 0.4605 |

Over all the bands, weighted by how near each level is to its edge, the root mean square miss is 1.3 meV. The series overshoots the calculated edges by 1 meV at most.

#### Valleys and band edges

A valley is a minimum of a band's distance from the gap. Minima with a barrier of under 15 meV between them count as one valley, which is placed at a point of symmetry if it holds one, and its depth is that of its lowest point. These lie within 0.3 eV of their edge. Copies are those that symmetry makes, less any that are joined in that way, and more copies or bands hold more carriers at the same energy.

| Carriers | k | Depth (eV) | Copies | Bands |
| --- | --- | --- | --- | --- |
| holes | (0.5, 0.5, 0.5) | 0.000 | 1 | 1 |
| holes | (0.5, 0.5, 0) | 0.024 | 1 | 1 |
| holes | (0.5, 0.5, 0) | 0.041 | 1 | 1 |
| holes | (0.5, 0.5, 0) | 0.073 | 1 | 1 |
| holes | (0.5, 0.5, 0.5) | 0.093 | 1 | 1 |
| holes | (0, 0, 0.5) | 0.107 | 1 | 1 |
| holes | (0.5, 0.5, 0.5) | 0.127 | 1 | 1 |
| holes | (0.5, 0.5, 0.5) | 0.145 | 1 | 1 |
| holes | (0.5, 0.5, 0) | 0.159 | 1 | 1 |
| holes | (0.5, 0.5, 0.5) | 0.172 | 1 | 1 |
| electrons | (0, 0, 0) | 0.000 | 1 | 1 |

The highest valence band is 0.04 eV wide among the calculated points, and the lowest conduction band 0.39 eV.

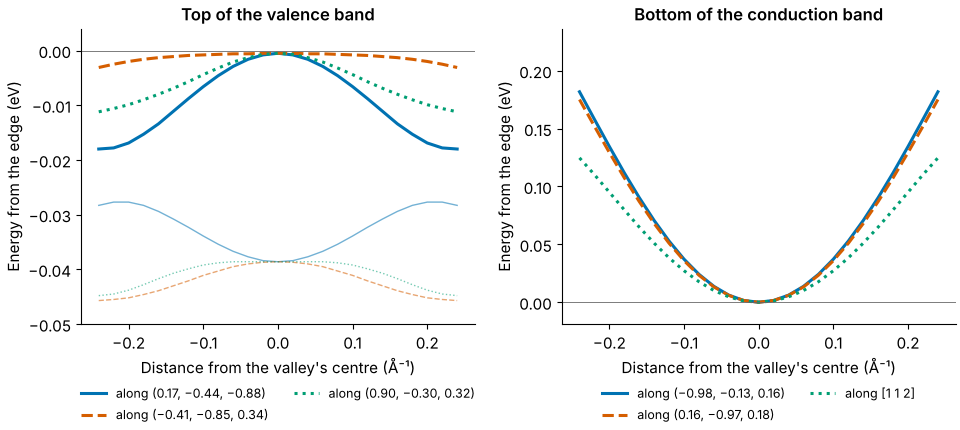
The interpolated bands of ordering F1-1 of TaBi6SbF40 (F1) near each edge, in r²SCAN, along the three principal axes of that side's conductivity. Thick lines are the band at the edge, and thin ones any of the next three that come into view. The two panels have their own scales.

The band at the holes' edge, in eV from that edge, through k = (0.5, 0.5, 0.5):

| Distance (Å⁻¹) | Along (0.17, −0.44, −0.88) | Along (−0.41, −0.85, 0.34) | Along (0.90, −0.30, 0.32) |
| --- | --- | --- | --- |
| −0.24 | −0.0180 | −0.0031 | −0.0112 |
| −0.22 | −0.0178 | −0.0025 | −0.0106 |
| −0.20 | −0.0169 | −0.0020 | −0.0099 |
| −0.18 | −0.0153 | −0.0016 | −0.0090 |
| −0.16 | −0.0134 | −0.0013 | −0.0080 |
| −0.14 | −0.0111 | −0.0011 | −0.0069 |
| −0.12 | −0.0088 | −0.0009 | −0.0057 |
| −0.10 | −0.0066 | −0.0008 | −0.0044 |
| −0.08 | −0.0046 | −0.0007 | −0.0032 |
| −0.06 | −0.0029 | −0.0006 | −0.0021 |
| −0.04 | −0.0016 | −0.0006 | −0.0013 |
| −0.02 | −0.0008 | −0.0005 | −0.0007 |
| 0.00 | −0.0005 | −0.0005 | −0.0005 |
| 0.02 | −0.0008 | −0.0005 | −0.0007 |
| 0.04 | −0.0016 | −0.0006 | −0.0013 |
| 0.06 | −0.0029 | −0.0006 | −0.0021 |
| 0.08 | −0.0046 | −0.0007 | −0.0032 |
| 0.10 | −0.0066 | −0.0008 | −0.0044 |
| 0.12 | −0.0088 | −0.0009 | −0.0057 |
| 0.14 | −0.0111 | −0.0011 | −0.0069 |
| 0.16 | −0.0134 | −0.0013 | −0.0080 |
| 0.18 | −0.0153 | −0.0016 | −0.0090 |
| 0.20 | −0.0169 | −0.0020 | −0.0099 |
| 0.22 | −0.0178 | −0.0025 | −0.0106 |
| 0.24 | −0.0180 | −0.0031 | −0.0112 |

Its rise is its mean move away from the gap at ±0.04 Å⁻¹, and a parabola has m/mₑ = 3.81 eV Å² × k² over that rise. These masses are the fitted series' at this one point, and the next section's average over all the warm carriers. A rise that is smaller than the fit's miss of 1.3 meV gives only a rough one.

| Along | Rise (meV) | Mass (mₑ) |
| --- | --- | --- |
| (0.17, −0.44, −0.88) | 1.10 | 5.5 |
| (−0.41, −0.85, 0.34) | 0.10 | flat |
| (0.90, −0.30, 0.32) | 0.80 | 7.6 |

The band at the electrons' edge, in eV from that edge, through k = (0, 0, 0):

| Distance (Å⁻¹) | Along (−0.98, −0.13, 0.16) | Along (0.16, −0.97, 0.18) | Along [1 1 2] |
| --- | --- | --- | --- |
| −0.24 | 0.1818 | 0.1751 | 0.1247 |
| −0.22 | 0.1580 | 0.1520 | 0.1102 |
| −0.20 | 0.1345 | 0.1293 | 0.0950 |
| −0.18 | 0.1118 | 0.1075 | 0.0798 |
| −0.16 | 0.0904 | 0.0870 | 0.0649 |
| −0.14 | 0.0706 | 0.0680 | 0.0510 |
| −0.12 | 0.0528 | 0.0509 | 0.0383 |
| −0.10 | 0.0372 | 0.0359 | 0.0272 |
| −0.08 | 0.0241 | 0.0233 | 0.0177 |
| −0.06 | 0.0137 | 0.0132 | 0.0101 |
| −0.04 | 0.0061 | 0.0059 | 0.0046 |
| −0.02 | 0.0015 | 0.0015 | 0.0011 |
| 0.00 | 0.0000 | 0.0000 | 0.0000 |
| 0.02 | 0.0015 | 0.0015 | 0.0011 |
| 0.04 | 0.0061 | 0.0059 | 0.0046 |
| 0.06 | 0.0137 | 0.0132 | 0.0101 |
| 0.08 | 0.0241 | 0.0233 | 0.0177 |
| 0.10 | 0.0372 | 0.0359 | 0.0272 |
| 0.12 | 0.0528 | 0.0509 | 0.0383 |
| 0.14 | 0.0706 | 0.0680 | 0.0510 |
| 0.16 | 0.0904 | 0.0870 | 0.0649 |
| 0.18 | 0.1118 | 0.1075 | 0.0798 |
| 0.20 | 0.1345 | 0.1293 | 0.0950 |
| 0.22 | 0.1580 | 0.1520 | 0.1102 |
| 0.24 | 0.1818 | 0.1751 | 0.1247 |

Its rises and masses are found in the same way.

| Along | Rise (meV) | Mass (mₑ) |
| --- | --- | --- |
| (−0.98, −0.13, 0.16) | 6.10 | 1.0 |
| (0.16, −0.97, 0.18) | 5.90 | 1.0 |
| [1 1 2] | 4.60 | 1.3 |

#### Effective masses

The mass that counts for conduction averages over every valley and band that the carriers occupy. With one time τ between collisions, σ = ne²τ/m, so the calculated σ/τ and n give the tensor 1/m without any knowledge of τ.

For holes at 300 K, BoltzTraP2 returned these densities and conductivities, with σ/τ in 10¹⁶ S/(m s):

| Fermi level into the band (eV) | Holes per cm³ | xx | xy | xz | yy | yz | zz |
| --- | --- | --- | --- | --- | --- | --- | --- |
| −0.320 | 1.13×10¹⁶ | 0.0004 | 0.0000 | −0.0001 | 0.0004 | 0.0001 | 0.0006 |
| −0.300 | 2.44×10¹⁶ | 0.0008 | 0.0000 | −0.0001 | 0.0010 | 0.0003 | 0.0014 |
| −0.280 | 5.30×10¹⁶ | 0.0018 | −0.0001 | −0.0003 | 0.0021 | 0.0006 | 0.0030 |
| −0.260 | 1.15×10¹⁷ | 0.0039 | −0.0002 | −0.0005 | 0.0045 | 0.0013 | 0.0065 |
| −0.240 | 2.49×10¹⁷ | 0.0084 | −0.0004 | −0.0012 | 0.0098 | 0.0028 | 0.0141 |
| −0.220 | 5.40×10¹⁷ | 0.0182 | −0.0010 | −0.0026 | 0.0213 | 0.0062 | 0.0305 |
| −0.200 | 1.17×10¹⁸ | 0.0393 | −0.0021 | −0.0055 | 0.0461 | 0.0133 | 0.0662 |
| −0.180 | 2.53×10¹⁸ | 0.0853 | −0.0045 | −0.0120 | 0.0998 | 0.0289 | 0.1433 |
| −0.160 | 5.49×10¹⁸ | 0.1847 | −0.0097 | −0.0260 | 0.2162 | 0.0626 | 0.3104 |
| −0.140 | 1.19×10¹⁹ | 0.3996 | −0.0209 | −0.0561 | 0.4677 | 0.1354 | 0.6717 |
| −0.120 | 2.57×10¹⁹ | 0.8631 | −0.0450 | −0.1210 | 1.0098 | 0.2918 | 1.4500 |
| −0.100 | 5.55×10¹⁹ | 1.8563 | −0.0955 | −0.2592 | 2.1705 | 0.6251 | 3.1154 |

Between those rows, the 1.0×10¹⁷ holes per cm³ of a net doping of 10¹⁷ have this σ/τ, in the same unit:

```
    0.003365    -0.000177    -0.000474
   -0.000177     0.003939     0.001142
   -0.000474     0.001142     0.005658
```

Dividing by ne²/mₑ = 0.2818, also in that unit, gives 1/m in 1/mₑ:

```
    0.01194    -0.00063    -0.00168
   -0.00063     0.01398     0.00405
   -0.00168     0.00405     0.02008
```

Its principal masses are over 30 along (−0.17, 0.44, 0.88), over 30 along (0.41, 0.85, −0.34) and over 30 along (0.90, −0.30, 0.32). The conductivity mass of grains side by side is their harmonic mean, 65.2 mₑ, which says only that the band is flat and its carriers are localised. The Fermi level lies 0.264 eV from the edge, inside the gap, where one parabolic band of free electrons would hold 9.37×10¹⁴ per cm³. The density-of-states mass is therefore (1.00×10¹⁷/9.37×10¹⁴)^(2/3) = 22.5 mₑ.

With four different tenths of the k-points left out of the fit, though never the two at the edges, the conductivity mass is 65.60, 65.43, 66.32 and 66.05. Its largest change, 1.1 mₑ, is taken as the error from the sampling.

For electrons at 300 K, BoltzTraP2 returned these densities and conductivities, with σ/τ in 10¹⁶ S/(m s):

| Fermi level into the band (eV) | Electrons per cm³ | xx | xy | xz | yy | yz | zz |
| --- | --- | --- | --- | --- | --- | --- | --- |
| −0.200 | 1.45×10¹⁶ | 0.0355 | −0.0001 | −0.0016 | 0.0340 | −0.0020 | 0.0249 |
| −0.180 | 3.14×10¹⁶ | 0.0770 | −0.0002 | −0.0034 | 0.0737 | −0.0043 | 0.0539 |
| −0.160 | 6.80×10¹⁶ | 0.1668 | −0.0004 | −0.0073 | 0.1597 | −0.0093 | 0.1168 |
| −0.140 | 1.47×10¹⁷ | 0.3613 | −0.0010 | −0.0158 | 0.3458 | −0.0201 | 0.2529 |
| −0.120 | 3.19×10¹⁷ | 0.7818 | −0.0021 | −0.0342 | 0.7482 | −0.0434 | 0.5471 |
| −0.100 | 6.88×10¹⁷ | 1.6880 | −0.0045 | −0.0738 | 1.6154 | −0.0937 | 1.1810 |
| −0.080 | 1.48×10¹⁸ | 3.6282 | −0.0096 | −0.1587 | 3.4718 | −0.2014 | 2.5371 |
| −0.060 | 3.16×10¹⁸ | 7.7253 | −0.0207 | −0.3381 | 7.3918 | −0.4288 | 5.3964 |
| −0.040 | 6.61×10¹⁸ | 16.1435 | −0.0442 | −0.7072 | 15.4436 | −0.8960 | 11.2521 |
| −0.020 | 1.34×10¹⁹ | 32.5858 | −0.0930 | −1.4296 | 31.1623 | −1.8088 | 22.6140 |
| 0.000 | 2.58×10¹⁹ | 62.1819 | −0.1918 | −2.7334 | 59.4292 | −3.4517 | 42.8059 |
| +0.020 | 4.64×10¹⁹ | 109.9660 | −0.3881 | −4.8398 | 104.9980 | −6.1011 | 74.6576 |
| +0.040 | 7.70×10¹⁹ | 178.6960 | −0.7730 | −7.8499 | 170.4010 | −9.8915 | 118.6770 |

Between those rows, the 1.0×10¹⁷ electrons per cm³ of a net doping of 10¹⁷ have this σ/τ, in the same unit:

```
    0.2454    -0.0006    -0.0107
   -0.0006     0.2349    -0.0136
   -0.0107    -0.0136     0.1718
```

Dividing by ne²/mₑ = 0.2818, also in that unit, gives 1/m in 1/mₑ:

```
    0.871    -0.002    -0.038
   -0.002     0.833    -0.048
   -0.038    -0.048     0.610
```

Its principal masses are 1.1 along (0.98, 0.13, −0.16), 1.2 along (−0.16, 0.97, −0.18) and 1.7 along [1 1 2]. The conductivity mass of grains side by side is their harmonic mean, 1.30 mₑ. The Fermi level lies 0.150 eV from the edge, inside the gap, where one parabolic band of free electrons would hold 7.57×10¹⁶ per cm³. The density-of-states mass is therefore (1.00×10¹⁷/7.57×10¹⁶)^(2/3) = 1.20 mₑ.

With four different tenths of the k-points left out of the fit, though never the two at the edges, the conductivity mass is 1.295, 1.296, 1.295 and 1.294. Its largest change, 0.0029 mₑ, is taken as the error from the sampling. BoltzTraP2's four fits and sums, for both carriers, took 39 s on 4 CPUs (AMD EPYC).

Hotter carriers reach further from the edge, where a band is no longer a parabola and other valleys begin:

| Carriers | T (K) | Lightest | Middle | Heaviest | Conductivity mass | Density-of-states mass |
| --- | --- | --- | --- | --- | --- | --- |
| holes | 300 | over 30 | over 30 | over 30 | over 30 | 22.5 |
| holes | 600 | over 30 | over 30 | over 30 | over 30 | 19.9 |
| holes | 900 | over 30 | over 30 | over 30 | over 30 | 18.5 |
| electrons | 300 | 1.14 | 1.19 | 1.68 | 1.30 | 1.20 |
| electrons | 600 | 1.41 | 1.49 | 2.51 | 1.69 | 1.34 |
| electrons | 900 | 1.86 | 2.02 | 3.86 | 2.32 | 1.47 |

#### Polarons

A carrier in a polar crystal polarises the ions round it, and drags that cloud along. The coupling comes from the gap between the electronic permittivity ε∞ and the static one ε₀, which were calculated with the infrared response:

```
    2.600    -0.004     0.001
   -0.004     2.592     0.002
    0.001     0.002     2.554
```

```
    7.797    -0.688    -0.472
   -0.688     7.218    -0.749
   -0.472    -0.749     4.836
```

For long waves along x, y and z the longitudinal modes are the zeros of ε(ω), and each contributes a part of 1/ε∞ − 1/ε₀, here divided by three for the mean over the directions. The strongest are:

| Wave along | Energy (meV) | Frequency (THz) | Part of 1/ε∞ − 1/ε₀ |
| --- | --- | --- | --- |
| y | 27.7 | 6.70 | 0.0148 |
| y | 62.3 | 15.07 | 0.0119 |
| x | 28.9 | 6.99 | 0.0088 |
| x | 61.7 | 14.91 | 0.0087 |
| z | 27.8 | 6.72 | 0.0084 |
| z | 78.1 | 18.87 | 0.0057 |
| x | 27.0 | 6.54 | 0.0057 |
| y | 27.2 | 6.57 | 0.0051 |
| y | 28.6 | 6.92 | 0.0048 |
| z | 27.4 | 6.63 | 0.0045 |
| x | 64.7 | 15.65 | 0.0042 |
| x | 76.2 | 18.43 | 0.0038 |
| x | 29.1 | 7.04 | 0.0034 |
| y | 35.1 | 8.50 | 0.0034 |
| y | 76.9 | 18.58 | 0.0033 |
| z | 28.4 | 6.87 | 0.0030 |
| z | 89.0 | 21.52 | 0.0029 |
| x | 27.7 | 6.70 | 0.0027 |
| z | 22.6 | 5.46 | 0.0027 |
| x | 84.5 | 20.43 | 0.0026 |
| x | 33.8 | 8.17 | 0.0025 |
| z | 59.6 | 14.41 | 0.0025 |
| y | 28.0 | 6.78 | 0.0024 |
| x | 11.5 | 2.79 | 0.0023 |
| x | 30.2 | 7.30 | 0.0023 |
| y | 88.9 | 21.51 | 0.0023 |
| z | 28.0 | 6.78 | 0.0019 |
| y | 25.3 | 6.11 | 0.0019 |
| x | 25.2 | 6.10 | 0.0018 |
| z | 31.7 | 7.66 | 0.0018 |

All of them add up to 0.2295. They are replaced by the one phonon that a slow carrier would absorb as often, which is 33.4 meV at 300 K.

The holes have a mass over 30, so they are localised already, and the models of a polaron and a hydrogen-like dopant don't apply to them.

For electrons, with their conductivity mass at 300 K, Fröhlich's coupling is α = (1/ε∞ − 1/ε₀) √(m Ry/ħω) = 0.2295 × √(1.30 × 13.606/0.0334) = 5.27. Feynman's model ties the carrier by a spring to a second particle that stands for the cloud, and chooses its two frequencies v and w, in units of ω, to make the energy least. At 0 K they are 4.17 and 2.07, which binds the polaron by 193 meV. At 300 K the free energy is least for 8.48 and 3.82. The length √(ħ/mω) is 13.3 Å, so the radius is 13.3 × √(3v/(2(v² − w²))) = 6.3 Å. That is only a few atoms, so the continuum is marginal. The mass rises by a factor of about (v/w)² = 4.92, and Hellwarth and Biaggio's formula gives a mobility of 1.5 cm²/(V s).

| Carriers | T (K) | Phonon (meV) | α | v | w | Radius (Å) | Mobility (cm²/(V s)) |
| --- | --- | --- | --- | --- | --- | --- | --- |
| electrons | 300 | 33.4 | 5.27 | 8.48 | 3.82 | 6.3 | 1.5 |
| electrons | 600 | 34.4 | 5.19 | 13.51 | 7.88 | 5.4 | 1.2 |
| electrons | 900 | 34.5 | 5.19 | 18.74 | 12.26 | 4.9 | none |

The model takes one round, parabolic band, with its mass at 300 K in every row, and one phonon, and leaves out the short-range pull of the lattice, which can trap a carrier even where the radius is large.

#### Deformation potentials

A sound wave scatters a carrier by moving its level. So the cell was stretched and sheared by 1% in each of the six ways, which takes 6 distinct runs, and every level was followed on a 3×3×3 mesh, without spin–orbit coupling. The atoms shift with each strain, as they would in a sound wave, by the linear response of the potential PET-MAD, at most 0.038 Å here. Without rVV10 the cell isn't quite at rest, so a strain can lower the energy. A periodic cell has no vacuum to measure from, so levels are measured from the mean electrostatic potential at the atoms' cores. The table has the highest valence and lowest conduction levels on that mesh. The first strained cell took 951 s on 16 CPUs (AMD EPYC).

For the unstrained cell VASP printed:

```
       N       E                     dE             d eps       ncg     rms          rms(c)
DAV:   1    -0.655964643673E+03   -0.65596E+03   -0.67297E+00 11248   0.265E+01    0.326E+01
DAV:   2    -0.655845661783E+03    0.11898E+00   -0.85195E-01 13768   0.102E+01    0.230E+01
DAV:   3    -0.655881282967E+03   -0.35621E-01   -0.34068E-01 13560   0.760E+00    0.461E+00
DAV:   4    -0.655855869812E+03    0.25413E-01   -0.15268E-01 13912   0.500E+00    0.114E+00
DAV:   5    -0.655855977180E+03   -0.10737E-03   -0.17633E-02 13464   0.755E-01    0.250E-01
DAV:   6    -0.655855543049E+03    0.43413E-03   -0.15745E-03 10880   0.445E-01    0.181E-01
DAV:   7    -0.655855724917E+03   -0.18187E-03   -0.10389E-04  5032   0.209E-01    0.878E-02
DAV:   8    -0.655855715345E+03    0.95721E-05   -0.58318E-05  4848   0.926E-02
   1 F= -.65585572E+03 E0= -.65585572E+03  d E =-.111725E-23
```

Its potentials at the cores, in eV, are F −122.3695, F −122.1420, F −121.2114, F −121.3005, F −121.5735, F −121.4100, F −121.1929, F −121.1146, F −121.2446, F −121.2462, F −121.8670, F −121.9413, F −121.2484, F −121.4557, F −121.2624, F −121.4654, F −121.2127, F −122.3738, F −121.2022, F −122.2296, F −121.2029, F −121.3558, F −122.2768, F −122.1561, F −121.4773, F −121.5099, F −121.5745, F −121.4330, F −121.4123, F −121.4256, F −121.2125, F −121.2142, F −121.2349, F −121.2331, F −121.5487, F −121.4197, F −122.1421, F −121.3039, F −122.1567, F −121.0614, Sb −92.7506, Ta −101.3216, Bi −66.7287, Bi −66.8876, Bi −66.8211, Bi −66.7591, Bi −66.7318 and Bi −66.7374. A shift in the table is the change in a level less the change in their mean.

| Strain | Energy change (meV) | Core potential (eV) | Valence top (eV) | Conduction bottom (eV) | Top's shift (meV) | Bottom's shift (meV) |
| --- | --- | --- | --- | --- | --- | --- |
| none | 0.0 | −113.6698 | −2.5069 | 0.0716 | 0.0 | 0.0 |
| +xx | −45.4 | −113.7507 | −2.5920 | −0.0135 | −4.3 | −4.3 |
| +yy | −46.0 | −113.7508 | −2.5970 | −0.0129 | −9.2 | −3.6 |
| +zz | −40.7 | −113.7525 | −2.5990 | −0.0060 | −9.5 | +5.0 |
| +yz | 5.0 | −113.6697 | −2.5084 | 0.0732 | −1.7 | +1.4 |
| +xz | 7.4 | −113.6698 | −2.5063 | 0.0726 | +0.6 | +1.0 |
| +xy | 2.4 | −113.6707 | −2.5118 | 0.0738 | −4.1 | +3.0 |

A deformation potential is the size of a level's shift over the strain. AMSET takes each level's own. To sum them up, each level counts by exp(−ΔE/30 meV), where ΔE is its distance from the edge. These levels have 37% of the weight at the holes' edge, with their potentials in eV:

| Level | k | ΔE (meV) | Weight | xx | yy | zz | yz | xz | xy |
| --- | --- | --- | --- | --- | --- | --- | --- | --- | --- |
| V1 | (0.333, 0.333, −0.333) | 0 | 0.032 | 0.43 | 0.92 | 0.95 | 0.17 | 0.06 | 0.41 |
| V1 | (−0.333, −0.333, 0.333) | 0 | 0.032 | 0.43 | 0.92 | 0.95 | 0.17 | 0.06 | 0.41 |
| V1 | (0.333, −0.333, 0.333) | 6 | 0.026 | 0.10 | 1.24 | 0.67 | 0.21 | 0.23 | 0.34 |
| V1 | (−0.333, 0.333, −0.333) | 6 | 0.026 | 0.10 | 1.24 | 0.67 | 0.21 | 0.23 | 0.34 |
| V1 | (0.333, −0.333, 0) | 6 | 0.026 | 0.33 | 0.83 | 0.68 | 0.29 | 0.03 | 0.22 |
| V1 | (−0.333, 0.333, 0) | 6 | 0.026 | 0.33 | 0.83 | 0.68 | 0.29 | 0.03 | 0.22 |
| V1 | (0, 0, 0) | 8 | 0.024 | 0.05 | 1.21 | 0.70 | 0.29 | 0.26 | 0.06 |
| V1 | (0.333, −0.333, −0.333) | 10 | 0.022 | 0.32 | 0.73 | 0.68 | 0.02 | 0.02 | 0.64 |
| V1 | (−0.333, 0.333, 0.333) | 10 | 0.022 | 0.32 | 0.73 | 0.68 | 0.02 | 0.02 | 0.64 |
| V1 | (0, 0.333, −0.333) | 11 | 0.022 | 0.02 | 1.26 | 0.80 | 0.39 | 0.36 | 0.03 |
| V1 | (0, −0.333, 0.333) | 11 | 0.022 | 0.02 | 1.26 | 0.80 | 0.39 | 0.36 | 0.03 |
| V1 | (0.333, 0, −0.333) | 14 | 0.020 | 0.80 | 0.35 | 0.78 | 0.03 | 0.26 | 0.40 |
| V1 | (−0.333, 0, 0.333) | 14 | 0.020 | 0.80 | 0.35 | 0.78 | 0.03 | 0.26 | 0.40 |
| V1 | (0.333, 0.333, 0) | 16 | 0.019 | 0.21 | 0.75 | 0.75 | 0.23 | 0.02 | 0.29 |
| V1 | (−0.333, −0.333, 0) | 16 | 0.019 | 0.21 | 0.75 | 0.75 | 0.23 | 0.02 | 0.29 |
| V1 | (0.333, 0, 0) | 17 | 0.018 | 0.12 | 0.81 | 0.93 | 0.46 | 0.32 | 0.15 |

The mean over all the levels is:

```
    0.51     0.31     0.16
    0.31     0.79     0.20
    0.16     0.20     0.71
```

These levels have 99% of the weight at the electrons' edge, with their potentials in eV:

| Level | k | ΔE (meV) | Weight | xx | yy | zz | yz | xz | xy |
| --- | --- | --- | --- | --- | --- | --- | --- | --- | --- |
| C1 | (0, 0, 0) | 0 | 0.940 | 0.43 | 0.36 | 0.50 | 0.14 | 0.10 | 0.30 |
| C1 | (0, 0, 0.333) | 107 | 0.027 | 0.63 | 0.57 | 0.11 | 0.19 | 0.14 | 0.26 |
| C1 | (0, 0, −0.333) | 107 | 0.027 | 0.63 | 0.57 | 0.11 | 0.19 | 0.14 | 0.26 |

The mean over all the levels is:

```
    0.44     0.30     0.10
    0.30     0.37     0.14
    0.10     0.14     0.48
```

#### The undoped crystal, and its dopants

A band holds carriers as N = 2(m kT/2πħ²)^(3/2) levels at its edge would, with m the density-of-states mass above. Heat then excites nᵢ = √(N_c N_v) exp(−E_g/2kT) of each kind. The gap is 2.575 + 3.939 = 6.514 eV, with the correction from the dielectric-dependent hybrid of r²SCAN, and is kept at its value for atoms at rest. Hybrids differ in how much exact exchange they mix in, and so in the gap. In the calculation of this polymorph's optics, HSE06 widens it by 3.997 − 2.597 = 1.400 eV. That would multiply nᵢ at 300 K by exp((3.939 − 1.400) eV/2kT), which is about 2.1×10²¹, and shows how uncertain nᵢ is.

| T (K) | N_c (per cm³) | N_v (per cm³) | E_g/2kT | nᵢ (per cm³) | Fermi level above the valence top (eV) |
| --- | --- | --- | --- | --- | --- |
| 300 | 3.32×10¹⁹ | 2.68×10²¹ | 126.00 | 5.69×10⁻³⁵ | 3.314 |
| 600 | 1.11×10²⁰ | 6.31×10²¹ | 63.00 | 3.65×10⁻⁷ | 3.362 |
| 900 | 2.34×10²⁰ | 1.04×10²² | 42.00 | 897 | 3.404 |

A singly charged donor that kept the band's shape would hold one of its electrons as a hydrogen atom does. With the mean static permittivity of 6.617, it is bound by 13.606 eV × 1.30/6.617² = 403 meV, at a radius of 0.529 Å × 6.617/1.30 = 2.7 Å. That is under 5 Å, too small for this picture, so the real level depends on the dopant and is likely to be deep.

Doping fills the band, which moves the absorption edge up once the Fermi level is inside it, and the free carriers reflect light below their plasma energy ħ√((σ/τ)/(ε_vac ε∞)), where ε_vac is the vacuum's permittivity. Carriers with a mass over 3 are left out. With a mean ε∞ of 2.58, at 300 K:

| Carriers | Per cm³ | Fermi level into the band (eV) | Mean σ/τ (10¹⁶ S/(m s)) | Plasma energy (eV) |
| --- | --- | --- | --- | --- |
| electrons | 10¹⁸ | −0.090 | 2.17 | 0.0203 |
| electrons | 10¹⁹ | −0.028 | 21.5 | 0.0639 |
| electrons | 10²⁰ | +0.052 | 198 | 0.194 |
| electrons | 10²¹ | +0.225 | 985 | 0.432 |

#### The Hall effect

With one kind of carrier alone, a Hall measurement gives n/r in place of the carriers' density n. With one time between collisions, the factor r is 1 for a single parabolic band, and departs from it where bands are warped or where light and heavy carriers conduct together. The sums were taken on a mesh of 63×63×49. For each carrier, S is the sum of v²(−∂f/∂E) along an axis, in 1/mₑ, and A is that of the slopes times the band's curvature in the plane of two axes, in 1/mₑ². For a field along axis 3, r₃ = A₁₂/(S₁S₂), and likewise for the others. None is given where the carriers would have to move along an axis with a mass over 3, since they would hop. A time that changes with energy would raise r. The fit and these sums took 45 s on 16 CPUs (AMD EPYC).

For electrons, axes 1, 2 and 3 lie along (−0.98, −0.13, 0.16), (0.16, −0.97, 0.18) and [1 1 2].

| T (K) | Per cm³ | S₁ | S₂ | S₃ | A₂₃ | A₁₃ | A₁₂ | r₁ | r₂ | r₃ |
| --- | --- | --- | --- | --- | --- | --- | --- | --- | --- | --- |
| 300 | 10¹⁷ | 0.8769 | 0.8424 | 0.5945 | 0.5104 | 0.5311 | 0.7464 | 1.02 | 1.02 | 1.01 |
| 300 | 10¹⁹ | 0.8702 | 0.8357 | 0.5864 | 0.4998 | 0.5204 | 0.7351 | 1.02 | 1.02 | 1.01 |
| 300 | 10²⁰ | 0.8151 | 0.7808 | 0.5172 | 0.4152 | 0.4336 | 0.6454 | 1.03 | 1.03 | 1.01 |
| 600 | 10¹⁷ | 0.7031 | 0.6721 | 0.3998 | 0.3081 | 0.3223 | 0.5182 | 1.15 | 1.15 | 1.10 |
| 600 | 10¹⁹ | 0.6985 | 0.6676 | 0.3947 | 0.3027 | 0.3168 | 0.5121 | 1.15 | 1.15 | 1.10 |
| 600 | 10²⁰ | 0.6585 | 0.6285 | 0.3506 | 0.2583 | 0.2708 | 0.4614 | 1.17 | 1.17 | 1.12 |
| 900 | 10¹⁷ | 0.5289 | 0.5029 | 0.2617 | 0.1840 | 0.1935 | 0.3479 | 1.40 | 1.40 | 1.31 |
| 900 | 10¹⁹ | 0.5257 | 0.4998 | 0.2589 | 0.1814 | 0.1908 | 0.3446 | 1.40 | 1.40 | 1.31 |
| 900 | 10²⁰ | 0.4979 | 0.4726 | 0.2352 | 0.1596 | 0.1682 | 0.3159 | 1.44 | 1.44 | 1.34 |

### Ordering F1-3

#### The bands

The cell, in Å, is the one relaxed in r²SCAN+rVV10, with 48 atoms. Tensors below are in its Cartesian frame, directions in square brackets are the nearest short multiples of its vectors, within 8°, and k-points are fractions of its reciprocal vectors.

```
    8.5631    -0.0176    -0.0531
   -3.2880     7.9064    -0.0488
   -0.9222    -1.3818     9.7136
```

The density was found in r²SCAN without spin–orbit coupling, in VASP, with plane waves to 500 eV on a 4×4×3 mesh. rVV10, which serves the forces, is left out.

VASP printed these iterations, with the energy, its change and the residuals:

```
       N       E                     dE             d eps       ncg     rms          rms(c)
DAV:   1    -0.655980495644E+03   -0.65598E+03   -0.66775E+00 21032   0.261E+01    0.316E+01
DAV:   2    -0.655866523362E+03    0.11397E+00   -0.85951E-01 25712   0.991E+00    0.233E+01
DAV:   3    -0.655911959172E+03   -0.45436E-01   -0.38832E-01 25328   0.836E+00    0.718E+00
DAV:   4    -0.655873675927E+03    0.38283E-01   -0.18904E-01 25992   0.588E+00    0.135E+00
DAV:   5    -0.655874680659E+03   -0.10047E-02   -0.23920E-02 25232   0.815E-01    0.248E-01
DAV:   6    -0.655874278073E+03    0.40259E-03   -0.18769E-03 22392   0.481E-01    0.264E-01
DAV:   7    -0.655874415411E+03   -0.13734E-03   -0.10242E-04  9664   0.209E-01    0.124E-01
DAV:   8    -0.655874400275E+03    0.15136E-04   -0.64209E-05  8840   0.818E-02    0.200E-02
DAV:   9    -0.655874396414E+03    0.38608E-05   -0.34360E-05  7872   0.826E-02
   1 F= -.65587440E+03 E0= -.65587440E+03  d E =-.188422E-50
```

Transport needs the bands' slopes within a few kT of each edge, which a uniform mesh smooths over where a valley is narrow. So the levels were found on a 6×6×4 mesh, and its spacing was then halved, up to three times, wherever a band bends sharply near an edge. That gave 84 distinct k-points, 76 of them on the uniform mesh. 61 valence and 4 conduction bands come within 1.2 eV of the edges, and BoltzTraP2 fitted each by a Fourier series that reaches 87 Å in real space. The density, the levels and the fit took 8043 s on 16 CPUs (AMD EPYC).

These are the levels in eV that VASP returned at those k-points, beginning with the nearest to either edge. V1 is the highest valence level and C1 the lowest conduction level.

| k | V3 | V2 | V1 | C1 | C2 | C3 |
| --- | --- | --- | --- | --- | --- | --- |
| (0.5, 0.5, 0.5) | −2.5686 | −2.5475 | −2.5104 | 0.5089 | 0.6867 | 0.9416 |
| (0, 0, 0) | −2.5808 | −2.5399 | −2.5358 | 0.0981 | 0.6137 | 1.1223 |
| (0.167, −0.167, 0.5) | −2.5883 | −2.5481 | −2.5126 | 0.3292 | 0.5189 | 1.0876 |
| (0.333, −0.333, 0.5) | −2.5766 | −2.5465 | −2.5129 | 0.4411 | 0.6238 | 0.9976 |
| (0, 0, 0.5) | −2.5887 | −2.5417 | −2.5150 | 0.2796 | 0.4721 | 1.1276 |
| (0.5, 0.5, 0.25) | −2.5553 | −2.5364 | −2.5154 | 0.4866 | 0.7000 | 0.9094 |
| (0.333, 0.5, 0.5) | −2.5722 | −2.5523 | −2.5162 | 0.4861 | 0.6626 | 0.9670 |
| (0.5, 0.333, 0.5) | −2.5720 | −2.5523 | −2.5162 | 0.4861 | 0.6626 | 0.9670 |
| (0.333, 0.5, −0.25) | −2.5648 | −2.5458 | −2.5175 | 0.4565 | 0.6807 | 0.9459 |
| (0.5, 0.333, −0.25) | −2.5644 | −2.5459 | −2.5175 | 0.4565 | 0.6807 | 0.9458 |
| (0.167, −0.333, 0.5) | −2.5833 | −2.5488 | −2.5179 | 0.3944 | 0.5777 | 1.0392 |
| (0, 0.167, 0.5) | −2.5912 | −2.5414 | −2.5180 | 0.3129 | 0.5025 | 1.1050 |
| (0.333, −0.167, 0.5) | −2.5832 | −2.5487 | −2.5180 | 0.3944 | 0.5777 | 1.0390 |
| (0.167, 0, 0.5) | −2.5913 | −2.5413 | −2.5181 | 0.3129 | 0.5025 | 1.1049 |
| (0.333, 0.333, −0.25) | −2.5706 | −2.5664 | −2.5200 | 0.4422 | 0.6679 | 0.9748 |
| (0.333, −0.333, −0.25) | −2.5635 | −2.5371 | −2.5201 | 0.3927 | 0.6565 | 0.9837 |
| (0.333, −0.333, 0.25) | −2.5633 | −2.5370 | −2.5202 | 0.3928 | 0.6565 | 0.9837 |
| (0.167, −0.333, −0.25) | −2.5765 | −2.5492 | −2.5229 | 0.3356 | 0.6233 | 1.0292 |
| (0.333, −0.167, 0.25) | −2.5760 | −2.5490 | −2.5231 | 0.3356 | 0.6233 | 1.0291 |
| (0.167, −0.167, −0.25) | −2.5785 | −2.5420 | −2.5236 | 0.2398 | 0.5899 | 1.0837 |
| (0.167, −0.167, 0.25) | −2.5781 | −2.5418 | −2.5237 | 0.2398 | 0.5899 | 1.0837 |
| (0.333, 0.333, 0.5) | −2.5710 | −2.5684 | −2.5238 | 0.4755 | 0.6472 | 0.9891 |
| (0.5, 0.5, 0) | −2.5404 | −2.5280 | −2.5239 | 0.4673 | 0.7107 | 0.8846 |
| (0, 0.083, 0) | −2.5799 | −2.5426 | −2.5358 | 0.1132 | 0.6164 | 1.1161 |
| (0.083, 0, 0) | −2.5798 | −2.5425 | −2.5358 | 0.1132 | 0.6164 | 1.1161 |
| (0.167, 0.333, −0.25) | −2.5777 | −2.5702 | −2.5256 | 0.3735 | 0.6361 | 1.0236 |
| (0.333, 0.167, −0.25) | −2.5776 | −2.5702 | −2.5256 | 0.3734 | 0.6362 | 1.0235 |
| (0.167, 0.167, −0.25) | −2.5855 | −2.5513 | −2.5261 | 0.2734 | 0.6022 | 1.0802 |
| (0.333, 0.5, 0.25) | −2.5577 | −2.5426 | −2.5261 | 0.4572 | 0.6810 | 0.9393 |
| (0.5, 0.333, 0.25) | −2.5576 | −2.5425 | −2.5262 | 0.4571 | 0.6810 | 0.9392 |
| (0.5, 0.167, −0.25) | −2.5768 | −2.5598 | −2.5266 | 0.4100 | 0.6502 | 0.9885 |
| (0.167, 0.5, −0.25) | −2.5774 | −2.5596 | −2.5267 | 0.4101 | 0.6502 | 0.9886 |
| (0, 0, 0.25) | −2.5886 | −2.5387 | −2.5275 | 0.1721 | 0.5602 | 1.1249 |
| (0.333, −0.333, 0) | −2.5548 | −2.5298 | −2.5275 | 0.3547 | 0.6787 | 0.9721 |
| (0.167, 0.5, 0.5) | −2.5764 | −2.5586 | −2.5280 | 0.4489 | 0.6220 | 1.0052 |
| (0.5, 0.167, 0.5) | −2.5760 | −2.5586 | −2.5281 | 0.4489 | 0.6220 | 1.0049 |
| (0.333, 0.5, 0) | −2.5517 | −2.5359 | −2.5291 | 0.4319 | 0.6946 | 0.9228 |
| (0.5, 0.333, 0) | −2.5513 | −2.5362 | −2.5291 | 0.4319 | 0.6947 | 0.9228 |
| (0, 0.167, 0.25) | −2.5901 | −2.5474 | −2.5299 | 0.2298 | 0.5729 | 1.0987 |
| (0.167, 0, 0.25) | −2.5901 | −2.5472 | −2.5301 | 0.2298 | 0.5729 | 1.0986 |
| (0, 0, 0.125) | −2.5849 | −2.5371 | −2.5365 | 0.1180 | 0.5997 | 1.1230 |
| (0.083, −0.083, 0) | −2.5775 | −2.5388 | −2.5355 | 0.1188 | 0.6192 | 1.1115 |
| (0, 0.333, 0.5) | −2.5872 | −2.5440 | −2.5315 | 0.3889 | 0.5681 | 1.0519 |
| (0.167, 0, −0.25) | −2.5851 | −2.5332 | −2.5315 | 0.2119 | 0.5812 | 1.1034 |
| (0, 0.167, −0.25) | −2.5848 | −2.5330 | −2.5317 | 0.2119 | 0.5812 | 1.1035 |
| (0.167, 0.333, 0.5) | −2.5790 | −2.5575 | −2.5317 | 0.4261 | 0.5998 | 1.0313 |
| (0.333, 0.167, 0.5) | −2.5788 | −2.5574 | −2.5317 | 0.4261 | 0.5998 | 1.0311 |
| (0.167, −0.333, 0.25) | −2.5700 | −2.5375 | −2.5318 | 0.3268 | 0.6269 | 1.0307 |
| (0.333, 0, 0.5) | −2.5870 | −2.5436 | −2.5318 | 0.3889 | 0.5681 | 1.0517 |
| (0.333, −0.167, −0.25) | −2.5700 | −2.5374 | −2.5319 | 0.3267 | 0.6270 | 1.0305 |
| (0.167, 0.167, 0.5) | −2.5876 | −2.5344 | −2.5336 | 0.3569 | 0.5401 | 1.0810 |
| (0.167, −0.333, 0) | −2.5698 | −2.5386 | −2.5337 | 0.2839 | 0.6565 | 1.0217 |
| (0.333, 0, −0.25) | −2.5764 | −2.5507 | −2.5339 | 0.3200 | 0.6184 | 1.0443 |
| (0.333, 0.333, 0) | −2.5621 | −2.5574 | −2.5339 | 0.4214 | 0.6828 | 0.9490 |
| (0, 0.333, −0.25) | −2.5762 | −2.5508 | −2.5340 | 0.3201 | 0.6183 | 1.0445 |
| (0.167, −0.167, 0) | −2.5729 | −2.5362 | −2.5341 | 0.1767 | 0.6343 | 1.0800 |
| (0.333, −0.167, 0) | −2.5695 | −2.5382 | −2.5341 | 0.2838 | 0.6566 | 1.0216 |
| (0.083, 0, −0.125) | −2.5823 | −2.5375 | −2.5343 | 0.1294 | 0.6041 | 1.1177 |
| (0.083, −0.083, −0.125) | −2.5800 | −2.5382 | −2.5343 | 0.1379 | 0.6058 | 1.1122 |
| (0, 0.083, −0.125) | −2.5817 | −2.5374 | −2.5344 | 0.1294 | 0.6041 | 1.1178 |
| (0.083, −0.083, 0.125) | −2.5793 | −2.5377 | −2.5348 | 0.1379 | 0.6058 | 1.1122 |
| (0, 0.167, 0) | −2.5796 | −2.5471 | −2.5365 | 0.1559 | 0.6238 | 1.0977 |
| (0.167, 0, 0) | −2.5794 | −2.5471 | −2.5365 | 0.1558 | 0.6238 | 1.0976 |
| (0, 0.333, 0.25) | −2.5808 | −2.5562 | −2.5366 | 0.3371 | 0.6115 | 1.0371 |
| (0.333, 0, 0.25) | −2.5806 | −2.5560 | −2.5367 | 0.3371 | 0.6116 | 1.0369 |
| (0.333, 0.333, 0.25) | −2.5657 | −2.5597 | −2.5382 | 0.4501 | 0.6668 | 0.9600 |
| (0, 0.5, 0.5) | −2.5756 | −2.5541 | −2.5383 | 0.4331 | 0.6045 | 1.0194 |
| (0.167, 0.167, 0) | −2.5793 | −2.5610 | −2.5384 | 0.2337 | 0.6338 | 1.0686 |
| (0.5, 0, 0.5) | −2.5751 | −2.5538 | −2.5385 | 0.4331 | 0.6044 | 1.0191 |
| (0.5, 0.167, 0) | −2.5752 | −2.5502 | −2.5392 | 0.3783 | 0.6709 | 0.9695 |
| (0.167, 0.5, 0) | −2.5758 | −2.5498 | −2.5395 | 0.3784 | 0.6707 | 0.9697 |
| (0.333, 0.167, 0) | −2.5740 | −2.5675 | −2.5403 | 0.3460 | 0.6579 | 1.0036 |
| (0.167, 0.333, 0) | −2.5747 | −2.5668 | −2.5404 | 0.3461 | 0.6578 | 1.0037 |
| (0.5, 0, 0.25) | −2.5705 | −2.5652 | −2.5406 | 0.3903 | 0.6372 | 0.9995 |
| (0, 0.5, 0.25) | −2.5708 | −2.5652 | −2.5407 | 0.3904 | 0.6371 | 0.9998 |
| (0.333, 0, 0) | −2.5838 | −2.5520 | −2.5413 | 0.2831 | 0.6467 | 1.0307 |
| (0, 0.333, 0) | −2.5842 | −2.5518 | −2.5415 | 0.2832 | 0.6465 | 1.0309 |
| (0.167, 0.5, 0.25) | −2.5677 | −2.5540 | −2.5420 | 0.4095 | 0.6504 | 0.9834 |
| (0.5, 0.167, 0.25) | −2.5675 | −2.5538 | −2.5422 | 0.4093 | 0.6505 | 0.9832 |
| (0.167, 0.167, 0.25) | −2.5811 | −2.5496 | −2.5429 | 0.2985 | 0.5911 | 1.0693 |
| (0.5, 0, 0) | −2.5823 | −2.5596 | −2.5446 | 0.3570 | 0.6607 | 0.9832 |
| (0, 0.5, 0) | −2.5828 | −2.5589 | −2.5451 | 0.3572 | 0.6605 | 0.9834 |
| (0.167, 0.333, 0.25) | −2.5699 | −2.5620 | −2.5493 | 0.3891 | 0.6309 | 1.0099 |
| (0.333, 0.167, 0.25) | −2.5698 | −2.5617 | −2.5495 | 0.3890 | 0.6310 | 1.0098 |

BoltzTraP2 returned −2.5104 eV for the valence band's top and 0.0981 eV for the conduction band's bottom. Their difference is a gap of 2.609 eV, against 2.606 eV in the run that relaxed the cell, which had rVV10 and other settings. A semilocal gap is too narrow, and a hybrid functional widens it by mixing in exact exchange. In separate runs in our DFT code, the dielectric-dependent hybrid of r²SCAN made this state's gap 3.942 eV wider than r²SCAN did, so for transport the two sides were moved that much further apart. That matters only for carriers that heat excites across it, and leaves the masses as they are.

A series can swing between its points, so 40 further k-points beside the edges were calculated and kept out of the fit:

| k | V1 calculated | V1 fitted | C1 calculated | C1 fitted |
| --- | --- | --- | --- | --- |
| (0.007, 0.012, −0.007) | −2.5358 | −2.5358 | 0.0986 | 0.0987 |
| (−0.019, 0.009, 0.039) | −2.5358 | −2.5360 | 0.1007 | 0.1008 |
| (0.047, −0.032, 0.024) | −2.5359 | −2.5360 | 0.1040 | 0.1040 |
| (−0.038, −0.059, 0.102) | −2.5341 | −2.5344 | 0.1218 | 0.1219 |
| (0.007, 0.012, 0.243) | −2.5284 | −2.5281 | 0.1700 | 0.1698 |
| (−0.019, 0.009, 0.289) | −2.5241 | −2.5241 | 0.1932 | 0.1946 |
| (0.047, −0.032, 0.274) | −2.5254 | −2.5252 | 0.1903 | 0.1912 |
| (−0.038, −0.059, 0.352) | −2.5204 | −2.5219 | 0.2321 | 0.2356 |
| (0.007, 0.012, 0.493) | −2.5150 | −2.5150 | 0.2798 | 0.2798 |
| (−0.019, 0.009, −0.461) | −2.5154 | −2.5152 | 0.2757 | 0.2763 |
| (0.047, −0.032, −0.476) | −2.5148 | −2.5146 | 0.2807 | 0.2809 |
| (−0.038, −0.059, −0.398) | −2.5187 | −2.5183 | 0.2659 | 0.2676 |
| (0.007, 0.178, −0.007) | −2.5364 | −2.5367 | 0.1650 | 0.1650 |
| (−0.019, 0.175, 0.039) | −2.5376 | −2.5365 | 0.1617 | 0.1617 |
| (0.047, 0.135, 0.024) | −2.5376 | −2.5371 | 0.1512 | 0.1511 |
| (−0.038, 0.108, 0.102) | −2.5367 | −2.5355 | 0.1358 | 0.1356 |
| (0.174, 0.012, −0.007) | −2.5364 | −2.5366 | 0.1629 | 0.1629 |
| (0.148, 0.009, 0.039) | −2.5379 | −2.5369 | 0.1495 | 0.1493 |
| (0.214, −0.032, 0.024) | −2.5378 | −2.5369 | 0.1851 | 0.1850 |
| (0.129, −0.059, 0.102) | −2.5364 | −2.5352 | 0.1456 | 0.1453 |
| (0.174, −0.155, −0.007) | −2.5341 | −2.5342 | 0.1751 | 0.1751 |
| (0.148, −0.158, 0.039) | −2.5346 | −2.5344 | 0.1668 | 0.1667 |
| (0.214, −0.198, 0.024) | −2.5329 | −2.5326 | 0.2152 | 0.2149 |
| (0.129, −0.226, 0.102) | −2.5339 | −2.5340 | 0.2057 | 0.2052 |
| (0.174, −0.155, 0.493) | −2.5127 | −2.5127 | 0.3280 | 0.3281 |
| (0.148, −0.158, −0.461) | −2.5130 | −2.5129 | 0.3181 | 0.3187 |
| (0.214, −0.198, −0.476) | −2.5126 | −2.5129 | 0.3516 | 0.3517 |
| (0.129, −0.226, −0.398) | −2.5156 | −2.5154 | 0.3236 | 0.3249 |
| (0.341, −0.322, 0.493) | −2.5129 | −2.5130 | 0.4396 | 0.4395 |
| (0.315, −0.325, −0.461) | −2.5130 | −2.5131 | 0.4298 | 0.4299 |
| (0.381, −0.365, −0.476) | −2.5126 | −2.5125 | 0.4660 | 0.4661 |
| (0.295, −0.392, −0.398) | −2.5144 | −2.5141 | 0.4404 | 0.4409 |
| (−0.493, −0.488, 0.243) | −2.5153 | −2.5153 | 0.4855 | 0.4854 |
| (0.481, −0.491, 0.289) | −2.5141 | −2.5142 | 0.4910 | 0.4912 |
| (−0.453, 0.468, 0.274) | −2.5145 | −2.5146 | 0.4836 | 0.4837 |
| (0.462, 0.441, 0.352) | −2.5153 | −2.5158 | 0.4972 | 0.4972 |
| (−0.493, −0.488, 0.493) | −2.5105 | −2.5105 | 0.5088 | 0.5088 |
| (0.481, −0.491, −0.461) | −2.5106 | −2.5105 | 0.5076 | 0.5076 |
| (−0.453, 0.468, −0.476) | −2.5109 | −2.5109 | 0.5041 | 0.5041 |
| (0.462, 0.441, −0.398) | −2.5117 | −2.5118 | 0.5014 | 0.5010 |

Over all the bands, weighted by how near each level is to its edge, the root mean square miss is 1.4 meV. The series doesn't overshoot the calculated edges.

#### Valleys and band edges

A valley is a minimum of a band's distance from the gap. Minima with a barrier of under 15 meV between them count as one valley, which is placed at a point of symmetry if it holds one, and its depth is that of its lowest point. These lie within 0.3 eV of their edge. Copies are those that symmetry makes, less any that are joined in that way, and more copies or bands hold more carriers at the same energy.

| Carriers | k | Depth (eV) | Copies | Bands |
| --- | --- | --- | --- | --- |
| holes | (0.5, 0.5, 0.5) | 0.000 | 1 | 1 |
| holes | (0.5, 0.5, 0) | 0.018 | 1 | 2 |
| holes | (0, 0, 0) | 0.073 | 1 | 1 |
| holes | (0.5, 0.5, 0) | 0.089 | 1 | 1 |
| holes | (0.5, 0.5, 0.5) | 0.106 | 1 | 1 |
| holes | (0, 0, 0.5) | 0.121 | 1 | 1 |
| holes | (0.5, 0.5, 0) | 0.135 | 1 | 1 |
| holes | (0.5, 0.5, 0.5) | 0.158 | 1 | 1 |
| holes | (0, 0, 0.5) | 0.170 | 1 | 1 |
| holes | (0.5, 0.5, 0) | 0.181 | 1 | 1 |
| electrons | (0, 0, 0) | 0.000 | 1 | 1 |

The highest valence band is 0.04 eV wide among the calculated points, and the lowest conduction band 0.41 eV.

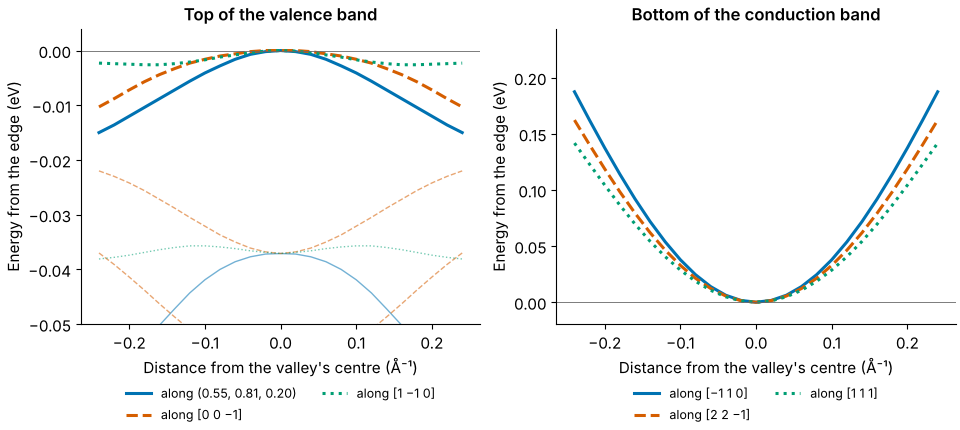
The interpolated bands of ordering F1-3 of TaBi6SbF40 (F1) near each edge, in r²SCAN, along the three principal axes of that side's conductivity. Thick lines are the band at the edge, and thin ones any of the next three that come into view. The two panels have their own scales.

The band at the holes' edge, in eV from that edge, through k = (0.5, 0.5, 0.5):

| Distance (Å⁻¹) | Along (0.55, 0.81, 0.20) | Along [0 0 −1] | Along [1 −1 0] |
| --- | --- | --- | --- |
| −0.24 | −0.0150 | −0.0103 | −0.0023 |
| −0.22 | −0.0136 | −0.0088 | −0.0024 |
| −0.20 | −0.0120 | −0.0072 | −0.0025 |
| −0.18 | −0.0104 | −0.0057 | −0.0026 |
| −0.16 | −0.0088 | −0.0044 | −0.0026 |
| −0.14 | −0.0072 | −0.0033 | −0.0024 |
| −0.12 | −0.0056 | −0.0023 | −0.0021 |
| −0.10 | −0.0041 | −0.0016 | −0.0017 |
| −0.08 | −0.0028 | −0.0010 | −0.0012 |
| −0.06 | −0.0016 | −0.0006 | −0.0008 |
| −0.04 | −0.0007 | −0.0002 | −0.0004 |
| −0.02 | −0.0002 | 0.0000 | −0.0001 |
| 0.00 | 0.0000 | 0.0000 | 0.0000 |
| 0.02 | −0.0002 | 0.0000 | −0.0001 |
| 0.04 | −0.0007 | −0.0002 | −0.0004 |
| 0.06 | −0.0016 | −0.0006 | −0.0008 |
| 0.08 | −0.0028 | −0.0010 | −0.0012 |
| 0.10 | −0.0041 | −0.0016 | −0.0017 |
| 0.12 | −0.0056 | −0.0023 | −0.0021 |
| 0.14 | −0.0072 | −0.0033 | −0.0024 |
| 0.16 | −0.0088 | −0.0044 | −0.0026 |
| 0.18 | −0.0104 | −0.0057 | −0.0026 |
| 0.20 | −0.0120 | −0.0072 | −0.0025 |
| 0.22 | −0.0136 | −0.0088 | −0.0024 |
| 0.24 | −0.0150 | −0.0103 | −0.0023 |

Its rise is its mean move away from the gap at ±0.04 Å⁻¹, and a parabola has m/mₑ = 3.81 eV Å² × k² over that rise. These masses are the fitted series' at this one point, and the next section's average over all the warm carriers. A rise that is smaller than the fit's miss of 1.4 meV gives only a rough one.

| Along | Rise (meV) | Mass (mₑ) |
| --- | --- | --- |
| (0.55, 0.81, 0.20) | 0.70 | 8.7 |
| [0 0 −1] | 0.20 | flat |
| [1 −1 0] | 0.40 | 15 |

The band at the electrons' edge, in eV from that edge, through k = (0, 0, 0):

| Distance (Å⁻¹) | Along [−1 1 0] | Along [2 2 −1] | Along [1 1 1] |
| --- | --- | --- | --- |
| −0.24 | 0.1874 | 0.1622 | 0.1417 |
| −0.22 | 0.1620 | 0.1401 | 0.1228 |
| −0.20 | 0.1374 | 0.1187 | 0.1043 |
| −0.18 | 0.1140 | 0.0983 | 0.0864 |
| −0.16 | 0.0920 | 0.0793 | 0.0696 |
| −0.14 | 0.0718 | 0.0619 | 0.0542 |
| −0.12 | 0.0537 | 0.0463 | 0.0405 |
| −0.10 | 0.0378 | 0.0328 | 0.0286 |
| −0.08 | 0.0245 | 0.0213 | 0.0186 |
| −0.06 | 0.0139 | 0.0122 | 0.0106 |
| −0.04 | 0.0062 | 0.0055 | 0.0048 |
| −0.02 | 0.0016 | 0.0014 | 0.0012 |
| 0.00 | 0.0000 | 0.0000 | 0.0000 |
| 0.02 | 0.0016 | 0.0014 | 0.0012 |
| 0.04 | 0.0062 | 0.0055 | 0.0048 |
| 0.06 | 0.0139 | 0.0122 | 0.0106 |
| 0.08 | 0.0245 | 0.0213 | 0.0186 |
| 0.10 | 0.0378 | 0.0328 | 0.0286 |
| 0.12 | 0.0537 | 0.0463 | 0.0405 |
| 0.14 | 0.0718 | 0.0619 | 0.0542 |
| 0.16 | 0.0920 | 0.0793 | 0.0696 |
| 0.18 | 0.1140 | 0.0983 | 0.0864 |
| 0.20 | 0.1374 | 0.1187 | 0.1043 |
| 0.22 | 0.1620 | 0.1401 | 0.1228 |
| 0.24 | 0.1874 | 0.1622 | 0.1417 |

Its rises and masses are found in the same way.

| Along | Rise (meV) | Mass (mₑ) |
| --- | --- | --- |
| [−1 1 0] | 6.20 | 0.98 |
| [2 2 −1] | 5.50 | 1.1 |
| [1 1 1] | 4.80 | 1.3 |

#### Effective masses

The mass that counts for conduction averages over every valley and band that the carriers occupy. With one time τ between collisions, σ = ne²τ/m, so the calculated σ/τ and n give the tensor 1/m without any knowledge of τ.

For holes at 300 K, BoltzTraP2 returned these densities and conductivities, with σ/τ in 10¹⁶ S/(m s):

| Fermi level into the band (eV) | Holes per cm³ | xx | xy | xz | yy | yz | zz |
| --- | --- | --- | --- | --- | --- | --- | --- |
| −0.320 | 1.15×10¹⁶ | 0.0005 | 0.0003 | 0.0000 | 0.0007 | 0.0000 | 0.0006 |
| −0.300 | 2.49×10¹⁶ | 0.0010 | 0.0005 | 0.0001 | 0.0014 | 0.0001 | 0.0012 |
| −0.280 | 5.40×10¹⁶ | 0.0021 | 0.0012 | 0.0001 | 0.0031 | 0.0002 | 0.0026 |
| −0.260 | 1.17×10¹⁷ | 0.0047 | 0.0026 | 0.0003 | 0.0068 | 0.0005 | 0.0057 |
| −0.240 | 2.53×10¹⁷ | 0.0101 | 0.0056 | 0.0007 | 0.0147 | 0.0011 | 0.0123 |
| −0.220 | 5.49×10¹⁷ | 0.0219 | 0.0121 | 0.0015 | 0.0318 | 0.0023 | 0.0268 |
| −0.200 | 1.19×10¹⁸ | 0.0474 | 0.0262 | 0.0033 | 0.0690 | 0.0051 | 0.0580 |
| −0.180 | 2.58×10¹⁸ | 0.1028 | 0.0569 | 0.0071 | 0.1496 | 0.0110 | 0.1256 |
| −0.160 | 5.59×10¹⁸ | 0.2227 | 0.1232 | 0.0155 | 0.3239 | 0.0238 | 0.2721 |
| −0.140 | 1.21×10¹⁹ | 0.4819 | 0.2665 | 0.0335 | 0.7010 | 0.0515 | 0.5886 |
| −0.120 | 2.62×10¹⁹ | 1.0411 | 0.5752 | 0.0723 | 1.5141 | 0.1112 | 1.2704 |
| −0.100 | 5.65×10¹⁹ | 2.2403 | 1.2360 | 0.1553 | 3.2567 | 0.2389 | 2.7283 |

Between those rows, the 1.0×10¹⁷ holes per cm³ of a net doping of 10¹⁷ have this σ/τ, in the same unit:

```
    0.003984     0.002204     0.000277
    0.002204     0.005796     0.000426
    0.000277     0.000426     0.004869
```

Dividing by ne²/mₑ = 0.2818, also in that unit, gives 1/m in 1/mₑ:

```
    0.01414     0.00782     0.00098
    0.00782     0.02057     0.00151
    0.00098     0.00151     0.01728
```

Its principal masses are over 30 along (0.55, 0.81, 0.20), over 30 along [0 0 1] and over 30 along [1 −1 0]. The conductivity mass of grains side by side is their harmonic mean, 57.7 mₑ, which says only that the band is flat and its carriers are localised. The Fermi level lies 0.264 eV from the edge, inside the gap, where one parabolic band of free electrons would hold 9.20×10¹⁴ per cm³. The density-of-states mass is therefore (1.00×10¹⁷/9.20×10¹⁴)^(2/3) = 22.8 mₑ.

With four different tenths of the k-points left out of the fit, though never the two at the edges, the conductivity mass is 59.81, 58.83, 58.14 and 58.47. Its largest change, 2.1 mₑ, is taken as the error from the sampling.

For electrons at 300 K, BoltzTraP2 returned these densities and conductivities, with σ/τ in 10¹⁶ S/(m s):

| Fermi level into the band (eV) | Electrons per cm³ | xx | xy | xz | yy | yz | zz |
| --- | --- | --- | --- | --- | --- | --- | --- |
| −0.200 | 1.45×10¹⁶ | 0.0345 | −0.0031 | −0.0011 | 0.0320 | −0.0016 | 0.0281 |
| −0.180 | 3.15×10¹⁶ | 0.0748 | −0.0067 | −0.0024 | 0.0693 | −0.0035 | 0.0609 |
| −0.160 | 6.83×10¹⁶ | 0.1620 | −0.0145 | −0.0052 | 0.1502 | −0.0077 | 0.1320 |
| −0.140 | 1.48×10¹⁷ | 0.3509 | −0.0315 | −0.0112 | 0.3252 | −0.0166 | 0.2859 |
| −0.120 | 3.20×10¹⁷ | 0.7591 | −0.0682 | −0.0243 | 0.7037 | −0.0360 | 0.6185 |
| −0.100 | 6.92×10¹⁷ | 1.6389 | −0.1472 | −0.0525 | 1.5192 | −0.0777 | 1.3353 |
| −0.080 | 1.49×10¹⁸ | 3.5223 | −0.3166 | −0.1129 | 3.2648 | −0.1671 | 2.8695 |
| −0.060 | 3.17×10¹⁸ | 7.4986 | −0.6748 | −0.2405 | 6.9497 | −0.3560 | 6.1073 |
| −0.040 | 6.64×10¹⁸ | 15.6638 | −1.4134 | −0.5031 | 14.5140 | −0.7449 | 12.7510 |
| −0.020 | 1.35×10¹⁹ | 31.5941 | −2.8657 | −1.0180 | 29.2627 | −1.5076 | 25.6941 |
| 0.000 | 2.59×10¹⁹ | 60.2081 | −5.5119 | −1.9526 | 55.7220 | −2.8927 | 48.8786 |
| +0.020 | 4.65×10¹⁹ | 106.2350 | −9.8739 | −3.4863 | 98.1914 | −5.1683 | 85.9830 |
| +0.040 | 7.70×10¹⁹ | 172.0400 | −16.3557 | −5.7520 | 158.6980 | −8.5367 | 138.5120 |

Between those rows, the 1.0×10¹⁷ electrons per cm³ of a net doping of 10¹⁷ have this σ/τ, in the same unit:

```
    0.2371    -0.0213    -0.0076
   -0.0213     0.2198    -0.0112
   -0.0076    -0.0112     0.1932
```

Dividing by ne²/mₑ = 0.2818, also in that unit, gives 1/m in 1/mₑ:

```
    0.841    -0.076    -0.027
   -0.076     0.780    -0.040
   -0.027    -0.040     0.686
```

Its principal masses are 1.1 along [1 −1 0], 1.3 along [2 2 −1] and 1.5 along [1 1 1]. The conductivity mass of grains side by side is their harmonic mean, 1.30 mₑ. The Fermi level lies 0.150 eV from the edge, inside the gap, where one parabolic band of free electrons would hold 7.53×10¹⁶ per cm³. The density-of-states mass is therefore (1.00×10¹⁷/7.53×10¹⁶)^(2/3) = 1.21 mₑ.

With four different tenths of the k-points left out of the fit, though never the two at the edges, the conductivity mass is 1.298, 1.300, 1.299 and 1.296. Its largest change, 0.0044 mₑ, is taken as the error from the sampling. BoltzTraP2's four fits and sums, for both carriers, took 35 s on 4 CPUs (AMD EPYC).

Hotter carriers reach further from the edge, where a band is no longer a parabola and other valleys begin:

| Carriers | T (K) | Lightest | Middle | Heaviest | Conductivity mass | Density-of-states mass |
| --- | --- | --- | --- | --- | --- | --- |
| holes | 300 | over 30 | over 30 | over 30 | over 30 | 22.8 |
| holes | 600 | over 30 | over 30 | over 30 | over 30 | 20.4 |
| holes | 900 | over 30 | over 30 | over 30 | over 30 | 19.0 |
| electrons | 300 | 1.12 | 1.32 | 1.53 | 1.30 | 1.21 |
| electrons | 600 | 1.40 | 1.73 | 2.11 | 1.70 | 1.35 |
| electrons | 900 | 1.86 | 2.44 | 3.11 | 2.36 | 1.49 |

#### Polarons

A carrier in a polar crystal polarises the ions round it, and drags that cloud along. The coupling comes from the gap between the electronic permittivity ε∞ and the static one ε₀, which were calculated with the infrared response:

```
    2.599    -0.011     0.000
   -0.011     2.589     0.001
    0.000     0.001     2.560
```

```
    7.893    -0.775    -0.465
   -0.775     7.253    -0.694
   -0.465    -0.694     4.798
```

For long waves along x, y and z the longitudinal modes are the zeros of ε(ω), and each contributes a part of 1/ε∞ − 1/ε₀, here divided by three for the mean over the directions. The strongest are:

| Wave along | Energy (meV) | Frequency (THz) | Part of 1/ε∞ − 1/ε₀ |
| --- | --- | --- | --- |
| z | 28.0 | 6.77 | 0.0130 |
| x | 28.3 | 6.84 | 0.0113 |
| y | 28.2 | 6.81 | 0.0110 |
| x | 62.1 | 15.02 | 0.0077 |
| x | 29.1 | 7.04 | 0.0070 |
| x | 27.2 | 6.57 | 0.0068 |
| y | 61.2 | 14.80 | 0.0053 |
| x | 63.3 | 15.32 | 0.0053 |
| y | 26.6 | 6.44 | 0.0052 |
| y | 27.1 | 6.56 | 0.0052 |
| y | 29.1 | 7.03 | 0.0050 |
| y | 63.5 | 15.36 | 0.0049 |
| z | 33.7 | 8.15 | 0.0044 |
| z | 82.3 | 19.89 | 0.0040 |
| y | 34.5 | 8.35 | 0.0040 |
| y | 27.9 | 6.74 | 0.0038 |
| y | 76.6 | 18.52 | 0.0037 |
| x | 27.9 | 6.74 | 0.0036 |
| x | 88.1 | 21.31 | 0.0035 |
| z | 59.0 | 14.27 | 0.0033 |
| y | 61.8 | 14.95 | 0.0030 |
| x | 11.5 | 2.79 | 0.0029 |
| x | 33.4 | 8.07 | 0.0028 |
| z | 77.3 | 18.69 | 0.0027 |
| x | 76.2 | 18.43 | 0.0027 |
| y | 84.4 | 20.41 | 0.0027 |
| z | 22.2 | 5.37 | 0.0026 |
| x | 34.4 | 8.31 | 0.0025 |
| z | 30.4 | 7.34 | 0.0024 |
| x | 75.6 | 18.27 | 0.0023 |

All of them add up to 0.2295. They are replaced by the one phonon that a slow carrier would absorb as often, which is 33.6 meV at 300 K.

The holes have a mass over 30, so they are localised already, and the models of a polaron and a hydrogen-like dopant don't apply to them.

For electrons, with their conductivity mass at 300 K, Fröhlich's coupling is α = (1/ε∞ − 1/ε₀) √(m Ry/ħω) = 0.2295 × √(1.30 × 13.606/0.0336) = 5.27. Feynman's model ties the carrier by a spring to a second particle that stands for the cloud, and chooses its two frequencies v and w, in units of ω, to make the energy least. At 0 K they are 4.17 and 2.07, which binds the polaron by 194 meV. At 300 K the free energy is least for 8.44 and 3.80. The length √(ħ/mω) is 13.2 Å, so the radius is 13.2 × √(3v/(2(v² − w²))) = 6.2 Å. That is only a few atoms, so the continuum is marginal. The mass rises by a factor of about (v/w)² = 4.93, and Hellwarth and Biaggio's formula gives a mobility of 1.5 cm²/(V s).

| Carriers | T (K) | Phonon (meV) | α | v | w | Radius (Å) | Mobility (cm²/(V s)) |
| --- | --- | --- | --- | --- | --- | --- | --- |
| electrons | 300 | 33.6 | 5.27 | 8.44 | 3.80 | 6.2 | 1.5 |
| electrons | 600 | 34.7 | 5.19 | 13.43 | 7.83 | 5.3 | 1.2 |
| electrons | 900 | 34.8 | 5.18 | 18.63 | 12.17 | 4.9 | none |

The model takes one round, parabolic band, with its mass at 300 K in every row, and one phonon, and leaves out the short-range pull of the lattice, which can trap a carrier even where the radius is large. Unlike the Boltzmann solver below, it allows for a collision that only deflects a carrier slightly, and doesn't follow hot carriers into other parts of the bands.

#### Deformation potentials

A sound wave scatters a carrier by moving its level. So the cell was stretched and sheared by 1% in each of the six ways, which takes 6 distinct runs, and every level was followed on a 3×3×3 mesh, without spin–orbit coupling. The atoms shift with each strain, as they would in a sound wave, by the linear response of the potential PET-MAD, at most 0.037 Å here. Without rVV10 the cell isn't quite at rest, so a strain can lower the energy. A periodic cell has no vacuum to measure from, so levels are measured from the mean electrostatic potential at the atoms' cores. The table has the highest valence and lowest conduction levels on that mesh. The first strained cell took 1032 s on 16 CPUs (AMD EPYC).

For the unstrained cell VASP printed:

```
       N       E                     dE             d eps       ncg     rms          rms(c)
DAV:   1    -0.655985179315E+03   -0.65599E+03   -0.67216E+00 11336   0.262E+01    0.317E+01
DAV:   2    -0.655864715109E+03    0.12046E+00   -0.86194E-01 13824   0.995E+00    0.234E+01
DAV:   3    -0.655911824009E+03   -0.47109E-01   -0.39982E-01 13648   0.848E+00    0.752E+00
DAV:   4    -0.655871697271E+03    0.40127E-01   -0.19403E-01 13944   0.598E+00    0.135E+00
DAV:   5    -0.655872776383E+03   -0.10791E-02   -0.25151E-02 13544   0.833E-01    0.241E-01
DAV:   6    -0.655872356892E+03    0.41949E-03   -0.20168E-03 12280   0.505E-01    0.260E-01
DAV:   7    -0.655872501621E+03   -0.14473E-03   -0.10151E-04  5120   0.209E-01    0.125E-01
DAV:   8    -0.655872485256E+03    0.16365E-04   -0.64800E-05  4760   0.816E-02    0.191E-02
DAV:   9    -0.655872479959E+03    0.52968E-05   -0.36072E-05  4200   0.844E-02
   1 F= -.65587248E+03 E0= -.65587248E+03  d E =-.502617E-45
```

Its potentials at the cores, in eV, are F −122.2551, F −122.1941, F −121.1940, F −121.3317, F −121.5620, F −121.4100, F −121.2327, F −121.2836, F −121.5622, F −121.5585, F −121.2895, F −121.3298, F −121.0944, F −121.4927, F −121.5190, F −121.1359, F −121.7473, F −122.2563, F −121.2333, F −122.3435, F −121.1653, F −121.2872, F −122.3440, F −122.1232, F −121.1224, F −121.2508, F −121.5592, F −121.4290, F −121.4098, F −121.4295, F −121.1645, F −121.1952, F −121.5479, F −121.7480, F −121.2406, F −121.4882, F −122.1936, F −121.0944, F −122.1226, F −121.2828, Sb −92.7406, Ta −101.2101, Bi −66.8253, Bi −66.7756, Bi −66.8691, Bi −66.8690, Bi −66.7234 and Bi −66.7235. A shift in the table is the change in a level less the change in their mean.

| Strain | Energy change (meV) | Core potential (eV) | Valence top (eV) | Conduction bottom (eV) | Top's shift (meV) | Bottom's shift (meV) |
| --- | --- | --- | --- | --- | --- | --- |
| none | 0.0 | −113.6658 | −2.5161 | 0.0983 | 0.0 | 0.0 |
| +xx | −48.9 | −113.7468 | −2.6004 | 0.0127 | −3.3 | −4.6 |
| +yy | −46.8 | −113.7471 | −2.6067 | 0.0147 | −9.4 | −2.4 |
| +zz | −50.0 | −113.7474 | −2.6045 | 0.0233 | −6.8 | +6.6 |
| +yz | 5.4 | −113.6649 | −2.5155 | 0.0998 | −0.3 | +0.6 |
| +xz | 5.6 | −113.6651 | −2.5150 | 0.0995 | +0.3 | +0.4 |
| +xy | 6.3 | −113.6659 | −2.5223 | 0.1008 | −6.1 | +2.6 |

A deformation potential is the size of a level's shift over the strain. AMSET takes each level's own. To sum them up, each level counts by exp(−ΔE/30 meV), where ΔE is its distance from the edge. These levels have 35% of the weight at the holes' edge, with their potentials in eV:

| Level | k | ΔE (meV) | Weight | xx | yy | zz | yz | xz | xy |
| --- | --- | --- | --- | --- | --- | --- | --- | --- | --- |
| V1 | (0.333, −0.333, 0.333) | 0 | 0.028 | 0.47 | 0.94 | 0.69 | 0.03 | 0.07 | 0.69 |
| V1 | (0.333, −0.333, −0.333) | 0 | 0.028 | 0.33 | 1.10 | 0.68 | 0.10 | 0.03 | 0.61 |
| V1 | (−0.333, 0.333, 0.333) | 0 | 0.028 | 0.33 | 1.10 | 0.68 | 0.10 | 0.03 | 0.61 |
| V1 | (−0.333, 0.333, −0.333) | 0 | 0.028 | 0.47 | 0.94 | 0.69 | 0.03 | 0.07 | 0.69 |
| V1 | (0.333, 0.333, −0.333) | 3 | 0.026 | 0.53 | 0.95 | 0.85 | 0.08 | 0.02 | 0.41 |
| V1 | (−0.333, −0.333, 0.333) | 3 | 0.026 | 0.53 | 0.95 | 0.85 | 0.08 | 0.02 | 0.41 |
| V1 | (0, 0, 0.333) | 5 | 0.024 | 0.18 | 0.61 | 0.81 | 0.18 | 0.10 | 0.45 |
| V1 | (0, 0, −0.333) | 5 | 0.024 | 0.18 | 0.61 | 0.81 | 0.18 | 0.10 | 0.45 |
| V1 | (0.333, −0.333, 0) | 11 | 0.019 | 0.12 | 0.62 | 0.72 | 0.06 | 0.04 | 0.25 |
| V1 | (−0.333, 0.333, 0) | 11 | 0.019 | 0.12 | 0.62 | 0.72 | 0.06 | 0.04 | 0.25 |
| V2 | (0.333, −0.333, 0) | 13 | 0.018 | 1.21 | 1.63 | 0.58 | 0.16 | 0.17 | 0.75 |
| V2 | (−0.333, 0.333, 0) | 13 | 0.018 | 1.21 | 1.63 | 0.58 | 0.16 | 0.17 | 0.75 |
| V1 | (0, 0.333, 0.333) | 16 | 0.016 | 0.17 | 0.88 | 0.82 | 0.20 | 0.05 | 0.32 |
| V1 | (0, −0.333, −0.333) | 16 | 0.016 | 0.17 | 0.88 | 0.82 | 0.20 | 0.05 | 0.32 |
| V1 | (0.333, 0, 0.333) | 16 | 0.016 | 0.46 | 0.58 | 0.83 | 0.14 | 0.14 | 0.49 |
| V1 | (−0.333, 0, −0.333) | 16 | 0.016 | 0.46 | 0.58 | 0.83 | 0.14 | 0.14 | 0.49 |

The mean over all the levels is:

```
    0.53     0.33     0.09
    0.33     0.82     0.11
    0.09     0.11     0.71
```

These levels have 99% of the weight at the electrons' edge, with their potentials in eV:

| Level | k | ΔE (meV) | Weight | xx | yy | zz | yz | xz | xy |
| --- | --- | --- | --- | --- | --- | --- | --- | --- | --- |
| C1 | (0, 0, 0) | 0 | 0.955 | 0.46 | 0.24 | 0.66 | 0.06 | 0.04 | 0.26 |
| C1 | (0, 0, 0.333) | 120 | 0.017 | 0.67 | 0.44 | 0.12 | 0.13 | 0.08 | 0.24 |
| C1 | (0, 0, −0.333) | 120 | 0.017 | 0.67 | 0.44 | 0.12 | 0.13 | 0.08 | 0.24 |

The mean over all the levels is:

```
    0.47     0.26     0.04
    0.26     0.25     0.06
    0.04     0.06     0.63
```

#### Mobility from the Boltzmann equation

AMSET 0.6.0 sums each state's rate of scattering into all the others, weighted by the overlaps of their orbitals (from the strained runs' mesh, without spin–orbit coupling), and then solves the Boltzmann equation with each state's own time. It counts polar optical phonons, from the permittivities and the one effective phonon above; sound waves, from the deformation potentials and the elastic constants; their piezoelectric fields; and ionised dopants, screened by the carriers. The carriers aren't allowed to screen the phonons' fields. To shorten its table of energies, AMSET is given a gap of 25 kT at most, which shows in the Fermi levels that it prints and lets heat excite too many carriers. That can spoil the conductivity and the Seebeck coefficient of the lightest doping, of which only the mobility is used. The elastic constants from the calculation of the elasticity, in GPa, were:

```
   54.9     8.4     9.9    -0.1    -3.2     1.5
    8.4    52.9     8.9    -2.7     1.3    -4.0
    9.9     8.9    37.2    -3.1    -2.1    -1.3
   -0.1    -2.7    -3.1    14.8    -1.5     0.9
   -3.2     1.3    -2.1    -1.5    16.0    -0.7
    1.5    -4.0    -1.3     0.9    -0.7    17.3
```

The piezoelectric constants from the calculation of the infrared response, in C/m², with rows for x, y and z and columns for the strains xx, yy, zz, yz, xz and xy, were:

```
   -0.013     0.019    -0.002     0.001    -0.012     0.011
    0.002     0.008    -0.003    -0.011     0.001     0.026
   -0.010    -0.018    -0.026     0.004     0.002    -0.010
```

For electrons at 300 K the rates were summed on a 21×21×17 mesh. Its first doping is so light that it stands for the pure crystal, and a negative one means electrons. AMSET printed:

```
DOS parameters:
  ├── emin: -0.04 eV
  ├── emax: 1.26 eV
  ├── dos weight: 2
  └── n points: 301
Generating tetrahedral DOS:
  └── time: 0.2770 s
Intrinsic DOS Fermi level: 0.3231 eV
Calculated Fermi levels:
  conc [cm⁻³]    temp [K]    E_fermi [eV]
-------------  ----------  --------------
    -1.00e+15         300          0.3885
    -3.00e+17         300          0.5264
    -1.00e+18         300          0.5577
    -3.00e+18         300          0.5866
    -1.00e+19         300          0.6195
    -3.00e+19         300          0.6528
    -1.00e+20         300          0.6996
    -3.00e+20         300          0.7636
    -1.00e+21         300          0.8680
Calculated Fermi–Dirac cut-offs:
  ├── min: 0.615 eV
  └── max: 1.054 eV
Scattering mechanisms to be calculated: ADP, IMP, PIE, POP
Initializing deformation potential interpolator
Inverse screening length (β) and impurity concentration (Nᵢᵢ):
  conc [cm⁻³]    temp [K]    β² [a₀⁻²]    Nᵢᵢ [cm⁻³]
-------------  ----------  -----------  ------------
    -1.00e+15         300     5.61e-07      1.00e+15
    -3.00e+17         300     8.82e-05      3.00e+17
    -1.00e+18         300     2.92e-04      1.00e+18
    -3.00e+18         300     8.59e-04      3.00e+18
    -1.00e+19         300     2.69e-03      1.00e+19
    -3.00e+19         300     6.92e-03      3.00e+19
    -1.00e+20         300     1.63e-02      1.00e+20
    -3.00e+20         300     3.21e-02      3.00e+20
    -1.00e+21         300     7.35e-02      1.00e+21
Initializing POP scattering
  ├── average N_po: 0.3748
  ├── ω_po: 51.05 2π THz
  └── ħω: 0.0336 eV
Forking 16 processes to calculate scattering
  └── time: 0.6742 s
Scattering information:
  └── # ir k-points: 3749
Calculating rates for spin-up band 1
  ├── # k-points within Fermi–Dirac cut-offs: 0
  └── time: 0.0026 s
Calculating rates for spin-up band 2
  ├── # k-points within Fermi–Dirac cut-offs: 7497
  └── time: 767.4314 s
Calculating rates for spin-up band 3
  ├── # k-points within Fermi–Dirac cut-offs: 660
  └── time: 34.9716 s
Interpolating missing scattering rates
  └── time: 0.0766 s
Filling scattering rates [s⁻¹] outside FD cutoffs with:
  conc [cm⁻³]    temp [K]       ADP       IMP       PIE       POP
-------------  ----------  --------  --------  --------  --------
    -1.00e+15         300  5.33e+12  1.77e+11  1.72e+11  9.21e+14
    -3.00e+17         300  5.33e+12  5.52e+12  1.72e+11  9.21e+14
    -1.00e+18         300  5.33e+12  1.16e+13  1.72e+11  9.21e+14
    -3.00e+18         300  5.33e+12  2.25e+13  1.72e+11  9.20e+14
    -1.00e+19         300  5.33e+12  4.36e+13  1.72e+11  9.20e+14
    -3.00e+19         300  5.33e+12  7.29e+13  1.72e+11  9.18e+14
    -1.00e+20         300  5.33e+12  1.23e+14  1.72e+11  9.13e+14
    -3.00e+20         300  5.33e+12  1.91e+14  1.72e+11  9.02e+14
    -1.00e+21         300  5.33e+12  2.40e+14  1.72e+11  8.77e+14
Calculating conductivity, Seebeck, and electronic thermal conductivity
  └── time: 0.3505 s
Calculating overall mobility
  └── time: 0.1825 s
Average conductivity (σ), Seebeck (S) and mobility (μ) results:
  conc [cm⁻³]    temp [K]    σ [S/m]    S [µV/K]    μ [cm²/Vs]
-------------  ----------  ---------  ----------  ------------
    -1.00e+15         300   8.74e-02   -1.02e+03           3.8
    -3.00e+17         300   1.69e+01   -5.68e+02           3.5
    -1.00e+18         300   5.38e+01   -4.67e+02           3.4
    -3.00e+18         300   1.52e+02   -3.77e+02           3.2
    -1.00e+19         300   4.67e+02   -2.79e+02           2.9
    -3.00e+19         300   1.26e+03   -1.96e+02           2.6
    -1.00e+20         300   3.43e+03   -1.18e+02           2.1
    -3.00e+20         300   7.52e+03   -5.73e+01           1.6
    -1.00e+21         300   1.01e+04    5.88e+00           0.6
```

Without the dopants' scattering, the mobility that it returned for the pure crystal is, in cm²/(V s):

```
    4.06    -0.33    -0.05
   -0.33     3.80    -0.22
   -0.05    -0.22     3.42
```

Its mean is 3.76, and a coarser mesh of 17×17×13 gives 3.97. Single entries are less sure, and any that symmetry forbids come from the mesh. By how much the mobility falls as each cause's rates rise, the scattering is 100% by polar optical phonons, under 1% by sound waves' deformation of the bands and under 1% by sound waves' piezoelectric fields. With a mass of 1.30 mₑ the time between collisions is τ = μm/e = 2.8 fs. The thermal speed √(3kT/m) is 1.0 Å/fs, so the free path is 2.8 Å. That is no more than an atomic spacing, so the Boltzmann equation has failed here, and the value shows only that the mobility is low. AMSET's two meshes together took 1110 s on 16 CPUs (AMD EPYC).

| Electrons per cm³ | Fermi level into the band (eV) | μ xx | μ yy | μ zz | Mean μ | Mean without the dopants' scattering |
| --- | --- | --- | --- | --- | --- | --- |
| 3×10¹⁷ | −0.120 | 3.80 | 3.55 | 3.21 | 3.52 | 3.75 |
| 10¹⁸ | −0.089 | 3.63 | 3.39 | 3.06 | 3.36 | 3.73 |
| 3×10¹⁸ | −0.060 | 3.42 | 3.20 | 2.88 | 3.16 | 3.66 |
| 10¹⁹ | −0.027 | 3.16 | 2.95 | 2.64 | 2.92 | 3.45 |
| 3×10¹⁹ | +0.006 | 2.84 | 2.64 | 2.36 | 2.61 | 3.04 |
| 10²⁰ | +0.053 | 2.35 | 2.18 | 1.90 | 2.14 | 2.47 |
| 3×10²⁰ | +0.117 | 1.78 | 1.62 | 1.29 | 1.56 | 1.87 |
| 10²¹ | +0.222 | 0.821 | 0.697 | 0.373 | 0.631 | 0.818 |

For electrons at 600 K the rates were summed on a 15×15×11 mesh. Its first doping is so light that it stands for the pure crystal, and a negative one means electrons. AMSET printed:

```
Average conductivity (σ), Seebeck (S) and mobility (μ) results:
  conc [cm⁻³]    temp [K]    σ [S/m]    S [µV/K]    μ [cm²/Vs]
-------------  ----------  ---------  ----------  ------------
    -1.00e+15         600   3.64e-02   -1.08e+03           1.0
    -3.00e+17         600   4.56e+00   -6.71e+02           0.9
    -1.00e+18         600   1.50e+01   -5.69e+02           0.9
    -3.00e+18         600   4.41e+01   -4.75e+02           0.9
    -1.00e+19         600   1.42e+02   -3.73e+02           0.9
    -3.00e+19         600   4.03e+02   -2.81e+02           0.8
    -1.00e+20         600   1.19e+03   -1.83e+02           0.7
    -3.00e+20         600   2.72e+03   -9.88e+01           0.6
    -1.00e+21         600   4.28e+03   -6.20e+00           0.3
```

Without the dopants' scattering, the mobility that it returned for the pure crystal is, in cm²/(V s):

```
    1.08    -0.11    -0.02
   -0.11     0.99    -0.06
   -0.02    -0.06     0.83
```

Its mean is 0.964, and a coarser mesh of 11×11×9 gives 0.995. By how much the mobility falls as each cause's rates rise, the scattering is 100% by polar optical phonons, under 1% by sound waves' deformation of the bands and under 1% by sound waves' piezoelectric fields. With a mass of 1.70 mₑ the time between collisions is τ = μm/e = 0.93 fs. The thermal speed √(3kT/m) is 1.3 Å/fs, so the free path is 1.2 Å. That is no more than an atomic spacing, so the Boltzmann equation has failed here, and the value shows only that the mobility is low. AMSET's two meshes together took 386 s on 16 CPUs (AMD EPYC).

| Electrons per cm³ | Fermi level into the band (eV) | μ xx | μ yy | μ zz | Mean μ | Mean without the dopants' scattering |
| --- | --- | --- | --- | --- | --- | --- |
| 3×10¹⁷ | −0.303 | 1.06 | 0.970 | 0.814 | 0.948 | 0.963 |
| 10¹⁸ | −0.240 | 1.05 | 0.958 | 0.803 | 0.936 | 0.962 |
| 3×10¹⁸ | −0.183 | 1.03 | 0.939 | 0.786 | 0.917 | 0.958 |
| 10¹⁹ | −0.120 | 0.992 | 0.907 | 0.756 | 0.885 | 0.944 |
| 3×10¹⁹ | −0.061 | 0.942 | 0.860 | 0.711 | 0.838 | 0.907 |
| 10²⁰ | +0.010 | 0.841 | 0.763 | 0.616 | 0.740 | 0.808 |
| 3×10²⁰ | +0.088 | 0.661 | 0.591 | 0.444 | 0.565 | 0.626 |
| 10²¹ | +0.206 | 0.339 | 0.287 | 0.174 | 0.267 | 0.309 |

For electrons at 900 K the rates were summed on a 15×15×11 mesh. Its first doping is so light that it stands for the pure crystal, and a negative one means electrons. AMSET printed:

```
Average conductivity (σ), Seebeck (S) and mobility (μ) results:
  conc [cm⁻³]    temp [K]    σ [S/m]    S [µV/K]    μ [cm²/Vs]
-------------  ----------  ---------  ----------  ------------
    -1.00e+15         900   2.10e-02   -1.01e+03           0.4
    -3.00e+17         900   1.90e+00   -7.17e+02           0.4
    -1.00e+18         900   6.30e+00   -6.14e+02           0.4
    -3.00e+18         900   1.87e+01   -5.20e+02           0.4
    -1.00e+19         900   6.08e+01   -4.17e+02           0.4
    -3.00e+19         900   1.75e+02   -3.23e+02           0.4
    -1.00e+20         900   5.31e+02   -2.21e+02           0.3
    -3.00e+20         900   1.29e+03   -1.28e+02           0.3
    -1.00e+21         900   2.31e+03   -2.52e+01           0.1
```

Without the dopants' scattering, the mobility that it returned for the pure crystal is, in cm²/(V s):

```
    0.46    -0.06    -0.01
   -0.06     0.41    -0.03
   -0.01    -0.03     0.33
```

Its mean is 0.399, and a coarser mesh of 11×11×9 gives 0.404. By how much the mobility falls as each cause's rates rise, the scattering is 100% by polar optical phonons, under 1% by sound waves' deformation of the bands and under 1% by sound waves' piezoelectric fields. With a mass of 2.36 mₑ the time between collisions is τ = μm/e = 0.54 fs. The thermal speed √(3kT/m) is 1.3 Å/fs, so the free path is 0.71 Å. That is no more than an atomic spacing, so the Boltzmann equation has failed here, and the value shows only that the mobility is low. AMSET's two meshes together took 730 s on 16 CPUs (AMD EPYC).

| Electrons per cm³ | Fermi level into the band (eV) | μ xx | μ yy | μ zz | Mean μ | Mean without the dopants' scattering |
| --- | --- | --- | --- | --- | --- | --- |
| 3×10¹⁷ | −0.515 | 0.456 | 0.410 | 0.322 | 0.396 | 0.399 |
| 10¹⁸ | −0.422 | 0.453 | 0.407 | 0.320 | 0.393 | 0.399 |
| 3×10¹⁸ | −0.336 | 0.448 | 0.402 | 0.316 | 0.389 | 0.398 |
| 10¹⁹ | −0.242 | 0.438 | 0.393 | 0.307 | 0.379 | 0.395 |
| 3×10¹⁹ | −0.155 | 0.422 | 0.378 | 0.293 | 0.364 | 0.386 |
| 10²⁰ | −0.056 | 0.387 | 0.345 | 0.263 | 0.332 | 0.357 |
| 3×10²⁰ | +0.045 | 0.320 | 0.281 | 0.205 | 0.269 | 0.293 |
| 10²¹ | +0.185 | 0.181 | 0.153 | 0.0988 | 0.144 | 0.162 |

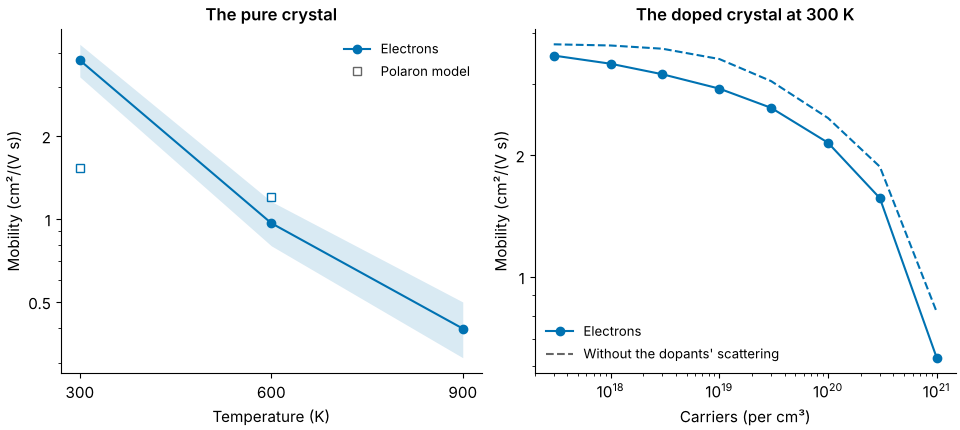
The mobility of electrons in ordering F1-3 of TaBi6SbF40 (F1), from the Boltzmann equation with calculated scattering rates. Lines are means over the three directions, and the shading on the left runs from the worst direction to the best. Open squares are the polaron model's values, which count polar phonons alone and keep the mass at 300 K. On the right each carrier comes from one singly charged dopant. The free path is too short for the Boltzmann equation for electrons at 300, 600 and 900 K.

#### Rates of scattering

A carrier can emit a polar phonon only once it has that much energy, so that rate steps up there. Dopants scatter slow carriers most.

At 300 K AMSET returned these rates for electrons, per ps, averaged over the states in each range of energy. The dopants' are for 10¹⁹ per cm³.

| Energy from the edge (eV) | States | Deformation | Dopants | Piezoelectric | Polar phonons |
| --- | --- | --- | --- | --- | --- |
| 0.006 | 13 | 0.120 | 110 | 0.373 | 200 |
| 0.015 | 20 | 0.249 | 102 | 0.217 | 192 |
| 0.023 | 36 | 0.327 | 80.4 | 0.165 | 187 |
| 0.034 | 32 | 0.465 | 62.5 | 0.139 | 210 |
| 0.043 | 54 | 0.546 | 52.1 | 0.118 | 438 |
| 0.053 | 48 | 0.713 | 43.5 | 0.111 | 522 |
| 0.062 | 54 | 0.774 | 38.1 | 0.100 | 562 |
| 0.073 | 74 | 0.983 | 32.9 | 0.0940 | 602 |
| 0.082 | 74 | 1.05 | 29.9 | 0.0899 | 613 |
| 0.092 | 54 | 1.24 | 26.8 | 0.0870 | 621 |
| 0.102 | 84 | 1.33 | 25.0 | 0.0847 | 637 |
| 0.111 | 110 | 1.62 | 22.8 | 0.0823 | 646 |
| 0.121 | 86 | 1.68 | 21.9 | 0.0838 | 650 |
| 0.131 | 88 | 1.88 | 21.0 | 0.0825 | 666 |
| 0.141 | 128 | 2.23 | 19.8 | 0.0828 | 680 |
| 0.150 | 140 | 2.42 | 20.4 | 0.0861 | 701 |
| 0.161 | 120 | 2.67 | 22.6 | 0.0917 | 709 |
| 0.170 | 128 | 3.04 | 27.2 | 0.108 | 716 |
| 0.179 | 198 | 3.71 | 41.7 | 0.146 | 726 |
| 0.189 | 164 | 4.07 | 40.5 | 0.146 | 748 |
| 0.199 | 220 | 4.51 | 31.0 | 0.130 | 780 |
| 0.209 | 176 | 4.94 | 25.3 | 0.117 | 827 |
| 0.218 | 224 | 5.46 | 24.2 | 0.120 | 904 |
| 0.228 | 224 | 5.94 | 24.5 | 0.120 | 932 |

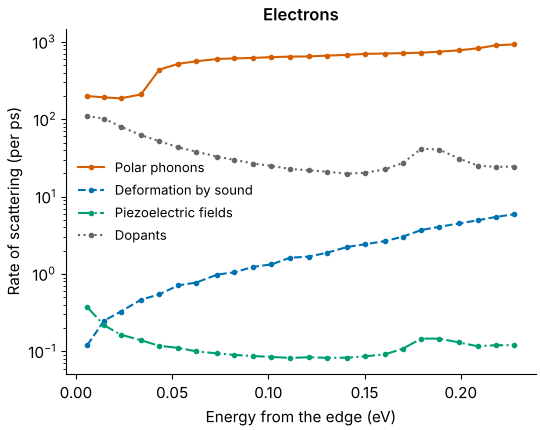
The rates at which electrons in ordering F1-3 of TaBi6SbF40 (F1) are scattered at 300 K, by cause, averaged over the states at each energy. The dopants' rate is for the doping that the table gives.

#### The undoped crystal, and its dopants

A band holds carriers as N = 2(m kT/2πħ²)^(3/2) levels at its edge would, with m the density-of-states mass above. Heat then excites nᵢ = √(N_c N_v) exp(−E_g/2kT) of each kind. The gap is 2.609 + 3.942 = 6.551 eV, with the correction from the dielectric-dependent hybrid of r²SCAN, and is kept at its value for atoms at rest. Hybrids differ in how much exact exchange they mix in, and so in the gap. In the calculation of this polymorph's optics, HSE06 widens it by 3.997 − 2.597 = 1.400 eV. That would multiply nᵢ at 300 K by exp((3.942 − 1.400) eV/2kT), which is about 2.2×10²¹, and shows how uncertain nᵢ is.

| T (K) | N_c (per cm³) | N_v (per cm³) | E_g/2kT | nᵢ (per cm³) | Fermi level above the valence top (eV) |
| --- | --- | --- | --- | --- | --- |
| 300 | 3.33×10¹⁹ | 2.73×10²¹ | 126.69 | 2.87×10⁻³⁵ | 3.332 |
| 600 | 1.11×10²⁰ | 6.54×10²¹ | 63.35 | 2.63×10⁻⁷ | 3.381 |
| 900 | 2.37×10²⁰ | 1.08×10²² | 42.23 | 731 | 3.423 |

A singly charged donor that kept the band's shape would hold one of its electrons as a hydrogen atom does. With the mean static permittivity of 6.648, it is bound by 13.606 eV × 1.30/6.648² = 400 meV, at a radius of 0.529 Å × 6.648/1.30 = 2.7 Å. That is under 5 Å, too small for this picture, so the real level depends on the dopant and is likely to be deep.

Doping fills the band, which moves the absorption edge up once the Fermi level is inside it, and the free carriers reflect light below their plasma energy ħ√((σ/τ)/(ε_vac ε∞)), where ε_vac is the vacuum's permittivity. Carriers with a mass over 3 are left out. With a mean ε∞ of 2.58, at 300 K:

| Carriers | Per cm³ | Fermi level into the band (eV) | Mean σ/τ (10¹⁶ S/(m s)) | Plasma energy (eV) |
| --- | --- | --- | --- | --- |
| electrons | 10¹⁸ | −0.090 | 2.17 | 0.0203 |
| electrons | 10¹⁹ | −0.029 | 21.5 | 0.0638 |
| electrons | 10²⁰ | +0.052 | 199 | 0.194 |
| electrons | 10²¹ | +0.221 | 951 | 0.424 |

#### The Hall effect

With one kind of carrier alone, a Hall measurement gives n/r in place of the carriers' density n. With one time between collisions, the factor r is 1 for a single parabolic band, and departs from it where bands are warped or where light and heavy carriers conduct together. The sums were taken on a mesh of 63×63×49. For each carrier, S is the sum of v²(−∂f/∂E) along an axis, in 1/mₑ, and A is that of the slopes times the band's curvature in the plane of two axes, in 1/mₑ². For a field along axis 3, r₃ = A₁₂/(S₁S₂), and likewise for the others. None is given where the carriers would have to move along an axis with a mass over 3, since they would hop. A time that changes with energy would raise r. The fit and these sums took 38 s on 16 CPUs (AMD EPYC).

For electrons, axes 1, 2 and 3 lie along [−1 1 0], [2 2 −1] and [1 1 1].

| T (K) | Per cm³ | S₁ | S₂ | S₃ | A₂₃ | A₁₃ | A₁₂ | r₁ | r₂ | r₃ |
| --- | --- | --- | --- | --- | --- | --- | --- | --- | --- | --- |
| 300 | 10¹⁷ | 0.8925 | 0.7601 | 0.6547 | 0.5057 | 0.5922 | 0.6864 | 1.02 | 1.01 | 1.01 |
| 300 | 10¹⁹ | 0.8857 | 0.7535 | 0.6484 | 0.4967 | 0.5823 | 0.6754 | 1.02 | 1.01 | 1.01 |
| 300 | 10²⁰ | 0.8304 | 0.6981 | 0.5942 | 0.4251 | 0.5033 | 0.5893 | 1.02 | 1.02 | 1.02 |
| 600 | 10¹⁷ | 0.7160 | 0.5760 | 0.4757 | 0.3171 | 0.3840 | 0.4587 | 1.16 | 1.13 | 1.11 |
| 600 | 10¹⁹ | 0.7113 | 0.5711 | 0.4709 | 0.3121 | 0.3785 | 0.4526 | 1.16 | 1.13 | 1.11 |
| 600 | 10²⁰ | 0.6707 | 0.5286 | 0.4295 | 0.2701 | 0.3321 | 0.4019 | 1.19 | 1.15 | 1.13 |
| 900 | 10¹⁷ | 0.5379 | 0.4073 | 0.3239 | 0.1905 | 0.2386 | 0.2925 | 1.45 | 1.37 | 1.33 |
| 900 | 10¹⁹ | 0.5348 | 0.4043 | 0.3211 | 0.1880 | 0.2358 | 0.2893 | 1.45 | 1.37 | 1.34 |
| 900 | 10²⁰ | 0.5073 | 0.3775 | 0.2966 | 0.1667 | 0.2116 | 0.2620 | 1.49 | 1.41 | 1.37 |

### The polymorph's means

Each ordering counts by the share that it stands for at 300 K, among those that have the value.

| Ordering | Share | Holes' mass | Electrons' mass | Electrons' mobility |
| --- | --- | --- | --- | --- |
| F1-1 | 0.282 | 65.2 | 1.30 | none |
| F1-3 | 0.364 | 57.7 | 1.30 | 3.76 |
| Mean | 0.646 | none | 1.30 | 3.76 |

#### Limits

A mass's error bar is its largest change when a tenth of the k-points is left out of the fit. An error bar on a value with calculated scattering is its change on a coarser mesh. That covers the sampling alone, and not the functional or the model. No Boltzmann mobility of F1-1 is given for holes. The holes' conductivity mass is over 3 electron masses, so they would go only about an atomic spacing between collisions, and band transport doesn't describe them. No Boltzmann mobility of F1-1 is given for electrons. It would need the elastic constants of this cell from DFT. Scattering by optical phonons' short-range forces, by other defects and by grain boundaries is left out, which makes a mobility too high. AMSET counts each collision with a polar phonon in full, though most only deflect a carrier slightly, which makes it too low. These mobilities are of carriers that stay in their bands. One that traps itself on a site hops in every direction, and its band's mobility then doesn't apply. AMSET can't tell whether that happens. Whether the crystal can be doped is a question for its defects.

## The gap against temperature of TaBi6SbF40 in polymorph F1

Structure: F1-3 (Cm), 48 atoms, which stands for 36% of the polymorph's weight at 300 K; these results are for that ordering alone

Atoms move even at 0 K, and that moves the band edges. The shift is found here by freezing the motion. In a supercell every phonon is given its root mean square amplitude at a temperature, with a random sign, and DFT gives the levels of that one arrangement. Each pattern of signs is calculated forward and reversed, which cancels every term that is odd in the displacements, and several patterns show how much is left of the cross terms between modes. The same signs serve at every temperature. Freezing the atoms is sound between levels that lie far more than a phonon's energy apart, and is rough for closer ones.

The levels are from VASP with r²SCAN+rVV10 at a cutoff of 500 eV. The density is summed at the one wave vector (¼, ¼, ¼) of the supercell, which can split degenerate levels a little, and the wave vectors of the band edges are added with no weight. The weighted point alone sets the Fermi level, so the occupations that VASP prints at the others mean nothing, and the edges are found by counting bands. Only differences from the same supercell at rest are used. A single edge's shift is measured from the cell's mean electrostatic potential, and only the gap's is free of that reference.

### The supercells and their phonons

A displaced supercell samples only the phonons whose waves fit it, so it should be wide in every direction. Among the multiples of the cell of its size, the roundest was taken, and a smaller one to show how much the size matters.

| Supercell | Atoms | Rows, in the cell's vectors | Lengths (Å) | Volume (Å³) |
| --- | --- | --- | --- | --- |
| Main | 144 | 1 1 1; 0 −1 1; 1 0 −1 | 12.40, 13.68, 13.68 | 1968 |
| Small | 48 | 0 −1 0; −1 0 0; 0 0 −1 | 8.56, 8.56, 9.85 | 656 |

The phonons come from PET-MAD, a potential learned from r²SCAN, which is the one meant here unless another is named, by displacements of 0.02 Å at DFT's lattice. Its atoms were first relaxed, and moved by at most 0.068 Å. The modes are then laid on DFT's own positions. All of that took 1631 s of wall time on 16 virtual x86-64 CPUs (AMD EPYC), loading included. The main supercell has 429 modes besides the translations, all real. Their frequencies in THz are:

```
1.04 1.04 1.05 1.09 1.09 1.10 1.15 1.15 1.20 1.20 1.22 1.25 1.25 1.32 1.32 1.33
1.33 1.42 1.43 1.43 1.49 1.53 1.53 1.55 1.55 1.55 1.63 1.65 1.65 1.67 1.72 1.72
1.73 1.77 1.77 1.78 1.83 1.84 1.84 1.85 1.96 1.96 1.96 1.98 2.05 2.05 2.08 2.08
2.12 2.13 2.13 2.38 2.44 2.52 2.52 2.53 2.55 2.57 2.57 2.59 2.59 2.62 2.66 2.66
2.71 2.76 2.76 2.79 2.79 2.79 2.87 2.87 2.88 2.88 2.92 2.92 2.94 2.94 3.01 3.01
3.01 3.07 3.11 3.11 3.12 3.12 3.15 3.15 3.18 3.19 3.19 3.21 3.23 3.28 3.28 3.33
3.33 3.35 3.35 3.35 3.42 3.42 3.48 3.52 3.53 3.56 3.56 3.63 3.63 3.63 3.67 3.72
3.72 3.77 3.82 3.82 3.86 3.87 3.87 3.89 3.89 3.89 3.94 3.97 3.97 4.00 4.00 4.02
4.05 4.06 4.06 4.10 4.10 4.10 4.12 4.12 4.25 4.25 4.25 4.27 4.32 4.32 4.32 4.35
4.38 4.38 4.40 4.41 4.41 4.46 4.46 4.47 4.52 4.53 4.53 4.66 4.70 4.70 4.72 4.75
4.75 4.80 4.81 4.85 4.85 4.86 4.86 4.87 4.88 4.91 4.91 4.94 5.00 5.04 5.09 5.09
5.13 5.13 5.15 5.15 5.18 5.24 5.28 5.28 5.29 5.29 5.34 5.34 5.41 5.41 5.43 5.44
5.44 5.44 5.47 5.47 5.47 5.51 5.51 5.55 5.57 5.57 5.64 5.67 5.67 5.70 5.72 5.72
5.72 5.74 5.74 5.79 5.79 5.79 5.84 5.90 5.90 5.97 6.05 6.06 6.07 6.07 6.08 6.12
6.12 6.17 6.17 6.23 6.23 6.25 6.25 6.37 6.37 6.37 6.38 6.38 6.40 6.48 6.48 6.51
6.52 6.54 6.57 6.57 6.60 6.60 6.61 6.61 6.67 6.76 6.76 6.81 6.86 6.86 6.87 6.87
6.88 6.90 6.93 6.94 6.94 6.95 6.96 6.96 7.00 7.05 7.05 7.11 7.12 7.12 7.12 7.14
7.14 7.19 7.21 7.21 7.21 7.21 7.26 7.30 7.34 7.34 7.38 7.44 7.44 7.58 7.58 7.59
7.85 7.86 7.86 7.88 7.88 7.92 8.03 8.11 8.11 8.13 8.19 8.19 8.22 8.25 8.25 8.51
8.51 8.51 8.61 8.61 8.64 12.05 12.05 12.07 12.09 12.09 12.12 13.65 13.69 13.74 13.74 13.77
13.77 13.86 13.91 14.00 14.00 14.21 14.21 14.74 14.90 14.90 15.09 15.19 15.19 16.87 16.91 16.91
17.04 17.04 17.05 17.05 17.05 17.07 17.10 17.11 17.11 17.19 17.20 17.20 17.22 17.23 17.23 17.43
17.43 17.43 17.51 17.51 17.52 17.61 17.61 17.62 17.63 17.63 17.63 17.67 17.70 17.71 17.71 17.74
17.74 17.79 17.82 17.84 17.84 17.89 17.89 17.93 17.97 17.97 17.97 18.02 18.02 18.07 18.12 18.16
18.16 18.17 18.17 18.19 18.19 18.19 18.31 18.36 18.36 18.37 18.40 18.40 18.48 18.50 18.50 18.57
18.62 18.62 18.65 18.65 18.75 18.95 18.99 18.99 19.77 19.89 19.89 20.09 20.09 20.10 20.14 20.25
20.25 20.26 20.31 20.31 20.92 21.02 21.02 21.20 21.20 21.21 22.06 22.07 22.07
```

A mode of angular frequency ω has the mean square amplitude σ² = (ħ/2ω) coth(ħω/2kT), in coordinates weighted by the square root of the mass. Summed over the modes, that gives each element's root mean square displacement along one axis, in pm:

| T (K) | F | Sb | Ta | Bi |
| --- | --- | --- | --- | --- |
| 0 | 7.0 | 3.5 | 3.3 | 3.2 |
| 75 | 8.2 | 4.7 | 4.7 | 4.7 |
| 150 | 10.3 | 6.2 | 6.4 | 6.4 |
| 300 | 13.9 | 8.6 | 9.0 | 8.9 |
| 600 | 19.4 | 12.2 | 12.7 | 12.6 |

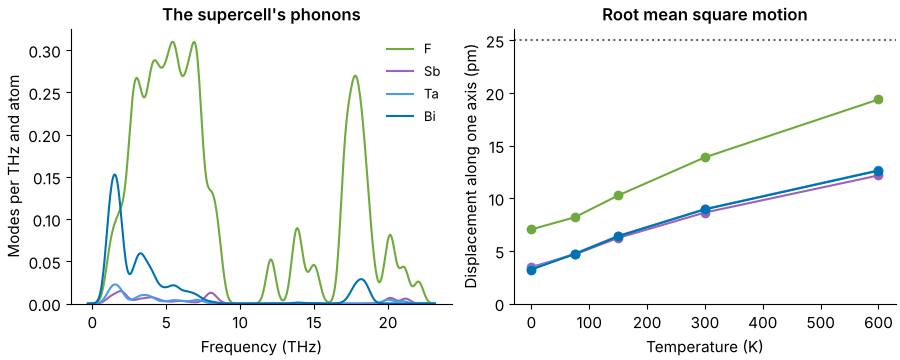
The phonons from which the supercell of 144 atoms is displaced, divided among the elements by their shares of each mode's kinetic energy (left), and each element's harmonic motion (right). Temperatures at which any element passes the dotted line aren't used.

Harmonic motion is taken as a guide only up to 25 pm, and the supercells are displaced as at 0, 300 and 600 K.

### The main supercell, of 144 atoms

At rest its 1230 electrons fill 615 bands. VASP's settings, its cycles and its levels round the gap were:

```
ENCUT = 500
EDIFF = 4.32e-05
NBANDS = 745
ISMEAR = 0
SIGMA = 0.02
METAGGA = R2SCAN
LUSE_VDW = True
BPARAM = 11.95
CPARAM = 0.0093
ISYM = -1
```

```
       N       E                     dE             d eps       ncg     rms          rms(c)
DAV:   1    -0.192555853182E+04   -0.19256E+04   -0.20418E+01  7815   0.256E+01    0.543E+01
DAV:   2    -0.192528799125E+04    0.27054E+00   -0.25939E+00  8850   0.909E+00    0.424E+01
DAV:   3    -0.192553906422E+04   -0.25107E+00   -0.17291E+00  8700   0.997E+00    0.256E+01
DAV:   4    -0.192528809337E+04    0.25097E+00   -0.10018E+00  8940   0.815E+00    0.386E+00
DAV:   5    -0.192529709329E+04   -0.89999E-02   -0.10499E-01  8325   0.869E-01    0.117E+00
DAV:   6    -0.192529655055E+04    0.54274E-03   -0.52558E-03  8505   0.281E-01    0.778E-01
DAV:   7    -0.192529670769E+04   -0.15714E-03   -0.99813E-04  7155   0.118E-01    0.266E-01
DAV:   8    -0.192529666033E+04    0.47361E-04   -0.16968E-04  4695   0.122E-01    0.307E-02
DAV:   9    -0.192529658573E+04    0.74597E-04   -0.97803E-05  3210   0.610E-02    0.143E-02
DAV:  10    -0.192529657209E+04    0.13647E-04   -0.38562E-05  3135   0.589E-02    0.935E-03
DAV:  11    -0.192529656135E+04    0.10737E-04   -0.22404E-05  2760   0.464E-02    0.516E-03
DAV:  12    -0.192529656075E+04    0.59651E-06   -0.17926E-05  2820   0.368E-02
   1 F= -.19252966E+04 E0= -.19252966E+04  d E =0.000000E+00
```

```
 k-point     2 :       0.3333    0.0000    0.3334
  band No.  band energies     occupation
    610      -2.5582      2.00000
    611      -2.5572      2.00000
    612      -2.5463      2.00000
    613      -2.5463      2.00000
    614      -2.5374      2.00000
    615      -2.5212      2.00000
    616       0.2727      0.00000
    617       0.3560      0.00000
    618       0.4070      0.00000
    619       0.5834      0.00000
    620       0.6354      0.00000
    621       0.6410      0.00000
 k-point     3 :       0.0000    0.0000    0.0000
  band No.  band energies     occupation
    610      -2.5689      2.00000
    611      -2.5688      2.00000
    612      -2.5453      2.00000
    613      -2.5406      2.00000
    614      -2.5382      2.00000
    615      -2.5381      2.00000
    616       0.0838      0.00000
    617       0.4573      0.00000
    618       0.4573      0.00000
    619       0.6078      0.00000
    620       0.6511      0.00000
    621       0.6511      0.00000
```
The first 33 valence levels, from the gap outwards: −2.5212 −2.5374 −2.5463 −2.5463 −2.5572 −2.5582 −2.5735 −2.5883 −2.5884 −2.6016 −2.6053 −2.6063 −2.6181 −2.6207 −2.6234 −2.6334 −2.6365 −2.6495 −2.6520 −2.6525 −2.6536 −2.6637 −2.6702 −2.6749 −2.6836 −2.6853 −2.6871 −2.6923 −2.6990 −2.7003 −2.7023 −2.7091 −2.7096

In the supercell's zone the valence edge lies at (0.333, 0, 0.333), and the conduction edge at Γ. The gap at rest is 0.0838 − (−2.5212) = 2.6050 eV, the energy is −1925.2966 eV, and the root mean square force 0.006 eV/Å.

Vibrations mix levels that are closer than a phonon's energy, which here reaches 91 meV. So each edge is followed as the mean of a group of levels, cut off at the widest spacing that starts within 91 meV of the edge and ends beyond 35 meV. That is the mean of 6 levels within 0.037 eV for the valence edge, at −2.5444 eV, and one level for the conduction edge, at 0.0838 eV. Their separation at rest is 2.6282 eV, and its change is taken as the gap's shift.

#### Main supercell at 0 K

Pattern 1, forward: 12 cycles, energy −1921.5618 eV, root mean square force 0.683 eV/Å.

```
 k-point     2 :       0.3333    0.0000    0.3334
  band No.  band energies     occupation
    610      -2.3570      2.00000
    611      -2.3221      2.00000
    612      -2.3085      2.00000
    613      -2.3002      2.00000
    614      -2.2813      2.00000
    615      -2.2559      2.00000
    616       0.1323      0.00000
    617       0.2455      0.00000
    618       0.3027      0.00000
    619       0.5321      0.00000
    620       0.5698      0.00000
    621       0.7166      0.00000
 k-point     3 :       0.0000    0.0000    0.0000
  band No.  band energies     occupation
    610      -2.3528      2.00000
    611      -2.3146      2.00000
    612      -2.3097      2.00000
    613      -2.3026      2.00000
    614      -2.2822      2.00000
    615      -2.2578      2.00000
    616      -0.0113      0.00000
    617       0.2904      0.00000
    618       0.3439      0.00000
    619       0.5505      0.00000
    620       0.6064      0.00000
    621       0.7354      0.00000
```
The first 33 valence levels, from the gap outwards: −2.2559 −2.2813 −2.3002 −2.3085 −2.3221 −2.3570 −2.3772 −2.3887 −2.4025 −2.4105 −2.4135 −2.4267 −2.4313 −2.4491 −2.4561 −2.4621 −2.4863 −2.4949 −2.5092 −2.5154 −2.5179 −2.5316 −2.5418 −2.5540 −2.5609 −2.5727 −2.5779 −2.5855 −2.5926 −2.6038 −2.6122 −2.6230 −2.6305

Pattern 1, reversed: 12 cycles, energy −1921.4787 eV, root mean square force 0.719 eV/Å.

```
 k-point     2 :       0.3333    0.0000    0.3334
  band No.  band energies     occupation
    610      -2.2737      2.00000
    611      -2.2635      2.00000
    612      -2.2256      2.00000
    613      -2.2083      2.00000
    614      -2.1913      2.00000
    615      -2.1027      2.00000
    616       0.0227      0.00000
    617       0.2498      0.00000
    618       0.4062      0.00000
    619       0.4506      0.00000
    620       0.6200      0.00000
    621       0.8027      0.00000
 k-point     3 :       0.0000    0.0000    0.0000
  band No.  band energies     occupation
    610      -2.2754      2.00000
    611      -2.2604      2.00000
    612      -2.2235      2.00000
    613      -2.2095      2.00000
    614      -2.1891      2.00000
    615      -2.1024      2.00000
    616      -0.0713      0.00000
    617       0.2459      0.00000
    618       0.4313      0.00000
    619       0.5043      0.00000
    620       0.6333      0.00000
    621       0.7950      0.00000
```
The first 33 valence levels, from the gap outwards: −2.1027 −2.1913 −2.2083 −2.2256 −2.2635 −2.2737 −2.3093 −2.3558 −2.3653 −2.3813 −2.3939 −2.4192 −2.4288 −2.4478 −2.4612 −2.4691 −2.4795 −2.4847 −2.4973 −2.5080 −2.5176 −2.5241 −2.5399 −2.5509 −2.5614 −2.5682 −2.5735 −2.5848 −2.5871 −2.5955 −2.6055 −2.6141 −2.6229

Pattern 2, forward: 12 cycles, energy −1921.5759 eV, root mean square force 0.686 eV/Å.

```
 k-point     2 :       0.3333    0.0000    0.3334
  band No.  band energies     occupation
    610      -2.2987      2.00000
    611      -2.2739      2.00000
    612      -2.2332      2.00000
    613      -2.2323      2.00000
    614      -2.2099      2.00000
    615      -2.1798      2.00000
    616       0.0299      0.00000
    617       0.1783      0.00000
    618       0.2291      0.00000
    619       0.3840      0.00000
    620       0.6247      0.00000
    621       0.6778      0.00000
 k-point     3 :       0.0000    0.0000    0.0000
  band No.  band energies     occupation
    610      -2.2934      2.00000
    611      -2.2694      2.00000
    612      -2.2373      2.00000
    613      -2.2299      2.00000
    614      -2.2047      2.00000
    615      -2.1788      2.00000
    616      -0.0806      0.00000
    617       0.2133      0.00000
    618       0.2392      0.00000
    619       0.4042      0.00000
    620       0.6562      0.00000
    621       0.6848      0.00000
```
The first 33 valence levels, from the gap outwards: −2.1798 −2.2099 −2.2323 −2.2332 −2.2739 −2.2987 −2.3201 −2.3405 −2.3474 −2.3804 −2.3925 −2.4005 −2.4189 −2.4256 −2.4404 −2.4478 −2.4580 −2.4719 −2.4798 −2.4891 −2.5019 −2.5119 −2.5185 −2.5233 −2.5268 −2.5373 −2.5502 −2.5567 −2.5647 −2.5702 −2.5835 −2.5875 −2.6015

Pattern 2, reversed: 12 cycles, energy −1921.4848 eV, root mean square force 0.716 eV/Å.

```
 k-point     2 :       0.3333    0.0000    0.3334
  band No.  band energies     occupation
    610      -2.3062      2.00000
    611      -2.2931      2.00000
    612      -2.2753      2.00000
    613      -2.2543      2.00000
    614      -2.2498      2.00000
    615      -2.2083      2.00000
    616       0.1912      0.00000
    617       0.2921      0.00000
    618       0.4273      0.00000
    619       0.4772      0.00000
    620       0.5105      0.00000
    621       0.7570      0.00000
 k-point     3 :       0.0000    0.0000    0.0000
  band No.  band energies     occupation
    610      -2.3010      2.00000
    611      -2.2935      2.00000
    612      -2.2793      2.00000
    613      -2.2572      2.00000
    614      -2.2500      2.00000
    615      -2.2082      2.00000
    616       0.0354      0.00000
    617       0.3555      0.00000
    618       0.4598      0.00000
    619       0.5042      0.00000
    620       0.5252      0.00000
    621       0.7931      0.00000
```
The first 33 valence levels, from the gap outwards: −2.2083 −2.2498 −2.2543 −2.2753 −2.2931 −2.3062 −2.3234 −2.3420 −2.3548 −2.3874 −2.4023 −2.4167 −2.4292 −2.4319 −2.4523 −2.4629 −2.4888 −2.4959 −2.5033 −2.5098 −2.5240 −2.5262 −2.5423 −2.5489 −2.5525 −2.5547 −2.5709 −2.5808 −2.5862 −2.5980 −2.6008 −2.6119 −2.6193

Pattern 3, forward: 12 cycles, energy −1921.5770 eV, root mean square force 0.661 eV/Å.

```
 k-point     2 :       0.3333    0.0000    0.3334
  band No.  band energies     occupation
    610      -2.2906      2.00000
    611      -2.2748      2.00000
    612      -2.2652      2.00000
    613      -2.2158      2.00000
    614      -2.1872      2.00000
    615      -2.0551      2.00000
    616       0.1252      0.00000
    617       0.2226      0.00000
    618       0.2821      0.00000
    619       0.4323      0.00000
    620       0.5391      0.00000
    621       0.5694      0.00000
 k-point     3 :       0.0000    0.0000    0.0000
  band No.  band energies     occupation
    610      -2.2803      2.00000
    611      -2.2768      2.00000
    612      -2.2658      2.00000
    613      -2.2181      2.00000
    614      -2.1841      2.00000
    615      -2.0554      2.00000
    616      -0.0354      0.00000
    617       0.2893      0.00000
    618       0.3159      0.00000
    619       0.4485      0.00000
    620       0.5733      0.00000
    621       0.5857      0.00000
```
The first 33 valence levels, from the gap outwards: −2.0551 −2.1872 −2.2158 −2.2652 −2.2748 −2.2906 −2.3041 −2.3249 −2.3359 −2.3724 −2.3959 −2.4190 −2.4290 −2.4423 −2.4466 −2.4569 −2.4751 −2.4827 −2.4952 −2.5057 −2.5155 −2.5330 −2.5407 −2.5524 −2.5600 −2.5698 −2.5759 −2.5796 −2.5900 −2.6011 −2.6081 −2.6132 −2.6189

Pattern 3, reversed: 12 cycles, energy −1921.4696 eV, root mean square force 0.692 eV/Å.

```
 k-point     2 :       0.3333    0.0000    0.3334
  band No.  band energies     occupation
    610      -2.3792      2.00000
    611      -2.3433      2.00000
    612      -2.3280      2.00000
    613      -2.3098      2.00000
    614      -2.2090      2.00000
    615      -2.1006      2.00000
    616       0.1280      0.00000
    617       0.2581      0.00000
    618       0.3476      0.00000
    619       0.5553      0.00000
    620       0.6146      0.00000
    621       0.7213      0.00000
 k-point     3 :       0.0000    0.0000    0.0000
  band No.  band energies     occupation
    610      -2.3781      2.00000
    611      -2.3429      2.00000
    612      -2.3290      2.00000
    613      -2.3106      2.00000
    614      -2.2031      2.00000
    615      -2.0996      2.00000
    616      -0.0057      0.00000
    617       0.3064      0.00000
    618       0.3960      0.00000
    619       0.5639      0.00000
    620       0.6232      0.00000
    621       0.7073      0.00000
```
The first 33 valence levels, from the gap outwards: −2.1006 −2.2090 −2.3098 −2.3280 −2.3433 −2.3792 −2.3850 −2.3939 −2.4064 −2.4120 −2.4203 −2.4229 −2.4403 −2.4504 −2.4638 −2.4717 −2.4843 −2.5086 −2.5199 −2.5266 −2.5423 −2.5523 −2.5563 −2.5724 −2.5817 −2.5864 −2.5982 −2.6037 −2.6120 −2.6213 −2.6306 −2.6325 −2.6378

| Pattern | Separation, forward (eV) | Reversed (eV) | Their mean (eV) | Less that at rest (meV) | Valence edge's shift (meV) | Conduction edge's shift (meV) |
| --- | --- | --- | --- | --- | --- | --- |
| 1 | 2.2929 | 2.1396 | 2.2162 | −412.0 | +286.9 | −125.1 |
| 2 | 2.1574 | 2.2999 | 2.2286 | −399.6 | +293.2 | −106.4 |
| 3 | 2.1794 | 2.2726 | 2.2260 | −402.2 | +297.9 | −104.3 |

The mean shift of the gap is −404.6 meV, with a standard error of 3.8 meV over the 3 patterns.

#### Main supercell at 300 K

Pattern 1, forward: 12 cycles, energy −1918.0482 eV, root mean square force 0.757 eV/Å.

```
 k-point     2 :       0.3333    0.0000    0.3334
  band No.  band energies     occupation
    610      -2.2151      2.00000
    611      -2.1723      2.00000
    612      -2.1531      2.00000
    613      -2.1318      2.00000
    614      -2.0742      2.00000
    615      -1.9513      2.00000
    616       0.0986      0.00000
    617       0.1892      0.00000
    618       0.2414      0.00000
    619       0.4424      0.00000
    620       0.5244      0.00000
    621       0.5756      0.00000
 k-point     3 :       0.0000    0.0000    0.0000
  band No.  band energies     occupation
    610      -2.2173      2.00000
    611      -2.1704      2.00000
    612      -2.1468      2.00000
    613      -2.1329      2.00000
    614      -2.0750      2.00000
    615      -1.9516      2.00000
    616      -0.0737      0.00000
    617       0.2492      0.00000
    618       0.2990      0.00000
    619       0.4928      0.00000
    620       0.5310      0.00000
    621       0.5915      0.00000
```
The first 33 valence levels, from the gap outwards: −1.9513 −2.0742 −2.1318 −2.1531 −2.1723 −2.2151 −2.2540 −2.2674 −2.2844 −2.2916 −2.3060 −2.3186 −2.3283 −2.3404 −2.3443 −2.3680 −2.3744 −2.3890 −2.4052 −2.4116 −2.4152 −2.4297 −2.4440 −2.4539 −2.4582 −2.4642 −2.4773 −2.4884 −2.4933 −2.5036 −2.5098 −2.5232 −2.5377

Pattern 1, reversed: 12 cycles, energy −1917.7170 eV, root mean square force 0.796 eV/Å.

```
 k-point     2 :       0.3333    0.0000    0.3334
  band No.  band energies     occupation
    610      -2.1176      2.00000
    611      -2.0651      2.00000
    612      -2.0285      2.00000
    613      -1.9850      2.00000
    614      -1.9477      2.00000
    615      -1.8615      2.00000
    616      -0.1180      0.00000
    617       0.1525      0.00000
    618       0.3203      0.00000
    619       0.3831      0.00000
    620       0.5270      0.00000
    621       0.7057      0.00000
 k-point     3 :       0.0000    0.0000    0.0000
  band No.  band energies     occupation
    610      -2.1183      2.00000
    611      -2.0633      2.00000
    612      -2.0294      2.00000
    613      -1.9824      2.00000
    614      -1.9480      2.00000
    615      -1.8610      2.00000
    616      -0.2011      0.00000
    617       0.1367      0.00000
    618       0.3408      0.00000
    619       0.4425      0.00000
    620       0.5445      0.00000
    621       0.6950      0.00000
```
The first 33 valence levels, from the gap outwards: −1.8615 −1.9477 −1.9850 −2.0285 −2.0651 −2.1176 −2.1263 −2.1677 −2.2006 −2.2353 −2.2419 −2.2531 −2.2766 −2.3202 −2.3293 −2.3485 −2.3604 −2.3660 −2.3902 −2.3985 −2.4139 −2.4209 −2.4290 −2.4381 −2.4474 −2.4526 −2.4628 −2.4723 −2.4791 −2.4900 −2.5040 −2.5073 −2.5266

Pattern 2, forward: 12 cycles, energy −1917.8571 eV, root mean square force 0.737 eV/Å.

```
 k-point     2 :       0.3333    0.0000    0.3334
  band No.  band energies     occupation
    610      -2.1312      2.00000
    611      -2.0998      2.00000
    612      -2.0822      2.00000
    613      -2.0617      2.00000
    614      -2.0478      2.00000
    615      -2.0227      2.00000
    616      -0.1441      0.00000
    617       0.0342      0.00000
    618       0.0573      0.00000
    619       0.3613      0.00000
    620       0.5028      0.00000
    621       0.6290      0.00000
 k-point     3 :       0.0000    0.0000    0.0000
  band No.  band energies     occupation
    610      -2.1311      2.00000
    611      -2.1013      2.00000
    612      -2.0794      2.00000
    613      -2.0551      2.00000
    614      -2.0475      2.00000
    615      -2.0236      2.00000
    616      -0.2340      0.00000
    617       0.0413      0.00000
    618       0.0819      0.00000
    619       0.3577      0.00000
    620       0.5368      0.00000
    621       0.6423      0.00000
```
The first 33 valence levels, from the gap outwards: −2.0227 −2.0478 −2.0617 −2.0822 −2.0998 −2.1312 −2.1518 −2.2047 −2.2162 −2.2315 −2.2492 −2.2589 −2.2749 −2.2799 −2.3014 −2.3091 −2.3209 −2.3384 −2.3437 −2.3524 −2.3660 −2.3791 −2.3899 −2.3984 −2.4130 −2.4205 −2.4282 −2.4427 −2.4484 −2.4569 −2.4683 −2.4791 −2.4898

Pattern 2, reversed: 12 cycles, energy −1917.8674 eV, root mean square force 0.780 eV/Å.

```
 k-point     2 :       0.3333    0.0000    0.3334
  band No.  band energies     occupation
    610      -2.1613      2.00000
    611      -2.1351      2.00000
    612      -2.0956      2.00000
    613      -2.0826      2.00000
    614      -2.0594      2.00000
    615      -2.0006      2.00000
    616       0.0881      0.00000
    617       0.2688      0.00000
    618       0.3438      0.00000
    619       0.4238      0.00000
    620       0.4420      0.00000
    621       0.6634      0.00000
 k-point     3 :       0.0000    0.0000    0.0000
  band No.  band energies     occupation
    610      -2.1563      2.00000
    611      -2.1383      2.00000
    612      -2.0933      2.00000
    613      -2.0843      2.00000
    614      -2.0579      2.00000
    615      -2.0000      2.00000
    616      -0.0519      0.00000
    617       0.3102      0.00000
    618       0.3686      0.00000
    619       0.4545      0.00000
    620       0.4780      0.00000
    621       0.6721      0.00000
```
The first 33 valence levels, from the gap outwards: −2.0006 −2.0594 −2.0826 −2.0956 −2.1351 −2.1613 −2.1815 −2.2009 −2.2247 −2.2302 −2.2531 −2.2715 −2.2926 −2.2998 −2.3174 −2.3330 −2.3414 −2.3604 −2.3657 −2.3780 −2.3900 −2.4008 −2.4143 −2.4205 −2.4235 −2.4347 −2.4402 −2.4488 −2.4577 −2.4637 −2.4778 −2.4856 −2.4946

Pattern 3, forward: 12 cycles, energy −1917.9644 eV, root mean square force 0.737 eV/Å.

```
 k-point     2 :       0.3333    0.0000    0.3334
  band No.  band energies     occupation
    610      -2.1509      2.00000
    611      -2.1285      2.00000
    612      -2.0868      2.00000
    613      -2.0588      2.00000
    614      -2.0000      2.00000
    615      -1.8283      2.00000
    616       0.0127      0.00000
    617       0.1058      0.00000
    618       0.1624      0.00000
    619       0.3741      0.00000
    620       0.4194      0.00000
    621       0.5249      0.00000
 k-point     3 :       0.0000    0.0000    0.0000
  band No.  band energies     occupation
    610      -2.1492      2.00000
    611      -2.1244      2.00000
    612      -2.0875      2.00000
    613      -2.0543      2.00000
    614      -1.9968      2.00000
    615      -1.8283      2.00000
    616      -0.1480      0.00000
    617       0.1607      0.00000
    618       0.2096      0.00000
    619       0.3743      0.00000
    620       0.4581      0.00000
    621       0.5459      0.00000
```
The first 33 valence levels, from the gap outwards: −1.8283 −2.0000 −2.0588 −2.0868 −2.1285 −2.1509 −2.1587 −2.1659 −2.2078 −2.2288 −2.2419 −2.2639 −2.2737 −2.2838 −2.2978 −2.3182 −2.3289 −2.3380 −2.3518 −2.3674 −2.3868 −2.3950 −2.3997 −2.4058 −2.4227 −2.4417 −2.4601 −2.4627 −2.4803 −2.4857 −2.4896 −2.5012 −2.5106

Pattern 3, reversed: 12 cycles, energy −1917.7041 eV, root mean square force 0.774 eV/Å.

```
 k-point     2 :       0.3333    0.0000    0.3334
  band No.  band energies     occupation
    610      -2.2325      2.00000
    611      -2.1843      2.00000
    612      -2.1732      2.00000
    613      -2.1535      2.00000
    614      -2.0244      2.00000
    615      -1.9656      2.00000
    616       0.0376      0.00000
    617       0.1407      0.00000
    618       0.2176      0.00000
    619       0.4321      0.00000
    620       0.5108      0.00000
    621       0.5418      0.00000
 k-point     3 :       0.0000    0.0000    0.0000
  band No.  band energies     occupation
    610      -2.2202      2.00000
    611      -2.1835      2.00000
    612      -2.1786      2.00000
    613      -2.1529      2.00000
    614      -2.0228      2.00000
    615      -1.9648      2.00000
    616      -0.1145      0.00000
    617       0.2170      0.00000
    618       0.2579      0.00000
    619       0.4369      0.00000
    620       0.5098      0.00000
    621       0.5357      0.00000
```
The first 33 valence levels, from the gap outwards: −1.9656 −2.0244 −2.1535 −2.1732 −2.1843 −2.2325 −2.2516 −2.2586 −2.2656 −2.2848 −2.2952 −2.3100 −2.3279 −2.3410 −2.3480 −2.3584 −2.3683 −2.3764 −2.3888 −2.4001 −2.4163 −2.4426 −2.4499 −2.4531 −2.4700 −2.4750 −2.4851 −2.4978 −2.5114 −2.5170 −2.5248 −2.5320 −2.5400

| Pattern | Separation, forward (eV) | Reversed (eV) | Their mean (eV) | Less that at rest (meV) | Valence edge's shift (meV) | Conduction edge's shift (meV) |
| --- | --- | --- | --- | --- | --- | --- |
| 1 | 2.0426 | 1.7998 | 1.9212 | −707.0 | +485.8 | −221.2 |
| 2 | 1.8402 | 2.0372 | 1.9387 | −689.5 | +462.8 | −226.8 |
| 3 | 1.8942 | 2.0078 | 1.9510 | −677.3 | +462.2 | −215.1 |

The mean shift of the gap is −691.3 meV, with a standard error of 8.6 meV over the 3 patterns.

#### Main supercell at 600 K

Pattern 1, forward: 13 cycles, energy −1911.6874 eV, root mean square force 0.973 eV/Å.

```
 k-point     2 :       0.3333    0.0000    0.3334
  band No.  band energies     occupation
    610      -1.9607      2.00000
    611      -1.9408      2.00000
    612      -1.9181      2.00000
    613      -1.8316      2.00000
    614      -1.8169      2.00000
    615      -1.4707      2.00000
    616       0.0025      0.00000
    617       0.0785      0.00000
    618       0.1722      0.00000
    619       0.3180      0.00000
    620       0.4297      0.00000
    621       0.4618      0.00000
 k-point     3 :       0.0000    0.0000    0.0000
  band No.  band energies     occupation
    610      -1.9652      2.00000
    611      -1.9386      2.00000
    612      -1.9129      2.00000
    613      -1.8315      2.00000
    614      -1.8176      2.00000
    615      -1.4705      2.00000
    616      -0.1815      0.00000
    617       0.1427      0.00000
    618       0.2383      0.00000
    619       0.3731      0.00000
    620       0.4305      0.00000
    621       0.4791      0.00000
```
The first 33 valence levels, from the gap outwards: −1.4707 −1.8169 −1.8316 −1.9181 −1.9408 −1.9607 −1.9987 −2.0595 −2.0994 −2.1098 −2.1258 −2.1283 −2.1489 −2.1540 −2.1630 −2.1824 −2.1931 −2.2090 −2.2183 −2.2379 −2.2553 −2.2721 −2.2794 −2.2864 −2.2995 −2.3063 −2.3140 −2.3302 −2.3410 −2.3533 −2.3607 −2.3674 −2.3918

Pattern 1, reversed: 12 cycles, energy −1910.9301 eV, root mean square force 1.023 eV/Å.

```
 k-point     2 :       0.3333    0.0000    0.3334
  band No.  band energies     occupation
    610      -1.8550      2.00000
    611      -1.7991      2.00000
    612      -1.7399      2.00000
    613      -1.6719      2.00000
    614      -1.6151      2.00000
    615      -1.4862      2.00000
    616      -0.2937      0.00000
    617      -0.0017      0.00000
    618       0.2202      0.00000
    619       0.3079      0.00000
    620       0.4369      0.00000
    621       0.5484      0.00000
 k-point     3 :       0.0000    0.0000    0.0000
  band No.  band energies     occupation
    610      -1.8555      2.00000
    611      -1.7982      2.00000
    612      -1.7388      2.00000
    613      -1.6714      2.00000
    614      -1.6142      2.00000
    615      -1.4855      2.00000
    616      -0.3678      0.00000
    617      -0.0092      0.00000
    618       0.2149      0.00000
    619       0.3797      0.00000
    620       0.4545      0.00000
    621       0.5305      0.00000
```
The first 33 valence levels, from the gap outwards: −1.4862 −1.6151 −1.6719 −1.7399 −1.7991 −1.8550 −1.8737 −1.9056 −1.9486 −1.9683 −1.9882 −2.0114 −2.0553 −2.0987 −2.1211 −2.1396 −2.1699 −2.1911 −2.1977 −2.2073 −2.2196 −2.2266 −2.2335 −2.2447 −2.2619 −2.2788 −2.2851 −2.2938 −2.3069 −2.3279 −2.3435 −2.3477 −2.3587

Pattern 2, forward: 12 cycles, energy −1911.1493 eV, root mean square force 0.928 eV/Å.

```
 k-point     2 :       0.3333    0.0000    0.3334
  band No.  band energies     occupation
    610      -1.9086      2.00000
    611      -1.8821      2.00000
    612      -1.8628      2.00000
    613      -1.7949      2.00000
    614      -1.7908      2.00000
    615      -1.7656      2.00000
    616      -0.3911      0.00000
    617      -0.1841      0.00000
    618      -0.0573      0.00000
    619       0.2346      0.00000
    620       0.4034      0.00000
    621       0.5639      0.00000
 k-point     3 :       0.0000    0.0000    0.0000
  band No.  band energies     occupation
    610      -1.9047      2.00000
    611      -1.8794      2.00000
    612      -1.8650      2.00000
    613      -1.7948      2.00000
    614      -1.7893      2.00000
    615      -1.7640      2.00000
    616      -0.4482      0.00000
    617      -0.1930      0.00000
    618      -0.0497      0.00000
    619       0.2286      0.00000
    620       0.4214      0.00000
    621       0.5865      0.00000
```
The first 33 valence levels, from the gap outwards: −1.7656 −1.7908 −1.7949 −1.8628 −1.8821 −1.9086 −1.9365 −1.9504 −1.9639 −2.0082 −2.0340 −2.0686 −2.0744 −2.0975 −2.1135 −2.1215 −2.1256 −2.1480 −2.1599 −2.1612 −2.1754 −2.1970 −2.2191 −2.2367 −2.2491 −2.2528 −2.2632 −2.2702 −2.2792 −2.2882 −2.3022 −2.3094 −2.3187

Pattern 2, reversed: 12 cycles, energy −1911.4570 eV, root mean square force 0.980 eV/Å.

```
 k-point     2 :       0.3333    0.0000    0.3334
  band No.  band energies     occupation
    610      -1.9449      2.00000
    611      -1.8985      2.00000
    612      -1.8593      2.00000
    613      -1.8434      2.00000
    614      -1.7863      2.00000
    615      -1.7539      2.00000
    616      -0.0363      0.00000
    617       0.1644      0.00000
    618       0.2250      0.00000
    619       0.3240      0.00000
    620       0.3389      0.00000
    621       0.5121      0.00000
 k-point     3 :       0.0000    0.0000    0.0000
  band No.  band energies     occupation
    610      -1.9427      2.00000
    611      -1.8984      2.00000
    612      -1.8579      2.00000
    613      -1.8431      2.00000
    614      -1.7837      2.00000
    615      -1.7538      2.00000
    616      -0.1714      0.00000
    617       0.2026      0.00000
    618       0.2428      0.00000
    619       0.3584      0.00000
    620       0.3789      0.00000
    621       0.4998      0.00000
```
The first 33 valence levels, from the gap outwards: −1.7539 −1.7863 −1.8434 −1.8593 −1.8985 −1.9449 −1.9530 −1.9707 −1.9967 −2.0220 −2.0379 −2.0565 −2.0679 −2.0783 −2.0988 −2.1267 −2.1327 −2.1572 −2.1683 −2.1756 −2.1862 −2.2088 −2.2367 −2.2422 −2.2630 −2.2688 −2.2768 −2.2838 −2.3048 −2.3097 −2.3177 −2.3274 −2.3379

Pattern 3, forward: 23 cycles, energy −1911.6049 eV, root mean square force 0.937 eV/Å.

```
 k-point     2 :       0.3333    0.0000    0.3334
  band No.  band energies     occupation
    610      -1.9224      2.00000
    611      -1.8954      2.00000
    612      -1.8871      2.00000
    613      -1.7862      2.00000
    614      -1.7424      2.00000
    615      -1.4212      2.00000
    616      -0.1330      0.00000
    617      -0.0471      0.00000
    618       0.0144      0.00000
    619       0.2212      0.00000
    620       0.3041      0.00000
    621       0.4753      0.00000
 k-point     3 :       0.0000    0.0000    0.0000
  band No.  band energies     occupation
    610      -1.9209      2.00000
    611      -1.9025      2.00000
    612      -1.8843      2.00000
    613      -1.7808      2.00000
    614      -1.7390      2.00000
    615      -1.4208      2.00000
    616      -0.2951      0.00000
    617       0.0028      0.00000
    618       0.0716      0.00000
    619       0.2209      0.00000
    620       0.3291      0.00000
    621       0.4922      0.00000
```
The first 33 valence levels, from the gap outwards: −1.4212 −1.7424 −1.7862 −1.8871 −1.8954 −1.9224 −1.9545 −1.9666 −1.9737 −1.9988 −2.0186 −2.0281 −2.0467 −2.0717 −2.0810 −2.0903 −2.1207 −2.1350 −2.1569 −2.1918 −2.2045 −2.2158 −2.2351 −2.2486 −2.2613 −2.2726 −2.2908 −2.3019 −2.3156 −2.3188 −2.3306 −2.3458 −2.3617

Pattern 3, reversed: 12 cycles, energy −1911.0803 eV, root mean square force 0.989 eV/Å.

```
 k-point     2 :       0.3333    0.0000    0.3334
  band No.  band energies     occupation
    610      -1.9999      2.00000
    611      -1.9650      2.00000
    612      -1.9335      2.00000
    613      -1.9164      2.00000
    614      -1.7911      2.00000
    615      -1.7181      2.00000
    616      -0.1315      0.00000
    617       0.0046      0.00000
    618       0.0758      0.00000
    619       0.3072      0.00000
    620       0.3441      0.00000
    621       0.4092      0.00000
 k-point     3 :       0.0000    0.0000    0.0000
  band No.  band energies     occupation
    610      -1.9930      2.00000
    611      -1.9620      2.00000
    612      -1.9406      2.00000
    613      -1.9165      2.00000
    614      -1.7910      2.00000
    615      -1.7176      2.00000
    616      -0.2682      0.00000
    617       0.0503      0.00000
    618       0.1261      0.00000
    619       0.3066      0.00000
    620       0.3397      0.00000
    621       0.4113      0.00000
```
The first 33 valence levels, from the gap outwards: −1.7181 −1.7911 −1.9164 −1.9335 −1.9650 −1.9999 −2.0166 −2.0322 −2.0411 −2.0741 −2.0814 −2.0983 −2.1051 −2.1165 −2.1341 −2.1526 −2.1588 −2.1764 −2.2003 −2.2136 −2.2173 −2.2480 −2.2550 −2.2702 −2.2770 −2.2878 −2.3058 −2.3125 −2.3251 −2.3369 −2.3522 −2.3680 −2.3874

| Pattern | Separation, forward (eV) | Reversed (eV) | Their mean (eV) | Less that at rest (meV) | Valence edge's shift (meV) | Conduction edge's shift (meV) |
| --- | --- | --- | --- | --- | --- | --- |
| 1 | 1.6416 | 1.3267 | 1.4842 | −1144.1 | +785.6 | −358.4 |
| 2 | 1.3859 | 1.6763 | 1.5311 | −1097.1 | +703.5 | −393.6 |
| 3 | 1.4807 | 1.6191 | 1.5499 | −1078.3 | +712.9 | −365.4 |

The mean shift of the gap is −1106.5 meV, with a standard error of 19.5 meV over the 3 patterns.

### The small supercell, of 48 atoms

At rest its 410 electrons fill 205 bands. VASP's settings, its cycles and its levels round the gap were:

```
ENCUT = 500
EDIFF = 1.44e-05
NBANDS = 249
ISMEAR = 0
SIGMA = 0.02
METAGGA = R2SCAN
LUSE_VDW = True
BPARAM = 11.95
CPARAM = 0.0093
ISYM = -1
```

```
       N       E                     dE             d eps       ncg     rms          rms(c)
DAV:   1    -0.642548760751E+03   -0.64255E+03   -0.77893E+00  2685   0.288E+01    0.404E+01
DAV:   2    -0.641741756642E+03    0.80700E+00   -0.24060E+00  2730   0.178E+01    0.239E+01
DAV:   3    -0.641820976888E+03   -0.79220E-01   -0.67561E-01  2880   0.604E+00    0.603E+00
DAV:   4    -0.641810837440E+03    0.10139E-01   -0.89717E-02  3060   0.350E+00    0.710E-01
DAV:   5    -0.641810527909E+03    0.30953E-03   -0.13438E-02  2670   0.750E-01    0.303E-01
DAV:   6    -0.641810487560E+03    0.40349E-04   -0.15351E-03  2955   0.258E-01    0.138E-01
DAV:   7    -0.641810483148E+03    0.44124E-05   -0.24926E-04  2910   0.178E-01    0.402E-02
DAV:   8    -0.641810481684E+03    0.14635E-05   -0.53408E-05  1620   0.672E-02    0.113E-02
DAV:   9    -0.641810479462E+03    0.22221E-05   -0.11921E-05  1050   0.431E-02    0.520E-03
DAV:  10    -0.641810478640E+03    0.82192E-06   -0.16662E-05  1065   0.315E-02    0.361E-03
DAV:  11    -0.641810476063E+03    0.25769E-05   -0.78823E-06  1020   0.282E-02    0.234E-03
DAV:  12    -0.641810476891E+03   -0.82792E-06   -0.70527E-06   915   0.241E-02
   1 F= -.64181048E+03 E0= -.64181048E+03  d E =-.110601-111
```

```
 k-point     2 :      -0.3333    0.3333   -0.3333
  band No.  band energies     occupation
    200      -2.6366      2.00000
    201      -2.6204      2.00000
    202      -2.6009      2.00000
    203      -2.5735      2.00000
    204      -2.5465      2.00000
    205      -2.5208      2.00000
    206       0.4087      0.00000
    207       0.6359      0.00000
    208       0.9860      0.00000
    209       1.1662      0.00000
    210       1.4861      0.00000
    211       1.6440      0.00000
 k-point     3 :       0.0000    0.0000    0.0000
  band No.  band energies     occupation
    200      -2.6380      2.00000
    201      -2.6186      2.00000
    202      -2.5868      2.00000
    203      -2.5855      2.00000
    204      -2.5441      2.00000
    205      -2.5408      2.00000
    206       0.0851      0.00000
    207       0.6086      0.00000
    208       1.1200      0.00000
    209       1.2715      0.00000
    210       1.5454      0.00000
    211       1.6880      0.00000
```
The first 18 valence levels, from the gap outwards: −2.5208 −2.5465 −2.5735 −2.6009 −2.6204 −2.6366 −2.6524 −2.6636 −2.6837 −2.6993 −2.7017 −2.7263 −2.7465 −2.7536 −2.7627 −2.7799 −2.7911 −2.8132

In the supercell's zone the valence edge lies at (−0.333, 0.333, −0.333), and the conduction edge at Γ. The gap at rest is 0.0851 − (−2.5208) = 2.6059 eV, the energy is −641.8105 eV, and the root mean square force 0.011 eV/Å.

Vibrations mix levels that are closer than a phonon's energy, which here reaches 91 meV. So each edge is followed as the mean of a group of levels, cut off at the widest spacing that starts within 91 meV of the edge and ends beyond 35 meV. That is the mean of 3 levels within 0.053 eV for the valence edge, at −2.5469 eV, and one level for the conduction edge, at 0.0851 eV. Their separation at rest is 2.6320 eV, and its change is taken as the gap's shift.

#### Small supercell at 300 K

Pattern 1, forward: 12 cycles, energy −639.5351 eV, root mean square force 0.669 eV/Å.

```
 k-point     2 :      -0.3333    0.3333   -0.3333
  band No.  band energies     occupation
    200      -2.3421      2.00000
    201      -2.3309      2.00000
    202      -2.3170      2.00000
    203      -2.1830      2.00000
    204      -2.1504      2.00000
    205      -2.0665      2.00000
    206       0.0312      0.00000
    207       0.5007      0.00000
    208       0.6939      0.00000
    209       1.3255      0.00000
    210       1.4765      0.00000
    211       2.3374      0.00000
 k-point     3 :       0.0000    0.0000    0.0000
  band No.  band energies     occupation
    200      -2.3350      2.00000
    201      -2.3306      2.00000
    202      -2.2772      2.00000
    203      -2.1805      2.00000
    204      -2.1430      2.00000
    205      -2.0841      2.00000
    206      -0.1799      0.00000
    207       0.4401      0.00000
    208       0.7822      0.00000
    209       1.3699      0.00000
    210       1.5622      0.00000
    211       2.3563      0.00000
```
The first 18 valence levels, from the gap outwards: −2.0665 −2.1504 −2.1830 −2.3170 −2.3309 −2.3421 −2.4209 −2.4379 −2.4614 −2.4982 −2.5172 −2.5581 −2.5860 −2.5986 −2.6228 −2.6508 −2.6649 −2.7419

Pattern 1, reversed: 12 cycles, energy −639.1523 eV, root mean square force 0.775 eV/Å.

```
 k-point     2 :      -0.3333    0.3333   -0.3333
  band No.  band energies     occupation
    200      -2.1860      2.00000
    201      -2.1682      2.00000
    202      -2.1290      2.00000
    203      -2.0993      2.00000
    204      -1.9560      2.00000
    205      -1.8945      2.00000
    206      -0.0684      0.00000
    207       0.3642      0.00000
    208       0.6753      0.00000
    209       1.0021      0.00000
    210       1.4135      0.00000
    211       1.6097      0.00000
 k-point     3 :       0.0000    0.0000    0.0000
  band No.  band energies     occupation
    200      -2.2201      2.00000
    201      -2.1673      2.00000
    202      -2.1299      2.00000
    203      -2.1074      2.00000
    204      -1.9530      2.00000
    205      -1.8880      2.00000
    206      -0.2631      0.00000
    207       0.2591      0.00000
    208       0.7190      0.00000
    209       1.1175      0.00000
    210       1.5053      0.00000
    211       1.6545      0.00000
```
The first 18 valence levels, from the gap outwards: −1.8945 −1.9560 −2.0993 −2.1290 −2.1682 −2.1860 −2.2500 −2.3018 −2.3538 −2.3891 −2.4059 −2.4492 −2.5009 −2.5720 −2.5757 −2.6015 −2.6144 −2.6535

Pattern 2, forward: 12 cycles, energy −639.3974 eV, root mean square force 0.735 eV/Å.

```
 k-point     2 :      -0.3333    0.3333   -0.3333
  band No.  band energies     occupation
    200      -2.3272      2.00000
    201      -2.3038      2.00000
    202      -2.2733      2.00000
    203      -2.2115      2.00000
    204      -2.1919      2.00000
    205      -2.1478      2.00000
    206       0.3827      0.00000
    207       0.6094      0.00000
    208       0.8953      0.00000
    209       1.1671      0.00000
    210       1.5961      0.00000
    211       1.7967      0.00000
 k-point     3 :       0.0000    0.0000    0.0000
  band No.  band energies     occupation
    200      -2.3275      2.00000
    201      -2.3092      2.00000
    202      -2.2665      2.00000
    203      -2.2074      2.00000
    204      -2.2037      2.00000
    205      -2.1366      2.00000
    206       0.0668      0.00000
    207       0.5846      0.00000
    208       1.0022      0.00000
    209       1.3001      0.00000
    210       1.6284      0.00000
    211       1.8510      0.00000
```
The first 18 valence levels, from the gap outwards: −2.1478 −2.1919 −2.2115 −2.2733 −2.3038 −2.3272 −2.3575 −2.4182 −2.4513 −2.4826 −2.5224 −2.5492 −2.5914 −2.6233 −2.6632 −2.7017 −2.7332 −2.7465

Pattern 2, reversed: 12 cycles, energy −639.3177 eV, root mean square force 0.735 eV/Å.

```
 k-point     2 :      -0.3333    0.3333   -0.3333
  band No.  band energies     occupation
    200      -2.2590      2.00000
    201      -2.2105      2.00000
    202      -2.1671      2.00000
    203      -2.1329      2.00000
    204      -2.0506      2.00000
    205      -1.9345      2.00000
    206       0.1910      0.00000
    207       0.3857      0.00000
    208       0.8630      0.00000
    209       0.9406      0.00000
    210       1.3133      0.00000
    211       1.3664      0.00000
 k-point     3 :       0.0000    0.0000    0.0000
  band No.  band energies     occupation
    200      -2.2528      2.00000
    201      -2.1817      2.00000
    202      -2.1634      2.00000
    203      -2.1200      2.00000
    204      -2.0584      2.00000
    205      -1.9411      2.00000
    206      -0.1161      0.00000
    207       0.3649      0.00000
    208       0.9920      0.00000
    209       1.0200      0.00000
    210       1.3634      0.00000
    211       1.4057      0.00000
```
The first 18 valence levels, from the gap outwards: −1.9345 −2.0506 −2.1329 −2.1671 −2.2105 −2.2590 −2.3307 −2.3509 −2.3839 −2.4016 −2.4276 −2.4586 −2.4670 −2.5098 −2.5328 −2.5647 −2.5961 −2.6176

| Pattern | Separation, forward (eV) | Reversed (eV) | Their mean (eV) | Less that at rest (meV) | Valence edge's shift (meV) | Conduction edge's shift (meV) |
| --- | --- | --- | --- | --- | --- | --- |
| 1 | 1.9534 | 1.7202 | 1.8368 | −795.2 | +488.6 | −306.6 |
| 2 | 2.2505 | 1.9232 | 2.0869 | −545.1 | +435.4 | −109.7 |

The mean shift of the gap is −670.2 meV, with a standard error of 125.1 meV over the 2 patterns.

### Wider groups of levels

Displacements also make the edge's levels repel those a little further out. That narrows the gap in the real crystal too, but a supercell holds only a few of those levels, and one that happens to lie close can push far too hard. In a flat band the outermost level is also just that of the site which the displacements favour most. The mean of a wider group, cut off at the widest spacing between 0.15 and 0.35 eV from the edge, has none of these effects among its own levels, real or not, though it keeps those with deeper ones, and may take in other bands that move differently. Its difference from the edge's own shift is counted as an error. In the main supercell the wide groups have 33 and 1 of the valence and conduction levels, whose means lie 2.7155 eV apart at rest. In the small supercell the wide groups have 18 and 1 of the valence and conduction levels, whose means lie 2.7669 eV apart at rest.

| Supercell | T (K) | Pattern | Separation, forward (eV) | Reversed (eV) | Their mean less that at rest (meV) |
| --- | --- | --- | --- | --- | --- |
| Main | 0 | 1 | 2.4600 | 2.3745 | −298.3 |
| Main | 0 | 2 | 2.3550 | 2.4901 | −293.0 |
| Main | 0 | 3 | 2.4080 | 2.4702 | −276.4 |
| Main | 300 | 1 | 2.2772 | 2.1039 | −525.0 |
| Main | 300 | 2 | 2.0647 | 2.2613 | −552.5 |
| Main | 300 | 3 | 2.1527 | 2.2377 | −520.3 |
| Main | 600 | 1 | 1.9738 | 1.7162 | −870.5 |
| Main | 600 | 2 | 1.6527 | 1.9405 | −918.9 |
| Main | 600 | 3 | 1.8016 | 1.8793 | −875.1 |
| Small | 300 | 1 | 2.2728 | 2.0758 | −592.6 |
| Small | 300 | 2 | 2.5277 | 2.2392 | −383.5 |

### The amplitudes against DFT's forces

The displaced supercells also test the amplitudes. DFT's forces F do the work W = −F·u against the displacements u, which for harmonic motion is twice the energy E above rest. So 2E − W/2 is the quadratic part of DFT's energy, which should equal the potential's harmonic energy, and W/2 − E is the quartic part.

| T (K) | Pattern | Potential's harmonic energy (eV) | E, mean of the pair (eV) | W, mean of the pair (eV) | Quadratic part (eV) | Quartic part (eV) |
| --- | --- | --- | --- | --- | --- | --- |
| 0 | 1 | 3.645 | 3.776 | 7.622 | 3.742 | 0.035 |
| 0 | 2 | 3.645 | 3.766 | 7.560 | 3.753 | 0.014 |
| 0 | 3 | 3.645 | 3.773 | 7.596 | 3.749 | 0.024 |
| 300 | 1 | 6.669 | 7.414 | 15.654 | 7.001 | 0.413 |
| 300 | 2 | 6.669 | 7.434 | 15.593 | 7.072 | 0.362 |
| 300 | 3 | 6.669 | 7.462 | 15.633 | 7.108 | 0.354 |
| 600 | 1 | 11.697 | 13.988 | 31.366 | 12.292 | 1.695 |
| 600 | 2 | 11.697 | 13.993 | 30.947 | 12.513 | 1.480 |
| 600 | 3 | 11.697 | 13.954 | 30.498 | 12.659 | 1.295 |

The mean work over twice the potential's mean harmonic energy is r = 1.042 at 0 K, r = 1.172 at 300 K and r = 1.322 at 600 K. A ratio above 1, from either part, means that DFT's own amplitudes would be smaller. Their squares, and with them the shift, go as 1/√r at 0 K and nearer to 1/r when warm.

### Polar waves longer than the supercell

A periodic supercell holds no wave longer than itself, and so misses the long-range field of those longitudinal optical phonons, which binds a free electron and a free hole. That part is added by Fröhlich's model, to lowest order, over a sphere of wave vectors with the volume of the supercell's zone. Its radius is q = (6π²/1968)^(1/3) = 0.3111 Å⁻¹. A phonon of energy ħω and strength s moves an edge of mass m into the gap by s (e²k/π) [(n + 1) arctan(q/k) + (n/2) ln|(q − k)/(q + k)|], where k = √(2mω/ħ), n is its Bose occupation and e² = 14.400 eV Å. The second term, for absorption, works against the first, so this part need not grow on warming. Its singularity at q = k is rounded off over a tenth of k.

The phonons and strengths are the poles of the inverse of the direction-averaged permittivity, from this structure's Born charges, modes at Γ and electronic permittivity, ε∞ = 2.583. Those three are taken from the calculation of the permittivity and Born charges, by perturbation theory and finite displacements. The strengths add up to 0.2354, which is 1/ε∞ less the inverse of the static permittivity. The bands' curvatures are second differences of VASP's r²SCAN levels in the relaxed structure, at each edge and 0.05 Å⁻¹ to either side of it:

| Inverse mass (1/mₑ) | Along x | Along y | Along z |
| --- | --- | --- | --- |
| Holes | 0.005 | 0.058 | 0.052 |
| Electrons | 0.987 | 0.924 | 0.840 |

The masses are the inverses of these, and are capped at 50 electron masses. An inverse mass under 0.1 means that the level moves by under 1 meV over that step, or the wrong way, so it shows little more than that the band is flat there. The formula is averaged over 400 directions d, along each of which the inverse mass is the sum of d²/m over x, y and z.

| Phonon (meV) | Strength s | Hole at 0 K (meV) | Electron at 0 K (meV) | Hole at 300 K (meV) | Electron at 300 K (meV) | Hole at 600 K (meV) | Electron at 600 K (meV) |
| --- | --- | --- | --- | --- | --- | --- | --- |
| 6.23 | 0.0001 | 0.1 | 0.0 | 0.2 | 0.2 | 0.3 | 0.3 |
| 7.13 | 0.0002 | 0.1 | 0.0 | 0.2 | 0.2 | 0.2 | 0.3 |
| 8.74 | 0.0001 | 0.1 | 0.0 | 0.1 | 0.1 | 0.0 | 0.2 |
| 9.71 | 0.0001 | 0.1 | 0.0 | 0.1 | 0.1 | 0.0 | 0.2 |
| 11.14 | 0.0013 | 1.4 | 0.5 | 0.5 | 1.2 | −0.6 | 2.2 |
| 11.28 | 0.0055 | 5.8 | 2.0 | 1.9 | 5.2 | −2.9 | 9.1 |
| 11.74 | 0.0001 | 0.1 | 0.0 | 0.0 | 0.1 | −0.1 | 0.2 |
| 12.46 | 0.0007 | 0.7 | 0.3 | 0.2 | 0.6 | −0.5 | 1.1 |
| 12.75 | 0.0020 | 2.2 | 0.8 | 0.5 | 1.8 | −1.6 | 3.1 |
| 13.18 | 0.0007 | 0.7 | 0.3 | 0.2 | 0.6 | −0.6 | 1.1 |
| 13.87 | 0.0006 | 0.7 | 0.2 | 0.1 | 0.5 | −0.6 | 0.9 |
| 14.12 | 0.0003 | 0.4 | 0.1 | 0.1 | 0.3 | −0.3 | 0.5 |
| 15.40 | 0.0009 | 1.0 | 0.4 | 0.2 | 0.7 | −0.9 | 1.2 |
| 15.61 | 0.0007 | 0.8 | 0.3 | 0.2 | 0.6 | −0.7 | 1.1 |
| 16.20 | 0.0008 | 0.9 | 0.3 | 0.2 | 0.6 | −0.7 | 1.1 |
| 16.61 | 0.0006 | 0.7 | 0.2 | 0.1 | 0.5 | −0.5 | 0.8 |
| 16.95 | 0.0007 | 0.8 | 0.3 | 0.2 | 0.6 | −0.7 | 0.9 |
| 17.07 | 0.0006 | 0.6 | 0.2 | 0.2 | 0.5 | −0.5 | 0.7 |
| 17.30 | 0.0015 | 1.8 | 0.7 | 0.4 | 1.3 | −1.4 | 2.1 |
| 18.07 | 0.0016 | 1.9 | 0.7 | 0.5 | 1.3 | −1.4 | 2.1 |
| 18.70 | 0.0007 | 0.8 | 0.3 | 0.3 | 0.6 | −0.6 | 0.9 |
| 19.38 | 0.0005 | 0.5 | 0.2 | 0.2 | 0.4 | −0.3 | 0.6 |
| 19.81 | 0.0009 | 1.1 | 0.4 | 0.4 | 0.7 | −0.6 | 1.2 |
| 20.18 | 0.0003 | 0.4 | 0.1 | 0.1 | 0.2 | −0.2 | 0.4 |
| 20.33 | 0.0004 | 0.5 | 0.2 | 0.2 | 0.4 | −0.2 | 0.6 |
| 20.60 | 0.0002 | 0.3 | 0.1 | 0.1 | 0.2 | −0.1 | 0.3 |
| 21.22 | 0.0004 | 0.4 | 0.2 | 0.2 | 0.3 | −0.1 | 0.4 |
| 21.90 | 0.0015 | 1.7 | 0.7 | 0.9 | 1.1 | −0.4 | 1.8 |
| 22.01 | 0.0012 | 1.4 | 0.6 | 0.7 | 0.9 | −0.3 | 1.5 |
| 22.33 | 0.0036 | 4.3 | 1.7 | 2.3 | 2.8 | −0.8 | 4.3 |
| 22.70 | 0.0025 | 3.0 | 1.2 | 1.7 | 1.9 | −0.4 | 3.0 |
| 22.79 | 0.0003 | 0.4 | 0.2 | 0.2 | 0.2 | 0.0 | 0.4 |
| 22.86 | 0.0004 | 0.5 | 0.2 | 0.3 | 0.3 | −0.1 | 0.5 |
| 23.15 | 0.0056 | 6.7 | 2.8 | 3.9 | 4.3 | −0.6 | 6.7 |
| 23.54 | 0.0002 | 0.2 | 0.1 | 0.1 | 0.2 | 0.0 | 0.2 |
| 23.68 | 0.0026 | 3.2 | 1.3 | 1.9 | 2.0 | −0.1 | 3.1 |
| 24.16 | 0.0016 | 2.0 | 0.8 | 1.2 | 1.2 | 0.0 | 1.9 |
| 24.20 | 0.0004 | 0.5 | 0.2 | 0.3 | 0.3 | 0.0 | 0.5 |
| 25.14 | 0.0078 | 9.4 | 3.9 | 6.2 | 5.8 | 1.1 | 8.9 |
| 25.32 | 0.0002 | 0.2 | 0.1 | 0.2 | 0.2 | 0.0 | 0.2 |
| 25.59 | 0.0001 | 0.2 | 0.1 | 0.1 | 0.1 | 0.0 | 0.2 |
| 26.71 | 0.0057 | 6.9 | 3.0 | 5.0 | 4.2 | 1.8 | 6.4 |
| 26.81 | 0.0029 | 3.5 | 1.5 | 2.5 | 2.1 | 0.9 | 3.2 |
| 27.27 | 0.0112 | 13.6 | 5.9 | 10.1 | 8.3 | 4.0 | 12.4 |
| 27.50 | 0.0003 | 0.3 | 0.1 | 0.2 | 0.2 | 0.1 | 0.3 |
| 27.89 | 0.0122 | 14.9 | 6.4 | 11.3 | 9.0 | 5.0 | 13.4 |
| 28.17 | 0.0306 | 37.5 | 16.3 | 28.6 | 22.6 | 13.3 | 33.5 |
| 28.64 | 0.0003 | 0.4 | 0.2 | 0.3 | 0.2 | 0.1 | 0.3 |
| 28.86 | 0.0010 | 1.3 | 0.6 | 1.0 | 0.8 | 0.5 | 1.1 |
| 29.01 | 0.0071 | 8.7 | 3.8 | 6.8 | 5.2 | 3.5 | 7.7 |
| 29.50 | 0.0038 | 4.7 | 2.1 | 3.7 | 2.8 | 2.0 | 4.1 |
| 29.89 | 0.0024 | 2.9 | 1.3 | 2.4 | 1.7 | 1.3 | 2.5 |
| 30.25 | 0.0037 | 4.5 | 2.0 | 3.7 | 2.7 | 2.1 | 3.9 |
| 30.68 | 0.0010 | 1.3 | 0.6 | 1.0 | 0.8 | 0.6 | 1.1 |
| 30.73 | 0.0024 | 3.0 | 1.3 | 2.5 | 1.8 | 1.5 | 2.6 |
| 31.54 | 0.0028 | 3.5 | 1.6 | 2.9 | 2.1 | 1.8 | 3.0 |
| 31.94 | 0.0005 | 0.6 | 0.3 | 0.5 | 0.3 | 0.3 | 0.5 |
| 33.12 | 0.0005 | 0.6 | 0.3 | 0.5 | 0.4 | 0.4 | 0.5 |
| 33.37 | 0.0033 | 4.1 | 1.9 | 3.5 | 2.4 | 2.4 | 3.4 |
| 33.52 | 0.0044 | 5.4 | 2.5 | 4.7 | 3.2 | 3.2 | 4.5 |
| 34.42 | 0.0089 | 11.1 | 5.1 | 9.7 | 6.5 | 7.0 | 9.1 |
| 50.57 | 0.0004 | 0.5 | 0.3 | 0.5 | 0.3 | 0.4 | 0.4 |
| 60.83 | 0.0244 | 32.1 | 17.3 | 31.6 | 18.4 | 29.7 | 22.0 |
| 61.70 | 0.0028 | 3.7 | 2.0 | 3.6 | 2.1 | 3.4 | 2.5 |
| 63.20 | 0.0060 | 7.9 | 4.3 | 7.8 | 4.6 | 7.4 | 5.4 |
| 70.18 | 0.0003 | 0.4 | 0.2 | 0.4 | 0.2 | 0.4 | 0.3 |
| 71.26 | 0.0015 | 2.0 | 1.1 | 2.0 | 1.2 | 1.9 | 1.3 |
| 73.49 | 0.0005 | 0.6 | 0.3 | 0.6 | 0.4 | 0.6 | 0.4 |
| 73.96 | 0.0012 | 1.7 | 0.9 | 1.7 | 1.0 | 1.6 | 1.1 |
| 74.49 | 0.0002 | 0.3 | 0.2 | 0.3 | 0.2 | 0.3 | 0.2 |
| 74.52 | 0.0010 | 1.3 | 0.7 | 1.3 | 0.8 | 1.2 | 0.9 |
| 75.45 | 0.0015 | 2.0 | 1.2 | 2.0 | 1.2 | 1.9 | 1.3 |
| 75.99 | 0.0002 | 0.2 | 0.1 | 0.2 | 0.1 | 0.2 | 0.2 |
| 76.82 | 0.0054 | 7.2 | 4.1 | 7.2 | 4.3 | 6.9 | 4.8 |
| 77.12 | 0.0077 | 10.4 | 5.9 | 10.3 | 6.1 | 10.0 | 6.9 |
| 77.67 | 0.0008 | 1.1 | 0.6 | 1.1 | 0.6 | 1.0 | 0.7 |
| 78.93 | 0.0038 | 5.0 | 2.9 | 5.0 | 3.0 | 4.9 | 3.3 |
| 81.61 | 0.0057 | 7.7 | 4.5 | 7.7 | 4.6 | 7.5 | 5.1 |
| 83.53 | 0.0007 | 0.9 | 0.5 | 0.9 | 0.5 | 0.9 | 0.6 |
| 84.32 | 0.0071 | 9.5 | 5.6 | 9.5 | 5.7 | 9.2 | 6.3 |
| 87.89 | 0.0077 | 10.4 | 6.2 | 10.4 | 6.3 | 10.2 | 6.9 |
| 92.34 | 0.0009 | 1.2 | 0.7 | 1.1 | 0.7 | 1.1 | 0.8 |
| Sum | 0.2354 | 293.7 | 139.2 | 233.5 | 180.3 | 135.6 | 251.3 |

Both edges move into the gap, so its shift is minus their sum. A band isn't parabolic over the whole sphere, so the sum is repeated with every mass halved and doubled, and the larger change is its error bar.

| T (K) | Shift of the gap (meV) | With the masses halved | Doubled | Error bar |
| --- | --- | --- | --- | --- |
| 0 | −432.9 | −373.5 | −488.6 | 59.3 |
| 300 | −413.8 | −366.9 | −494.6 | 80.8 |
| 600 | −387.0 | −349.7 | −509.6 | 122.7 |

Fröhlich's coupling constant, the sum of s e²k/2ħω averaged over directions, is 23.46 for holes and 4.96 for electrons with these masses. The carriers' calculation uses its own bands' thermally averaged masses and one effective phonon, so its constants differ.

### Thermal expansion

The expansion hasn't been calculated up to these temperatures, so the shifts are at a fixed lattice.

### Error bars and the sum

The sampling error is the standard error over the patterns. The error from the choice of levels is the difference from the wide groups' mean shifts, of −289.2 meV at 0 K, −532.6 meV at 300 K and −888.2 meV at 600 K. The error from the size is the difference between the two supercells' wide groups at 300 K, |−532.6 − (−488.0)| = 44.6 meV, or that difference's standard error of 105.1 meV if it is more. It includes the smaller supercell's sampling noise and its coarser sum over the electrons' wave vectors, and tests no direction in which the two are equally long. At another temperature it is multiplied by the ratio of the wide groups' shifts, capped at 2. The error from the amplitudes is the shift times |1/√r − 1| at 0 K, and times |1/r − 1| above.

| T (K) | Sampling (meV) | Choice of levels (meV) | Supercell's size, by the wider groups (meV) | Amplitudes (meV) | In quadrature (meV) | DFT's restoring work over the harmonic one |
| --- | --- | --- | --- | --- | --- | --- |
| 0 | 3.8 | 115.4 | 57.0 | 8.1 | 129.0 | 1.04 |
| 300 | 8.6 | 158.7 | 105.1 | 101.3 | 215.7 | 1.17 |
| 600 | 19.5 | 218.3 | 175.2 | 269.8 | 389.3 | 1.32 |

The parts add up as follows, and their bars in quadrature.

| T (K) | In the supercell (meV) | By longer polar waves (meV) | In all (meV) |
| --- | --- | --- | --- |
| 0 | −405 ± 129 | −433 ± 59 | −838 ± 142 |
| 300 | −691 ± 216 | −414 ± 81 | −1105 ± 230 |
| 600 | −1106 ± 389 | −387 ± 123 | −1493 ± 408 |

Between 300 and 600 K the slope is (−1493 − (−1105))/300 = −1.293 meV/K. The patterns' own slopes in the supercell are −1.457, −1.359 and −1.337 meV/K, with a standard error of 0.037. The errors from the levels, the size and the amplitudes change between those temperatures by 0.199, 0.234 and 0.562 meV/K, and all four in quadrature give ±0.641 meV/K.

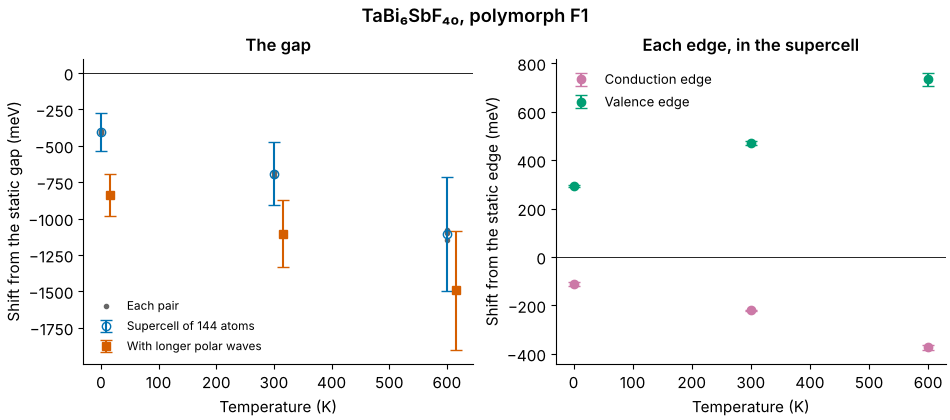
The gap's shift from its value with the atoms at rest, with its error bars (left), and each edge's shift in the main supercell, with its standard error (right). Points of one temperature are set a little apart.

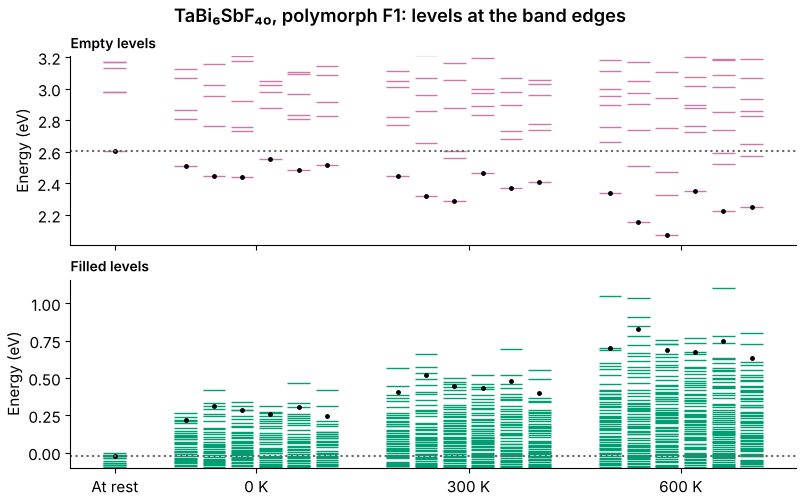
The levels at each band edge's wave vector in the main supercell, at rest and in each displaced arrangement that is used, measured from the highest filled level at rest. Black dots are the means that stand for the edges, and the dotted lines are those at rest.

### Limits

No bar covers the functional's error in the coupling. Self-trapping and spin–orbit coupling are left out. Each edge is followed at one wave vector, and another may pass it.

The valence edge lies among many close levels, so its outermost ones pick out whichever sites the displacements favour. Reversal doesn't cancel that, and it grows with the supercell. Its wider group moves by +177, +312 and +516 meV, which that edge's standard errors don't cover, and the error from the choice of levels is one-sided, towards a smaller shift.

At 600 K DFT's restoring work is over 1.25 times the harmonic one. The amplitudes' error is then one-sided, towards a smaller shift.

Fröhlich's coupling constant is 23.5 for holes and 5.0 for electrons, from the masses at the very edges and summed over all polar phonons (thermally averaged masses and one effective phonon, as used for mobility, give other values). The longer polar waves are taken only to lowest order, which no bar covers.

The longer polar waves' part is for a free electron and a free hole, and would be smaller for a bound pair. Its bar is from halving and doubling the masses.

Thermal expansion is left out.

### Wall time and hardware

Phonons by finite displacements in PET-MAD, supercells of 144 and 48 atoms: 1631 s of wall time on 16 virtual x86-64 CPUs (AMD EPYC), loading included
VASP, r²SCAN+rVV10, self-consistent supercell of 144 atoms: a median of 42 min of wall time each (23 to 173 over 19 runs, to the nearest minute), on 60 virtual x86-64 CPUs of shared hosts
VASP, r²SCAN+rVV10, self-consistent supercell of 48 atoms: a median of 2 min of wall time each (2 to 6 over 5 runs, to the nearest minute), on 60 virtual x86-64 CPUs of shared hosts

## NMR shieldings of TaBi6SbF40, polymorph F1

A magnetic field drives currents in the electrons, whose own field at a nucleus is −σB. The shielding tensor σ has principal values σ₁₁ ≤ σ₂₂ ≤ σ₃₃. Their mean is the isotropic shielding, which places a line under fast spinning. The span σ₃₃ − σ₁₁ and the skew, 3(mean − σ₂₂)/span, give the shape of a powder's line at rest. A spectrum shows shifts and not shieldings, δ = σ(reference) − σ, so each reference here is calculated too.

VASP finds the currents by linear response with gauge-including projectors (GIPAW), at a cutoff of 600 eV and with scalar relativity. It has that response neither for hybrids nor with the kinetic-energy density, so the functional is r²SCAN-L, the form of r²SCAN that takes the density's Laplacian in its place, on the structures as r²SCAN+rVV10 relaxed them. Its gaps are too narrow, which tends to stretch the differences between sites. The k-meshes are moved off Γ, which makes them converge faster, and each crystal is run on two. Their difference is the error bar, which leaves out the functional's error, vibrations and spin–orbit coupling. That last omission matters at and beside Sb, Ta, Bi.

VASP lists each atom's tensor without and with the field of the sample's own magnetisation. The first is used here, and that field is added for a sphere from the valence electrons' susceptibility, since spherical cores add nothing to another nucleus's isotropic shielding. VASP has two approximations to that susceptibility, and this is the one called vGv, whereas its own second column takes pGv. The tensors are then averaged over the crystal's symmetry, of which VASP may use only a part.

Orderings of polymorph F1: F1-3, Cm, 48 atoms, standing for orderings with 36% of the polymorph's weight at 300 K; F1-1, P1, 48 atoms, standing for orderings with 28% of the polymorph's weight at 300 K.

For reference, BiF5 and TaSbF10 are relaxed in the same way and put through the same calculation. They made up the lowest mixture of competing phases at 0 K in the learned potential of the structure search. DFT may favour another mixture, so a sample that split could hold other phases, with other spectra.

### TaBi6SbF40, polymorph F1, ordering F1-3

Within 0.02 Å its space group is Cm, and its cell of 48 atoms has these vectors in Å, which fix x, y and z: a₁ = (8.5630, 0.0000, 0.0000); a₂ = (-3.3040, 7.9002, 0.0000); a₃ = (-0.9771, -1.4705, 9.6952). Each atom's number in VASP's tables for this cell (a supercell has its own), its site and its fractional coordinates are:

```
  1 F1    0.96766 0.27434 0.94237
  2 F2    0.77567 0.46498 0.44209
  3 F3    0.31946 0.41719 0.57110
  4 F4    0.91626 0.81923 0.07124
  5 F5    0.06338 0.17453 0.18326
  6 F6    0.67445 0.56068 0.68332
  7 F7    0.23640 0.52192 0.32360
  8 F8    0.02496 0.73667 0.82490
  9 F5    0.67525 0.56217 0.18342
 10 F9    0.43653 0.31987 0.82125
 11 F10   0.58600 0.68084 0.93022
 12 F4    0.32020 0.41561 0.07098
 13 F11   0.48386 0.78547 0.17260
 14 F12   0.88041 0.37963 0.19937
 15 F13   0.11694 0.61586 0.06823
 16 F14   0.62648 0.12548 0.78876
 17 F15   0.47947 0.78349 0.67792
 18 F1    0.77551 0.46679 0.94249
 19 F7    0.02372 0.73550 0.32374
 20 F16   0.53581 0.22048 0.06113
 21 F17   0.58484 0.67823 0.43448
 22 F10   0.18174 0.08473 0.93026
 23 F16   0.72144 0.03502 0.06110
 24 F18   0.53129 0.22065 0.56115
 25 F19   0.39939 0.89825 0.44228
 26 F20   0.39816 0.89724 0.94096
 27 F9    0.82101 0.93540 0.82116
 28 F21   0.43565 0.32027 0.31908
 29 F6    0.06191 0.17328 0.68322
 30 F21   0.82117 0.93482 0.31901
 31 F17   0.17918 0.08345 0.43448
 32 F3    0.91782 0.81817 0.57091
 33 F22   0.88215 0.38113 0.69999
 34 F15   0.28441 0.97835 0.67794
 35 F23   0.62199 0.12114 0.29116
 36 F24   0.11890 0.61763 0.56702
 37 F2    0.96606 0.27449 0.44197
 38 F11   0.28631 0.98276 0.17264
 39 F18   0.72178 0.03046 0.56125
 40 F8    0.23769 0.52357 0.82484
 41 Sb1   0.49455 0.99366 0.12372
 42 Ta1   0.48801 0.98704 0.62756
 43 Bi1   0.01872 0.51761 0.87496
 44 Bi2   0.01807 0.51691 0.37407
 45 Bi3   0.53863 0.46306 0.00090
 46 Bi3   0.96394 0.03752 0.00090
 47 Bi4   0.95822 0.03587 0.50109
 48 Bi4   0.53704 0.45729 0.50114
```

| Site | Atoms in the cell | Neighbours (within 1.2 times either atom's nearest, as they are or scaled by covalent radii, with no atom but hydrogen between; a cation among anions lists only those) |
| --- | --- | --- |
| F1 | 2 | 2 Bi at 2.15–2.15 Å |
| F2 | 2 | 2 Bi at 2.14–2.16 Å |
| F3 | 2 | 1 Bi at 1.97 Å |
| F4 | 2 | 1 Bi at 1.97 Å |
| F5 | 2 | 1 Bi at 1.96 Å |
| F6 | 2 | 1 Bi at 1.96 Å |
| F7 | 2 | 1 Bi at 1.97 Å |
| F8 | 2 | 1 Bi at 1.97 Å |
| F9 | 2 | 1 Bi at 1.96 Å |
| F10 | 2 | 1 Bi at 1.96 Å |
| F11 | 2 | 1 Sb at 1.86 Å |
| F12 | 1 | 1 Bi at 1.96 Å |
| F13 | 1 | 1 Bi at 1.96 Å |
| F14 | 1 | 1 Ta at 1.87 Å |
| F15 | 2 | 1 Ta at 1.84 Å |
| F16 | 2 | 1 Sb at 2.01 Å; 1 Bi at 2.21 Å |
| F17 | 2 | 1 Bi at 1.97 Å |
| F18 | 2 | 1 Ta at 2.07 Å; 1 Bi at 2.15 Å |
| F19 | 1 | 1 Ta at 1.87 Å |
| F20 | 1 | 1 Sb at 1.87 Å |
| F21 | 2 | 1 Bi at 1.96 Å |
| F22 | 1 | 1 Bi at 1.96 Å |
| F23 | 1 | 1 Sb at 1.86 Å |
| F24 | 1 | 1 Bi at 1.97 Å |
| Sb1 | 1 | 6 F at 1.86–2.01 Å |
| Ta1 | 1 | 6 F at 1.84–2.07 Å |
| Bi1 | 1 | 6 F at 1.96–2.15 Å |
| Bi2 | 1 | 6 F at 1.96–2.14 Å |
| Bi3 | 2 | 6 F at 1.96–2.21 Å |
| Bi4 | 2 | 6 F at 1.96–2.16 Å |

The main mesh makes the crystal repeat after at least 17.1 Å, with 8 k-points. On it r²SCAN-L's least direct gap is 2.46 eV. VASP's susceptibility, in 10⁻⁶ cm³ per mole of cells, and its tensors, in ppm, are:

```
Approximate magnetic susceptibility, vGv (10^-6 cm^3/mole)
     1       -352.980945          1.778185          1.110265
     2          1.325385       -351.849532         -3.066594
     3          0.624361         -3.852507       -354.565464

CSA tensor (J. Mason, Solid State Nucl. Magn. Reson. 2, 285 (1993))
  for chemical shielding  (including the isotropic core contribution)
  BDIR labels direction of applied magnetic field (i.e. B0)
  For BDIR==1, B0 along x-axis, etc.
  Induced field listed along cartesian directions for each BDIR
 ------------------------------------------------------------------------------------------
                 EXCLUDING G=0 CONTRIBUTION              INCLUDING G=0 CONTRIBUTION
 ------------------------------------------------------------------------------------------
  ion  BDIR            X           Y           Z                X           Y           Z
          (   iso_shield        span        skew ) (   iso_shield        span        skew )
 ------------------------------------------------------------------------------------------
    1     1     -86.9183   -102.8419     56.3884         -78.4470   -102.8601     56.3717
          2    -102.7010    329.1611   -104.6073        -102.7152    337.6419   -104.5727
          3      55.9971   -104.1569      2.1841          55.9952   -104.1013     10.7258
          (      81.4756    508.2946      0.6103 ) (      89.9735    508.2864      0.6100 )
    2     1     342.7567     80.2551   -120.3675         351.2280     80.2369   -120.3841
          2      78.9167    -83.8464      5.4684          78.9025    -75.3656      5.5031
          3    -119.1584      4.1509     -0.0936        -119.1603      4.2065      8.4481
          (      86.2722    499.0974      0.6771 ) (      94.7702    499.1051      0.6768 )
    3     1     294.7844    113.3562   -166.7014         303.2557    113.3381   -166.7180
          2     107.7273   -166.3113    -19.7737         107.7131   -157.8306    -19.7391
          3    -160.6265    -21.3160    -66.1170        -160.6284    -21.2604    -57.5754
          (      20.7853    575.2265      0.7503 ) (      29.2833    575.2279      0.7500 )
    4     1    -223.2807    -80.7849     48.5952        -214.8094    -80.8031     48.5785
          2     -71.4875    303.6797   -172.1060         -71.5017    312.1605   -172.0714
          3      44.4283   -164.1702    -91.2736          44.4264   -164.1145    -82.7320
          (      -3.6249    617.7363      0.7096 ) (       4.8730    617.7226      0.7094 )
    5     1    -330.4536     40.4034     92.6767        -321.9823     40.3852     92.6600
          2      30.9581   -187.8232    247.0954          30.9440   -179.3424    247.1301
          3      81.0412    260.4896    254.9965          81.0393    260.5453    263.5381
          (     -87.7601    725.8288      0.8893 ) (     -79.2622    725.9138      0.8893 )
    6     1    -226.8685     64.7368    186.2510        -218.3972     64.7186    186.2344
          2      73.3399   -234.3385    173.2490          73.3257   -225.8577    173.2837
          3     202.7210    169.4882    258.1788         202.7191    169.5438    266.7205
          (     -67.6761    682.6913      0.9505 ) (     -59.1781    682.7381      0.9507 )
    7     1     351.6757     49.8870   -137.7585         360.1470     49.8689   -137.7752
          2      59.7292   -208.3812      8.0516          59.7151   -199.9004      8.0862
          3    -133.9306     10.2955   -112.2597        -133.9325     10.3512   -103.7180
          (      10.3449    612.9222      0.7437 ) (      18.8428    612.9329      0.7434 )
    8     1    -161.9109   -151.0192     58.9882        -153.4396   -151.0374     58.9716
          2    -161.1166    307.7999   -119.8734        -161.1307    316.2807   -119.8387
          3      60.8113   -115.6051   -107.4562          60.8094   -115.5494    -98.9145
          (      12.8110    604.9698      0.7314 ) (      21.3089    604.9696      0.7311 )
    9     1    -234.5983     70.3656    191.3886        -226.1270     70.3474    191.3719
          2      79.8538   -284.6368    179.6231          79.8397   -276.1560    179.6578
          3     208.2949    174.2054    256.4973         208.2930    174.2611    265.0390
          (     -87.5793    725.7768      0.8879 ) (     -79.0813    725.8427      0.8879 )
   10     1    -312.2080     48.7183     89.0013        -303.7367     48.7001     88.9846
          2      42.9911   -191.2659    266.1289          42.9770   -182.7851    266.1636
          3      73.4414    281.7055    238.2230          73.4395    281.7612    246.7647
          (     -88.4170    714.2452      0.9684 ) (     -79.9190    714.3272      0.9685 )
   11     1    -195.6310    -75.6395     43.7890        -187.1597    -75.6577     43.7723
          2     -67.5259    303.3558   -174.6903         -67.5400    311.8366   -174.6557
          3      38.4045   -168.6090    -96.6430          38.4026   -168.5534    -88.1014
          (       3.6939    589.2638      0.8160 ) (      12.1918    589.2458      0.8157 )
   12     1     280.1726    138.5010   -177.0456         288.6439    138.4828   -177.0622
          2     129.0376   -199.9708    -21.2324         129.0234   -191.4900    -21.1978
          3    -168.0408    -21.9811    -91.7379        -168.0427    -21.9254    -83.1962
          (      -3.8453    618.3488      0.7080 ) (       4.6526    618.3494      0.7077 )
   13     1     159.4184    -52.2018     17.1666         167.8897    -52.2200     17.1500
          2     -56.3888    343.0079    -48.1028         -56.4030    351.4887    -48.0682
          3      20.0724    -45.5892    181.4492          20.0705    -45.5335    189.9909
          (     227.9585    227.7316      0.7715 ) (     236.4564    227.7329      0.7707 )
   14     1    -235.0990     78.4881    150.4742        -226.6277     78.4699    150.4576
          2      78.4944   -170.7293    224.3956          78.4802   -162.2485    224.4302
          3     161.3586    240.8780    216.9517         161.3567    240.9337    225.4933
          (     -62.9589    663.5138      0.9673 ) (     -54.4609    663.5749      0.9674 )
   15     1    -282.2398     28.0939    124.6015        -273.7685     28.0758    124.5848
          2      28.1254   -258.5712    187.1164          28.1112   -250.0904    187.1510
          3     111.6832    167.6750    308.4980         111.6813    167.7307    317.0397
          (     -77.4377    694.5901      0.9652 ) (     -68.9397    694.6921      0.9651 )
   16     1    -106.1632     55.1973     79.7028         -97.6919     55.1791     79.6861
          2      55.3157    -59.7979    119.6722          55.3016    -51.3171    119.7069
          3     134.0877    201.0809    167.3082         134.0858    201.1366    175.8499
          (       0.4490    430.0715      0.9989 ) (       8.9469    430.1360      0.9990 )
   17     1    -146.2319   -124.7126     11.0351        -137.7605   -124.7308     11.0184
          2    -138.5152    200.0849   -142.6825        -138.5293    208.5657   -142.6479
          3      18.7560   -149.9812   -225.9864          18.7541   -149.9255   -217.4447
          (     -57.3778    562.4795      0.6508 ) (     -48.8799    562.3969      0.6510 )
   18     1     340.5011     75.6604   -118.2146         348.9724     75.6422   -118.2312
          2      75.6461    -98.1256     11.6507          75.6320    -89.6448     11.6854
          3    -117.7203     11.4034      2.1988        -117.7222     11.4590     10.7405
          (      81.5248    508.1554      0.6111 ) (      90.0227    508.1638      0.6107 )
   19     1    -165.4151   -154.5572     60.3960        -156.9438   -154.5754     60.3794
          2    -164.4870    308.5014   -123.6620        -164.5012    316.9822   -123.6274
          3      61.0544   -119.2857   -112.0670          61.0526   -119.2301   -103.5254
          (      10.3397    613.4728      0.7404 ) (      18.8377    613.4727      0.7401 )
   20     1      51.9787    -88.5556     45.0598          60.4500    -88.5738     45.0432
          2     -88.7482    343.7771    -71.0441         -88.7623    352.2579    -71.0095
          3      45.2640    -71.8411    107.3325          45.2621    -71.7854    115.8742
          (     167.6961    373.0284      0.6043 ) (     176.1940    373.0230      0.6039 )
   21     1    -199.0250    -75.3698     52.0724        -190.5537    -75.3880     52.0557
          2     -67.8543    315.1869   -163.3866         -67.8685    323.6677   -163.3520
          3      46.5000   -160.4994   -100.3287          46.4981   -160.4438    -91.7871
          (       5.2777    602.3986      0.7614 ) (      13.7756    602.3753      0.7612 )
   22     1     280.1188    131.6118   -178.0971         288.5901    131.5936   -178.1137
          2     123.4120   -173.4498    -26.4555         123.3978   -164.9690    -26.4208
          3    -170.3371    -29.0692    -96.5407        -170.3390    -29.0135    -87.9990
          (       3.3761    590.5532      0.8109 ) (      11.8740    590.5562      0.8107 )
   23     1     363.4549     41.1845    -82.9825         371.9262     41.1663    -82.9991
          2      41.3902     32.4420     14.0396          41.3760     40.9228     14.0742
          3     -83.7837     13.9282    106.9263         -83.7856     13.9838    115.4680
          (     167.6077    372.7205      0.6078 ) (     176.1056    372.7324      0.6073 )
   24     1      34.9279    -88.7769     31.7990          43.3992    -88.7950     31.7823
          2     -92.9653    294.1134    -77.8758         -92.9795    302.5942    -77.8412
          3      34.1870    -77.8182     49.9659          34.1852    -77.7625     58.5076
          (     126.3357    343.1099      0.8533 ) (     134.8337    343.1071      0.8529 )
   25     1    -136.4390     17.8840     99.2276        -127.9677     17.8658     99.2109
          2      17.7880   -121.3860    149.1487          17.7738   -112.9052    149.1833
          3      42.1027     63.6930    249.3921          42.1008     63.7487    257.9338
          (      -2.8109    440.5881      0.9905 ) (       5.6870    440.6899      0.9903 )
   26     1     127.9090     16.2499     51.9535         136.3803     16.2317     51.9369
          2      16.2026    141.4940     77.9644          16.1885    149.9748     77.9990
          3      43.6416     65.5195    336.8041          43.6397     65.5751    345.3457
          (     202.0690    253.7018      0.9907 ) (     210.5670    253.7658      0.9911 )
   27     1    -242.3099     72.1171    210.3035        -233.8386     72.0989    210.2869
          2      77.9158   -261.9896    184.6643          77.9016   -253.5088    184.6989
          3     230.6798    176.4394    239.1585         230.6779    176.4950    247.7002
          (     -88.3803    714.1154      0.9691 ) (     -79.8824    714.1583      0.9692 )
   28     1    -297.3795     35.9216     94.5477        -288.9082     35.9034     94.5311
          2      32.5717   -167.6577    245.1500          32.5575   -159.1770    245.1847
          3      81.5297    257.6002    254.2775          81.5278    257.6559    262.8191
          (     -70.2533    696.3085      0.9187 ) (     -61.7553    696.3967      0.9187 )
   29     1    -281.3969     50.7371     88.8260        -272.9256     50.7189     88.8093
          2      42.3553   -179.1958    238.8238          42.3412   -170.7150    238.8584
          3      78.8529    252.5638    257.8530          78.8510    252.6194    266.3947
          (     -67.5799    682.7641      0.9500 ) (     -59.0820    682.8412      0.9501 )
   30     1    -210.8150     68.1793    190.4048        -202.3437     68.1611    190.3881
          2      71.6561   -253.9780    180.5068          71.6419   -245.4972    180.5414
          3     206.8012    173.4429    254.6206         206.7993    173.4986    263.1623
          (     -70.0575    695.8289      0.9198 ) (     -61.5595    695.9011      0.9198 )
   31     1     289.9521    136.2637   -170.8316         298.4234    136.2456   -170.8482
          2     128.6436   -174.0442    -14.8837         128.6295   -165.5634    -14.8491
          3    -165.8493    -18.8328   -100.3203        -165.8512    -18.7771    -91.7787
          (       5.1959    602.7551      0.7605 ) (      13.6938    602.7599      0.7602 )
   32     1    -175.7864    -88.6233     45.7866        -167.3151    -88.6415     45.7700
          2     -83.0518    305.2729   -161.2138         -83.0660    313.7537   -161.1791
          3      42.0656   -156.1152    -66.4114          42.0638   -156.0595    -57.8698
          (      21.0250    574.4086      0.7526 ) (      29.5229    574.3984      0.7523 )
   33     1    -249.0155     76.6531    151.1030        -240.5442     76.6349    151.0863
          2      76.6047   -185.0727    226.4866          76.5905   -176.5920    226.5212
          3     164.2649    246.2030    218.7902         164.2630    246.2587    227.3319
          (     -71.7660    676.8904      0.9762 ) (     -63.2681    676.9517      0.9764 )
   34     1     242.1983     24.2620   -135.9839         250.6696     24.2438   -136.0005
          2      38.0506   -188.5615    -44.9877          38.0364   -180.0807    -44.9530
          3    -145.6396    -40.7034   -226.0809        -145.6415    -40.6477   -217.5393
          (     -57.4814    562.6971      0.6511 ) (     -48.9835    562.6204      0.6514 )
   35     1     133.0849     24.1005     52.6958         141.5563     24.0823     52.6791
          2      24.0561    153.3441     79.2285          24.0420    161.8249     79.2631
          3      58.6683     88.1566    316.2935          58.6664     88.2122    324.8352
          (     200.9075    250.2390      0.9903 ) (     209.4054    250.3014      0.9906 )
   36     1    -254.4887     25.4600    122.6340        -246.0174     25.4418    122.6173
          2      25.5052   -233.0869    183.2224          25.4911   -224.6062    183.2571
          3     110.5290    165.0714    307.6756         110.5271    165.1270    316.2172
          (     -59.9667    670.8720      0.9456 ) (     -51.4688    670.9739      0.9455 )
   37     1     -76.7928    -96.5886     51.4995         -68.3215    -96.6068     51.4828
          2     -95.0451    336.1035   -108.9245         -95.0592    344.5843   -108.8898
          3      49.8501   -108.3981     -0.3215          49.8482   -108.3424      8.2201
          (      86.3297    499.0374      0.6783 ) (      94.8276    499.0273      0.6780 )
   38     1     354.2575     25.3197    -51.0298         362.7288     25.3015    -51.0464
          2      29.5436    148.1819     -2.7663          29.5295    156.6627     -2.7316
          3     -49.8275      0.8898    181.5942         -49.8294      0.9455    190.1359
          (     228.0112    227.7099      0.7706 ) (     236.5091    227.7142      0.7699 )
   39     1     320.2699     25.8892    -84.1746         328.7412     25.8710    -84.1913
          2      30.1060      8.7774     -0.7252          30.0919     17.2582     -0.6906
          3     -85.0139      1.4795     50.1093         -85.0158      1.5351     58.6510
          (     126.3856    342.9940      0.8540 ) (     134.8835    343.0068      0.8535 )
   40     1     348.9499     51.8085   -133.5094         357.4212     51.7903   -133.5261
          2      61.8750   -203.2021      8.1949          61.8608   -194.7213      8.2295
          3    -130.2901     11.4450   -107.4488        -130.2920     11.5007    -98.9071
          (      12.7663    604.7664      0.7323 ) (      21.2642    604.7767      0.7321 )
   41     1    2964.9138    -20.5662     44.7940        2973.3851    -20.5844     44.7773
          2     -20.8618   2946.0253     67.1774         -20.8760   2954.5061     67.2120
          3      46.5055     69.4688   3056.5117          46.5037     69.5245   3065.0534
          (    2989.1503    205.7559      0.1593 ) (    2997.6482    205.8550      0.1593 )
   42     1    3963.9686    -15.1081    134.0484        3972.4400    -15.1263    134.0317
          2     -15.2236   3949.8579    201.9495         -15.2378   3958.3387    201.9842
          3     137.6930    207.0352   4323.2838         137.6911    207.0909   4331.8255
          (    4079.0368    622.7914      0.5077 ) (    4087.5347    622.8910      0.5077 )
   43     1    6965.1864    -84.4319     87.6965        6973.6577    -84.4501     87.6799
          2     -84.3615   6894.8923    131.8770         -84.3757   6903.3731    131.9116
          3      93.3496    140.2424   7114.7239          93.3477    140.2981   7123.2655
          (    6991.6009    427.8573     -0.2094 ) (    7000.0988    427.9577     -0.2093 )
   44     1    6973.6039    -86.3773     88.0005        6982.0752    -86.3955     87.9838
          2     -86.4163   6901.5370    131.6529         -86.4304   6910.0178    131.6876
          3      93.2252    139.3826   7093.8265          93.2234    139.4383   7102.3682
          (    6989.6558    410.7750     -0.3033 ) (    6998.1537    410.8743     -0.3031 )
   45     1    6831.5828    159.7907     18.2038        6840.0541    159.7725     18.1871
          2     166.2272   6956.6406     37.1898         166.2130   6965.1214     37.2244
          3      21.2311     48.4782   7177.6788          21.2292     48.5339   7186.2205
          (    6988.6341    475.5420     -0.3972 ) (    6997.1320    475.6077     -0.3969 )
   46     1    6822.1352    162.9665     26.9832        6830.6065    162.9483     26.9665
          2     155.9345   6966.0723     31.2425         155.9204   6974.5531     31.2771
          3      36.4491     38.3225   7177.8468          36.4472     38.3781   7186.3884
          (    6988.6848    476.0446     -0.3987 ) (    6997.1827    476.1072     -0.3983 )
   47     1    6834.8209    144.3296     44.2469        6843.2922    144.3114     44.2302
          2     135.8691   6941.1357     40.1764         135.8550   6949.6164     40.2110
          3      52.1807     48.2539   7171.7743          52.1788     48.3096   7180.3160
          (    6982.5770    460.0511     -0.1946 ) (    6991.0749    460.1101     -0.1943 )
   48     1    6826.0885    132.4782     20.2148        6834.5598    132.4601     20.1981
          2     140.6798   6949.6363     55.8972         140.6656   6958.1171     55.9318
          3      24.7133     66.0927   7171.9419          24.7114     66.1484   7180.4835
          (    6982.5556    460.0748     -0.1961 ) (    6991.0535    460.1434     -0.1957 )
```

The susceptibility's mean is -353.1. For a cell of 655.9 Å³ that is -0.894×10⁻⁶ by volume, so the sample's own field adds −(8π/3) × (-0.894) = 7.49 ppm. Atom 1's tensor without that term has the diagonal -86.92, 329.16, 2.18, whose mean is 81.48. With the term, and averaged over like atoms, F1 has 88.99 ppm. Like atoms differ by at most 0.32 ppm before they are averaged.

| Site | σ₁₁ | σ₂₂ | σ₃₃ | Isotropic |
| --- | --- | --- | --- | --- |
| F1 | -113.4 | -14.4 | 394.8 | 89.0 |
| F2 | -99.4 | -18.9 | 399.7 | 93.8 |
| F3 | -187.0 | -115.5 | 387.8 | 28.4 |
| F4 | -232.3 | -142.2 | 385.8 | 3.8 |
| F5 | -335.6 | -295.2 | 390.3 | -80.2 |
| F6 | -293.4 | -276.5 | 389.4 | -60.1 |
| F7 | -213.0 | -133.8 | 400.2 | 17.8 |
| F8 | -208.4 | -127.2 | 396.5 | 20.3 |
| F9 | -322.7 | -311.6 | 391.5 | -80.9 |
| F10 | -204.0 | -148.9 | 385.9 | 11.0 |
| F11 | 150.8 | 177.0 | 378.6 | 235.5 |
| F12 | -280.2 | -269.5 | 383.3 | -55.5 |
| F13 | -305.6 | -293.4 | 389.1 | -69.9 |
| F14 | -135.5 | -135.3 | 294.6 | 7.9 |
| F15 | -270.1 | -172.0 | 292.4 | -49.9 |
| F16 | 26.3 | 99.9 | 399.2 | 175.1 |
| F17 | -212.2 | -140.1 | 390.4 | 12.7 |
| F18 | 11.1 | 36.3 | 354.2 | 133.9 |
| F19 | -143.0 | -140.8 | 297.8 | 4.7 |
| F20 | 124.6 | 125.7 | 378.4 | 209.6 |
| F21 | -304.1 | -276.0 | 392.1 | -62.7 |
| F22 | -292.6 | -284.6 | 384.4 | -64.3 |
| F23 | 124.6 | 125.7 | 374.9 | 208.4 |
| F24 | -282.3 | -263.9 | 388.7 | -52.5 |
| Sb1 | 2899.1 | 2985.7 | 3105.0 | 2996.6 |
| Ta1 | 3827.8 | 3981.1 | 4450.7 | 4086.5 |
| Bi1 | 6770.2 | 7029.0 | 7198.1 | 6999.1 |
| Bi2 | 6770.9 | 7038.7 | 7181.8 | 6997.1 |
| Bi3 | 6726.7 | 7059.2 | 7202.5 | 6996.1 |
| Bi4 | 6745.1 | 7019.9 | 7205.2 | 6990.1 |

The coarser mesh makes the crystal repeat after at least 9.9 Å, with 4 k-points. On it r²SCAN-L's least direct gap is 2.51 eV. VASP's susceptibility, in 10⁻⁶ cm³ per mole of cells, and its tensors, in ppm, are:

```
Approximate magnetic susceptibility, vGv (10^-6 cm^3/mole)
     1       -346.019597          0.071988          0.947290
     2         -0.454153       -346.150543         -3.053917
     3          0.175786         -2.889604       -356.420545

CSA tensor (J. Mason, Solid State Nucl. Magn. Reson. 2, 285 (1993))
  for chemical shielding  (including the isotropic core contribution)
  BDIR labels direction of applied magnetic field (i.e. B0)
  For BDIR==1, B0 along x-axis, etc.
  Induced field listed along cartesian directions for each BDIR
 ------------------------------------------------------------------------------------------
                 EXCLUDING G=0 CONTRIBUTION              INCLUDING G=0 CONTRIBUTION
 ------------------------------------------------------------------------------------------
  ion  BDIR            X           Y           Z                X           Y           Z
          (   iso_shield        span        skew ) (   iso_shield        span        skew )
 ------------------------------------------------------------------------------------------
    1     1     -68.8518    -98.1090     59.7763         -60.6093    -98.0991     59.7637
          2     -96.1234    339.5089   -100.4705         -96.1067    347.7622   -100.4345
          3      58.1193   -101.8371      0.6358          58.1299   -101.8059      9.2287
          (      90.4309    499.6204      0.6381 ) (      98.7939    499.5767      0.6371 )
    2     1     353.4540     83.5514   -119.4831         361.6965     83.5613   -119.4956
          2      80.2491    -62.6171     10.1095          80.2658    -54.3637     10.1456
          3    -116.4910      7.4429     -1.4886        -116.4804      7.4740      7.1043
          (      96.4494    494.5428      0.7017 ) (     104.8124    494.5288      0.7007 )
    3     1     305.7600    114.5666   -167.0327         314.0025    114.5765   -167.0453
          2     114.8718   -140.2954    -15.2409         114.8885   -132.0421    -15.2049
          3    -157.7876    -17.9425    -66.2310        -157.7770    -17.9113    -57.6381
          (      33.0779    567.2490      0.7846 ) (      41.4408    567.2671      0.7837 )
    4     1    -199.8599    -69.3005     53.0139        -191.6174    -69.2905     53.0013
          2     -62.8146    319.8787   -169.4249         -62.7979    328.1321   -169.3888
          3      47.7794   -160.4849    -91.0057          47.7900   -160.4537    -82.4127
          (       9.6710    608.1603      0.7379 ) (      18.0340    608.1387      0.7371 )
    5     1    -314.5208     46.1875     90.8203        -306.2783     46.1974     90.8078
          2      26.1763   -165.7259    247.7456          26.1930   -157.4725    247.7817
          3      81.9193    264.1490    253.7217          81.9299    264.1802    262.3146
          (     -75.5083    714.7907      0.8854 ) (     -67.1454    715.0908      0.8853 )
    6     1    -207.0481     63.2416    187.4810        -198.8057     63.2516    187.4684
          2      80.7701   -216.5288    172.0014          80.7868   -208.2754    172.0375
          3     205.5105    172.1859    256.7480         205.5211    172.2171    265.3410
          (     -55.6096    671.3997      0.9502 ) (     -47.2467    671.7012      0.9500 )
    7     1     369.6640     49.4446   -133.6487         377.9064     49.4545   -133.6613
          2      62.8369   -173.6419     16.9586          62.8536   -165.3885     16.9947
          3    -131.8543     14.9211   -111.7632        -131.8437     14.9523   -103.1702
          (      28.0863    603.6172      0.7785 ) (      36.4492    603.5844      0.7778 )
    8     1    -131.7822   -143.1751     65.3009        -123.5397   -143.1651     65.2883
          2    -155.9615    327.9762   -114.8453        -155.9448    336.2296   -114.8092
          3      63.9448   -111.8415   -107.1923          63.9554   -111.8104    -98.5994
          (      29.6672    595.9134      0.7692 ) (      38.0301    595.8455      0.7685 )
    9     1    -213.9214     67.6696    192.7518        -205.6789     67.6795    192.7392
          2      87.6276   -267.3949    178.2160          87.6442   -259.1416    178.2521
          3     211.3563    176.5475    255.1890         211.3669    176.5787    263.7819
          (     -75.3758    714.7112      0.8843 ) (     -67.0129    715.0135      0.8842 )
   10     1    -292.5025     50.2864     86.3539        -284.2601     50.2964     86.3413
          2      41.0566   -166.1746    266.9651          41.0732   -157.9213    267.0011
          3      76.4523    286.2219    235.8473          76.4629    286.2531    244.4403
          (     -74.2766    699.5008      0.9782 ) (     -65.9137    699.7966      0.9780 )
   11     1    -170.3236    -68.7695     49.4632        -162.0811    -68.7595     49.4506
          2     -56.8360    320.0259   -171.0357         -56.8193    328.2793   -170.9996
          3      42.1767   -164.5259    -97.8704          42.1873   -164.4947    -89.2775
          (      17.2773    582.6137      0.8279 ) (      25.6402    582.5403      0.8274 )
   12     1     290.3206    141.5477   -176.2293         298.5631    141.5576   -176.2419
          2     135.0483   -170.5290    -16.1081         135.0650   -162.2756    -16.0720
          3    -165.8752    -17.5394    -91.4429        -165.8646    -17.5082    -82.8500
          (       9.4496    608.7454      0.7366 ) (      17.8125    608.7624      0.7357 )
   13     1     174.0489    -51.3604     18.3345         182.2914    -51.3504     18.3219
          2     -57.5663    358.9930    -44.3035         -57.5496    367.2464    -44.2674
          3      21.5667    -43.3881    179.3895          21.5773    -43.3569    187.9825
          (     237.4771    229.8833      0.8467 ) (     245.8401    229.8110      0.8449 )
   14     1    -212.3767     85.9310    150.0042        -204.1342     85.9410    149.9916
          2      86.0083   -141.8188    223.7261          86.0250   -133.5654    223.7622
          3     164.7614    245.9640    216.3904         164.7720    245.9951    224.9834
          (     -45.9350    656.2997      0.9513 ) (     -37.5721    656.5956      0.9511 )
   15     1    -264.2398     28.6823    125.4978        -255.9973     28.6923    125.4852
          2      28.7220   -240.0935    188.4866          28.7386   -231.8401    188.5227
          3     114.0565    171.3119    306.3943         114.0671    171.3430    314.9872
          (     -65.9797    681.9212      0.9561 ) (     -57.6167    682.2117      0.9562 )
   16     1     -94.4369     57.9187     83.2738         -86.1944     57.9286     83.2612
          2      58.0131    -45.7751    125.0734          58.0297    -37.5217    125.1095
          3     135.7030    203.5019    166.6724         135.7136    203.5331    175.2654
          (       8.8202    431.4657      0.9858 ) (      17.1831    431.6486      0.9863 )
   17     1    -136.6044   -121.5394     13.0073        -128.3620   -121.5295     12.9947
          2    -137.3022    211.7774   -141.8006        -137.2855    220.0308   -141.7645
          3      19.8027   -148.3519   -227.4046          19.8133   -148.3207   -218.8117
          (     -50.7439    569.2157      0.6328 ) (     -42.3810    568.9038      0.6337 )
   18     1     347.9757     77.8226   -115.7706         356.2182     77.8325   -115.7831
          2      75.9680    -77.1634     16.4057          75.9847    -68.9100     16.4418
          3    -116.4055     14.2597      0.6720        -116.3949     14.2908      9.2649
          (      90.4948    499.5042      0.6388 ) (      98.8577    499.4979      0.6378 )
   19     1    -134.1486   -145.8153     67.0712        -125.9061   -145.8053     67.0586
          2    -159.2255    329.9210   -116.4134        -159.2088    338.1744   -116.3773
          3      64.5823   -115.5975   -111.7012          64.5929   -115.5663   -103.1083
          (      28.0237    604.1841      0.7751 ) (      36.3867    604.1131      0.7744 )
   20     1      64.9804    -84.8893     47.3592          73.2229    -84.8793     47.3467
          2     -85.1474    355.4179    -68.4296         -85.1307    363.6713    -68.3935
          3      46.9776    -69.6101    105.8909          46.9882    -69.5790    114.4838
          (     175.4297    370.7110      0.6321 ) (     183.7927    370.6591      0.6308 )
   21     1    -173.6134    -67.0988     58.3508        -165.3709    -67.0889     58.3382
          2     -57.4649    334.2189   -158.8935         -57.4483    342.4723   -158.8575
          3      50.5149   -155.7039   -101.3208          50.5255   -155.6727    -92.7279
          (      19.7616    599.2553      0.7598 ) (      28.1245    599.1733      0.7593 )
   22     1     291.7733    136.8363   -176.9282         300.0157    136.8463   -176.9408
          2     124.6265   -143.1378    -19.7237         124.6432   -134.8844    -19.6876
          3    -168.0107    -23.8924    -97.7472        -168.0001    -23.8612    -89.1543
          (      16.9627    583.9054      0.8227 ) (      25.3257    583.8809      0.8221 )
   23     1     372.7006     43.2466    -81.4717         380.9431     43.2566    -81.4842
          2      43.4987     47.8539     17.2097          43.5154     56.1073     17.2457
          3     -82.4047     16.3762    105.5292         -82.3941     16.4073    114.1221
          (     175.3612    370.4230      0.6351 ) (     183.7242    370.4078      0.6337 )
   24     1      46.7040    -86.5024     33.8774          54.9464    -86.4924     33.8648
          2     -91.3994    309.8022    -77.1424         -91.3827    318.0555    -77.1064
          3      34.9528    -74.2434     48.8809          34.9634    -74.2122     57.4738
          (     135.1290    346.8401      0.8727 ) (     143.4919    346.7425      0.8719 )
   25     1    -127.3082     18.9141    104.2336        -119.0657     18.9241    104.2210
          2      18.7877   -111.4066    156.6679          18.8044   -103.1533    156.7040
          3      43.3006     65.4659    248.5396          43.3112     65.4970    257.1325
          (       3.2749    437.9760      0.9801 ) (      11.6378    438.2717      0.9804 )
   26     1     140.3598     16.0778     53.9595         148.6023     16.0877     53.9469
          2      15.9943    153.7732     81.0193          16.0109    162.0266     81.0554
          3      45.4409     68.2751    334.1951          45.4515     68.3063    342.7880
          (     209.4427    246.9477      0.9689 ) (     217.8056    247.2149      0.9695 )
   27     1    -217.9119     72.3198    212.0298        -209.6694     72.3298    212.0172
          2      81.5082   -241.6476    182.5597          81.5249   -233.3942    182.5958
          3     233.6532    181.0679    236.7512         233.6638    181.0991    245.3441
          (     -74.2695    699.2791      0.9792 ) (     -65.9065    699.5504      0.9792 )
   28     1    -279.3794     35.3023     92.7711        -271.1370     35.3122     92.7585
          2      32.2739   -149.3867    247.6975          32.2905   -141.1333    247.7335
          3      84.0541    261.3159    252.0542          84.0647    261.3471    260.6471
          (     -58.9040    684.3415      0.9251 ) (     -50.5411    684.6221      0.9251 )
   29     1    -265.3368     56.5105     87.1547        -257.0943     56.5204     87.1422
          2      39.0837   -157.5615    239.4882          39.1004   -149.3081    239.5243
          3      80.2482    256.1580    256.4359          80.2588    256.1892    265.0289
          (     -55.4874    671.2975      0.9504 ) (     -47.1245    671.6151      0.9503 )
   30     1    -192.3678     68.1035    193.4165        -184.1254     68.1135    193.4039
          2      71.2447   -236.3066    179.8904          71.2614   -228.0532    179.9264
          3     209.2482    177.1673    252.4051         209.2588    177.1985    260.9981
          (     -58.7564    683.8453      0.9265 ) (     -50.3935    684.1310      0.9264 )
   31     1     303.2685    141.5732   -169.0838         311.5110    141.5831   -169.0963
          2     131.8690   -143.0284     -7.2738         131.8857   -134.7750     -7.2377
          3    -163.0034    -13.3729   -101.3403        -162.9928    -13.3417    -92.7474
          (      19.6333    599.5331      0.7596 ) (      27.9962    599.4982      0.7589 )
   32     1    -155.0841    -77.4030     50.0975        -146.8416    -77.3931     50.0849
          2     -77.8592    321.4377   -159.7419         -77.8426    329.6911   -159.7058
          3      44.1486   -152.2347    -66.6886          44.1592   -152.2035    -58.0957
          (      33.2217    566.6618      0.7866 ) (      41.5846    566.6409      0.7857 )
   33     1    -224.7510     84.3765    150.3115        -216.5085     84.3865    150.2989
          2      84.5387   -154.3170    225.2415          84.5554   -146.0636    225.2776
          3     167.4200    251.0487    218.6073         167.4306    251.0799    227.2002
          (     -53.4869    668.4626      0.9575 ) (     -45.1240    668.7607      0.9573 )
   34     1     252.0092     25.5323   -135.9222         260.2517     25.5423   -135.9348
          2      41.2612   -177.0900    -42.7934          41.2778   -168.8366    -42.7573
          3    -144.5242    -39.1269   -227.4734        -144.5136    -39.0958   -218.8805
          (     -50.8514    569.3818      0.6333 ) (     -42.4885    569.0869      0.6342 )
   35     1     148.7367     30.4873     55.1472         156.9792     30.4972     55.1346
          2      30.4628    174.2506     82.8748          30.4795    182.5040     82.9109
          3      61.2262     91.9574    315.4983          61.2368     91.9886    324.0912
          (     212.8285    247.7423      0.9566 ) (     221.1915    248.0428      0.9560 )
   36     1    -236.8822     26.4105    123.6361        -228.6398     26.4204    123.6235
          2      26.5210   -214.8000    184.7487          26.5377   -206.5466    184.7848
          3     112.9524    168.6297    305.5948         112.9630    168.6608    314.1877
          (     -48.6958    658.4972      0.9377 ) (     -40.3329    658.7849      0.9379 )
   37     1     -58.7825    -92.2044     55.4942         -50.5400    -92.1945     55.4816
          2     -88.6722    349.9666   -106.2923         -88.6555    358.2200   -106.2563
          3      51.8417   -104.6737     -1.7689          51.8523   -104.6425      6.8241
          (      96.4718    494.5185      0.7025 ) (     104.8347    494.4647      0.7016 )
   38     1     370.2344     24.6717    -47.9922         378.4769     24.6817    -48.0048
          2      30.9302    162.9531     -0.2235          30.9469    171.2064     -0.1874
          3     -48.3249      3.1520    179.6090         -48.3143      3.1832    188.2019
          (     237.5988    229.8591      0.8457 ) (     245.9618    229.8248      0.8436 )
   39     1     333.9940     28.3098    -84.2887         342.2365     28.3198    -84.3012
          2      33.2194     22.6390      1.5023          33.2360     30.8924      1.5384
          3     -82.0318      3.5595     49.0074         -82.0212      3.5907     57.6003
          (     135.2135    346.5848      0.8740 ) (     143.5764    346.5296      0.8730 )
   40     1     366.0433     51.5457   -131.2951         374.2858     51.5557   -131.3076
          2      64.3209   -169.8902     15.9622          64.3376   -161.6368     15.9983
          3    -128.0575     15.8117   -107.2289        -128.0469     15.8429    -98.6360
          (      29.6414    595.7577      0.7703 ) (      38.0043    595.7275      0.7695 )
   41     1    2969.9730    -21.7263     41.9078        2978.2154    -21.7163     41.8952
          2     -21.9165   2950.5545     62.7892         -21.8998   2958.8079     62.8252
          3      46.9629     70.1480   3055.4431          46.9735     70.1792   3064.0360
          (    2991.9902    199.3643      0.1181 ) (    3000.3531    199.6058      0.1199 )
   42     1    3981.6920    -21.6357    126.4762        3989.9345    -21.6257    126.4637
          2     -22.0781   3961.7633    190.5796         -22.0615   3970.0167    190.6157
          3     139.4947    209.6885   4318.6106         139.5053    209.7196   4327.2035
          (    4087.3553    607.0587      0.4527 ) (    4095.7182    607.3042      0.4532 )
   43     1    6978.9596    -86.8098     81.5032        6987.2021    -86.7998     81.4906
          2     -86.7603   6906.7582    122.4728         -86.7436   6915.0116    122.5089
          3      94.5893    142.0840   7111.5788          94.5998    142.1152   7120.1717
          (    6999.0989    412.3319     -0.2747 ) (    7007.4618    412.5849     -0.2736 )
   44     1    6986.9061    -88.7699     82.1249        6995.1486    -88.7600     82.1123
          2     -88.8123   6912.9434    122.6736         -88.7957   6921.1968    122.7097
          3      94.5742    141.4705   7091.0960          94.5848    141.5016   7099.6889
          (    6996.9818    396.6517     -0.3716 ) (    7005.3447    396.8934     -0.3704 )
   45     1    6841.5554    160.3780     17.0707        6849.7979    160.3879     17.0581
          2     166.7959   6971.5616     28.7052         166.8125   6979.8150     28.7413
          3      22.6558     51.3732   7174.6997          22.6664     51.4043   7183.2927
          (    6995.9389    462.1578     -0.4468 ) (    7004.3018    462.4910     -0.4460 )
   46     1    6835.7961    165.0747     19.6580        6844.0386    165.0846     19.6455
          2     158.1623   6977.0210     26.9699         158.1789   6985.2743     27.0060
          3      38.5732     40.8103   7174.8506          38.5838     40.8414   7183.4436
          (    6995.8892    462.8058     -0.4476 ) (    7004.2522    463.1372     -0.4468 )
   47     1    6846.5457    146.3702     37.6839        6854.7882    146.3802     37.6713
          2     137.8124   6946.7495     38.4065         137.8291   6955.0029     38.4426
          3      54.1523     49.9346   7169.7889          54.1629     49.9657   7178.3819
          (    6987.6947    450.7457     -0.2221 ) (    6996.0576    451.0722     -0.2215 )
   48     1    6831.2792    131.6949     21.1595        6839.5216    131.7048     21.1470
          2     139.9449   6962.1139     49.1280         139.9616   6970.3673     49.1640
          3      25.5289     68.5545   7169.9804          25.5395     68.5857   7178.5733
          (    6987.7911    450.6825     -0.2241 ) (    6996.1541    451.0140     -0.2234 )
```

The susceptibility's mean is -349.5. For a cell of 655.9 Å³ that is -0.885×10⁻⁶ by volume, so the sample's own field adds −(8π/3) × (-0.885) = 7.41 ppm. Atom 1's tensor without that term has the diagonal -68.85, 339.51, 0.64, whose mean is 90.43. With the term, and averaged over like atoms, F1 has 97.88 ppm. Like atoms differ by at most 0.31 ppm before they are averaged.

| Site | σ₁₁ | σ₂₂ | σ₃₃ | Isotropic |
| --- | --- | --- | --- | --- |
| F1 | -98.8 | -8.3 | 400.7 | 97.9 |
| F2 | -85.6 | -11.7 | 408.9 | 103.9 |
| F3 | -168.7 | -107.8 | 398.2 | 40.6 |
| F4 | -212.6 | -132.4 | 395.9 | 17.0 |
| F5 | -320.1 | -278.9 | 394.9 | -68.0 |
| F6 | -277.6 | -260.9 | 394.0 | -48.1 |
| F7 | -188.3 | -120.8 | 415.5 | 35.5 |
| F8 | -184.5 | -115.7 | 411.3 | 37.1 |
| F9 | -302.5 | -295.1 | 397.1 | -66.9 |
| F10 | -186.9 | -135.8 | 396.3 | 24.5 |
| F11 | 162.4 | 180.2 | 392.2 | 245.0 |
| F12 | -262.7 | -246.7 | 393.8 | -38.5 |
| F13 | -290.9 | -276.0 | 391.2 | -58.6 |
| F14 | -128.7 | -125.6 | 303.0 | 16.2 |
| F15 | -267.8 | -163.6 | 301.3 | -43.4 |
| F16 | 36.6 | 104.7 | 407.2 | 182.8 |
| F17 | -196.7 | -124.6 | 402.6 | 27.1 |
| F18 | 19.7 | 41.8 | 366.3 | 142.6 |
| F19 | -136.8 | -132.5 | 301.4 | 10.7 |
| F20 | 133.2 | 137.0 | 380.4 | 216.9 |
| F21 | -288.0 | -262.6 | 396.3 | -51.4 |
| F22 | -273.7 | -259.5 | 395.0 | -46.1 |
| F23 | 135.8 | 141.2 | 383.7 | 220.2 |
| F24 | -267.7 | -247.2 | 391.0 | -41.3 |
| Sb1 | 2903.6 | 2991.5 | 3103.1 | 2999.4 |
| Ta1 | 3837.0 | 4003.1 | 4444.2 | 4094.8 |
| Bi1 | 6781.4 | 7044.2 | 7193.9 | 7006.5 |
| Bi2 | 6781.4 | 7053.4 | 7178.3 | 7004.4 |
| Bi3 | 6737.5 | 7072.2 | 7200.2 | 7003.3 |
| Bi4 | 6753.0 | 7028.6 | 7203.9 | 6995.2 |

| Site | Atoms | Isotropic shielding (ppm) | Span (ppm) | Skew |
| --- | --- | --- | --- | --- |
| F1 | 2 | 89.0 ± 8.9 | 508.2 ± 8.7 | +0.61 |
| F2 | 2 | 93.8 ± 10.1 | 499.1 ± 4.6 | +0.68 |
| F3 | 2 | 28.4 ± 12.2 | 574.8 ± 7.9 | +0.75 |
| F4 | 2 | 3.8 ± 13.2 | 618.0 ± 9.6 | +0.71 |
| F5 | 2 | -80.2 ± 12.2 | 725.9 ± 10.9 | +0.89 |
| F6 | 2 | -60.1 ± 12.0 | 682.8 ± 11.2 | +0.95 |
| F7 | 2 | 17.8 ± 17.6 | 613.2 ± 9.3 | +0.74 |
| F8 | 2 | 20.3 ± 16.8 | 604.9 ± 9.1 | +0.73 |
| F9 | 2 | -80.9 ± 14.0 | 714.2 ± 14.6 | +0.97 |
| F10 | 2 | 11.0 ± 13.5 | 589.9 ± 6.7 | +0.81 |
| F11 | 2 | 235.5 ± 9.5 | 227.7 ± 2.1 | +0.77 |
| F12 | 1 | -55.5 ± 16.9 | 663.5 ± 7.0 | +0.97 |
| F13 | 1 | -69.9 ± 11.4 | 694.7 ± 12.6 | +0.96 |
| F14 | 1 | 7.9 ± 8.3 | 430.1 ± 1.5 | +1.00 |
| F15 | 2 | -49.9 ± 6.6 | 562.5 ± 6.6 | +0.65 |
| F16 | 2 | 175.1 ± 7.7 | 372.9 ± 2.3 | +0.61 |
| F17 | 2 | 12.7 ± 14.4 | 602.6 ± 3.2 | +0.76 |
| F18 | 2 | 133.9 ± 8.7 | 343.1 ± 3.6 | +0.85 |
| F19 | 1 | 4.7 ± 6.0 | 440.7 ± 2.5 | +0.99 |
| F20 | 1 | 209.6 ± 7.3 | 253.7 ± 6.6 | +0.99 |
| F21 | 2 | -62.7 ± 11.2 | 696.1 ± 11.8 | +0.92 |
| F22 | 1 | -64.3 ± 18.2 | 676.9 ± 8.3 | +0.98 |
| F23 | 1 | 208.4 ± 11.8 | 250.3 ± 2.3 | +0.99 |
| F24 | 1 | -52.5 ± 11.2 | 671.0 ± 12.3 | +0.95 |
| Sb1 | 1 | 2996.6 ± 2.8 | 205.9 ± 6.3 | +0.16 |
| Ta1 | 1 | 4086.5 ± 8.2 | 622.9 ± 15.7 | +0.51 |
| Bi1 | 1 | 6999.1 ± 7.4 | 428.0 ± 15.4 | -0.21 |
| Bi2 | 1 | 6997.1 ± 7.2 | 410.9 ± 14.1 | -0.30 |
| Bi3 | 2 | 6996.1 ± 7.2 | 475.8 ± 13.1 | -0.40 |
| Bi4 | 2 | 6990.1 ± 5.1 | 460.1 ± 9.2 | -0.19 |

### TaBi6SbF40, polymorph F1, ordering F1-1

Within 0.02 Å its space group is P1, and its cell of 48 atoms has these vectors in Å, which fix x, y and z: a₁ = (8.5634, 0.0000, 0.0000); a₂ = (-3.2948, 7.9079, 0.0000); a₃ = (-0.9725, -1.4548, 9.6888). Each atom's number in VASP's tables for this cell (a supercell has its own), its site and its fractional coordinates are:

```
  1 F1    0.96713 0.28239 0.94064
  2 F2    0.77683 0.46847 0.44342
  3 F3    0.32047 0.41738 0.57131
  4 F4    0.91529 0.82195 0.07206
  5 F5    0.07102 0.18309 0.17965
  6 F6    0.67664 0.56677 0.68325
  7 F7    0.23610 0.52173 0.32289
  8 F8    0.01722 0.71780 0.83077
  9 F9    0.68079 0.55021 0.17176
 10 F10   0.45836 0.32730 0.82739
 11 F11   0.58300 0.66493 0.93771
 12 F12   0.33960 0.42443 0.06135
 13 F13   0.48211 0.77055 0.17755
 14 F14   0.88008 0.37418 0.20215
 15 F15   0.10646 0.60548 0.06108
 16 F16   0.62695 0.12027 0.80155
 17 F17   0.48093 0.76666 0.67715
 18 F18   0.78053 0.46958 0.94258
 19 F19   0.02309 0.73499 0.31985
 20 F20   0.53430 0.23026 0.05818
 21 F21   0.58827 0.68339 0.42972
 22 F22   0.18344 0.09148 0.92946
 23 F23   0.72902 0.03799 0.05905
 24 F24   0.53504 0.22738 0.56005
 25 F25   0.38439 0.88615 0.43446
 26 F26   0.38903 0.88752 0.93358
 27 F27   0.82626 0.93549 0.81988
 28 F28   0.43964 0.32800 0.31867
 29 F29   0.06423 0.17658 0.68402
 30 F30   0.82881 0.94207 0.31844
 31 F31   0.18461 0.08786 0.43189
 32 F32   0.91871 0.82012 0.56933
 33 F33   0.87940 0.38343 0.71104
 34 F34   0.26804 0.98034 0.68071
 35 F35   0.62225 0.12506 0.30128
 36 F36   0.11932 0.62092 0.56614
 37 F37   0.96918 0.27789 0.44516
 38 F38   0.26564 0.98155 0.17473
 39 F39   0.72655 0.03394 0.55868
 40 F40   0.21343 0.52010 0.82742
 41 Sb1   0.00631 0.50919 0.87898
 42 Ta1   0.54384 0.46055 0.00051
 43 Bi1   0.01821 0.51837 0.37406
 44 Bi2   0.96510 0.03953 0.00080
 45 Bi3   0.48562 0.98820 0.12671
 46 Bi4   0.48531 0.98547 0.62768
 47 Bi5   0.96550 0.03983 0.50145
 48 Bi6   0.53919 0.46546 0.50126
```

| Site | Atoms in the cell | Neighbours (within 1.2 times either atom's nearest, as they are or scaled by covalent radii, with no atom but hydrogen between; a cation among anions lists only those) |
| --- | --- | --- |
| F1 | 1 | 1 Sb at 2.01 Å; 1 Bi at 2.21 Å |
| F2 | 1 | 2 Bi at 2.14–2.16 Å |
| F3 | 1 | 1 Bi at 1.97 Å |
| F4 | 1 | 1 Bi at 1.96 Å |
| F5 | 1 | 1 Bi at 1.96 Å |
| F6 | 1 | 1 Bi at 1.96 Å |
| F7 | 1 | 1 Bi at 1.97 Å |
| F8 | 1 | 1 Sb at 1.86 Å |
| F9 | 1 | 1 Ta at 1.86 Å |
| F10 | 1 | 1 Ta at 1.86 Å |
| F11 | 1 | 1 Ta at 1.83 Å |
| F12 | 1 | 1 Ta at 1.83 Å |
| F13 | 1 | 1 Bi at 1.97 Å |
| F14 | 1 | 1 Bi at 1.96 Å |
| F15 | 1 | 1 Sb at 1.87 Å |
| F16 | 1 | 1 Bi at 1.96 Å |
| F17 | 1 | 1 Bi at 1.97 Å |
| F18 | 1 | 1 Sb at 2.01 Å; 1 Ta at 2.13 Å |
| F19 | 1 | 1 Bi at 1.97 Å |
| F20 | 1 | 1 Ta at 2.08 Å; 1 Bi at 2.14 Å |
| F21 | 1 | 1 Bi at 1.97 Å |
| F22 | 1 | 1 Bi at 1.97 Å |
| F23 | 1 | 2 Bi at 2.15 Å |
| F24 | 1 | 2 Bi at 2.14–2.16 Å |
| F25 | 1 | 1 Bi at 1.97 Å |
| F26 | 1 | 1 Bi at 1.97 Å |
| F27 | 1 | 1 Bi at 1.96 Å |
| F28 | 1 | 1 Bi at 1.96 Å |
| F29 | 1 | 1 Bi at 1.96 Å |
| F30 | 1 | 1 Bi at 1.96 Å |
| F31 | 1 | 1 Bi at 1.97 Å |
| F32 | 1 | 1 Bi at 1.97 Å |
| F33 | 1 | 1 Sb at 1.86 Å |
| F34 | 1 | 1 Bi at 1.97 Å |
| F35 | 1 | 1 Bi at 1.96 Å |
| F36 | 1 | 1 Bi at 1.97 Å |
| F37 | 1 | 2 Bi at 2.14–2.15 Å |
| F38 | 1 | 1 Bi at 1.97 Å |
| F39 | 1 | 2 Bi at 2.14–2.16 Å |
| F40 | 1 | 1 Sb at 1.86 Å |
| Sb1 | 1 | 6 F at 1.86–2.01 Å |
| Ta1 | 1 | 6 F at 1.83–2.13 Å |
| Bi1 | 1 | 6 F at 1.96–2.14 Å |
| Bi2 | 1 | 6 F at 1.96–2.21 Å |
| Bi3 | 1 | 6 F at 1.96–2.15 Å |
| Bi4 | 1 | 6 F at 1.96–2.14 Å |
| Bi5 | 1 | 6 F at 1.96–2.16 Å |
| Bi6 | 1 | 6 F at 1.96–2.16 Å |

The main mesh makes the crystal repeat after at least 17.1 Å, with 8 k-points. On it r²SCAN-L's least direct gap is 2.42 eV. VASP's susceptibility, in 10⁻⁶ cm³ per mole of cells, and its tensors, in ppm, are:

```
Approximate magnetic susceptibility, vGv (10^-6 cm^3/mole)
     1       -352.830072          1.611842          1.455709
     2          1.469678       -350.417854         -3.242300
     3          1.566053         -3.405694       -355.972680

CSA tensor (J. Mason, Solid State Nucl. Magn. Reson. 2, 285 (1993))
  for chemical shielding  (including the isotropic core contribution)
  BDIR labels direction of applied magnetic field (i.e. B0)
  For BDIR==1, B0 along x-axis, etc.
  Induced field listed along cartesian directions for each BDIR
 ------------------------------------------------------------------------------------------
                 EXCLUDING G=0 CONTRIBUTION              INCLUDING G=0 CONTRIBUTION
 ------------------------------------------------------------------------------------------
  ion  BDIR            X           Y           Z                X           Y           Z
          (   iso_shield        span        skew ) (   iso_shield        span        skew )
 ------------------------------------------------------------------------------------------
    1     1      57.4083    -88.6425     41.1530          65.8887    -88.6651     41.1312
          2     -90.7949    344.4587    -74.9271         -90.8118    352.9009    -74.8848
          3      40.5037    -73.3739    105.5259          40.4830    -73.3322    114.0993
          (     169.1310    368.1162      0.6635 ) (     177.6296    368.0698      0.6630 )
    2     1     339.3366     76.2076   -118.8199         347.8169     76.1850   -118.8417
          2      75.6383    -85.8747     12.4450          75.6214    -77.4325     12.4873
          3    -118.6861     13.3782      5.4737        -118.7068     13.4199     14.0471
          (      86.3119    498.5533      0.6213 ) (      94.8105    498.6044      0.6209 )
    3     1     279.7699    135.2055   -178.9706         288.2503    135.1829   -178.9924
          2     128.1688   -181.6337    -22.5054         128.1519   -173.1915    -22.4630
          3    -169.5608    -24.3859    -95.0230        -169.5815    -24.3442    -86.4496
          (       1.0378    602.3531      0.7650 ) (       9.5364    602.3977      0.7647 )
    4     1    -206.8683    -72.0298     44.7347        -198.3879    -72.0523     44.7129
          2     -60.8790    306.8056   -175.4438         -60.8959    315.2478   -175.4015
          3      40.2131   -168.2253    -85.6281          40.1924   -168.1836    -77.0547
          (       4.7698    602.2576      0.7535 ) (      13.2684    602.1977      0.7533 )
    5     1    -305.7244     47.4312     99.4743        -297.2441     47.4086     99.4525
          2      41.7613   -192.5323    272.9922          41.7444   -184.0901    273.0345
          3      90.2012    282.8453    225.8875          90.1805    282.8869    234.4609
          (     -90.7897    712.2945      0.9702 ) (     -82.2911    712.4288      0.9700 )
    6     1    -232.7717     68.0125    199.5265        -224.2913     67.9899    199.5047
          2      76.5523   -267.0252    187.9146          76.5354   -258.5830    187.9569
          3     215.1617    179.7134    250.4034         215.1410    179.7550    258.9768
          (     -83.1312    714.2917      0.9476 ) (     -74.6325    714.4055      0.9475 )
    7     1     345.8401     42.3752   -134.0628         354.3204     42.3527   -134.0845
          2      52.0641   -194.4711     11.3325          52.0472   -186.0289     11.3748
          3    -130.3320     16.2649   -108.9881        -130.3527     16.3065   -100.4147
          (      14.1270    592.3663      0.7517 ) (      22.6256    592.4232      0.7513 )
    8     1     168.3144    -55.3548     18.2973         176.7948    -55.3774     18.2755
          2     -59.1799    353.4432    -45.9432         -59.1968    361.8853    -45.9008
          3      19.4759    -45.2307    191.4017          19.4552    -45.1890    199.9751
          (     237.7198    231.3884      0.7495 ) (     246.2184    231.3520      0.7486 )
    9     1    -121.8579     19.4418     99.8258        -113.3775     19.4192     99.8040
          2      71.9658   -128.7961    134.8833          71.9489   -120.3539    134.9257
          3     195.1312     74.3308    195.8536         195.1105     74.3725    204.4269
          (     -18.2668    465.8069      0.9088 ) (      -9.7682    465.8498      0.9092 )
   10     1    -162.7461     51.9674     86.4076        -154.2658     51.9449     86.3858
          2      -0.5735    -89.9132    141.8831          -0.5905    -81.4710    141.9254
          3     -13.1740    198.3733    202.8389         -13.1947    198.4150    211.4122
          (     -16.6068    460.7962      0.9300 ) (      -8.1082    460.9070      0.9301 )
   11     1    -171.6229    -84.9443      6.9437        -163.1426    -84.9668      6.9219
          2     -69.5347    203.1984   -178.2572         -69.5517    211.6405   -178.2149
          3       0.0866   -176.2549   -228.8428           0.0659   -176.2132   -220.2694
          (     -65.7558    575.4939      0.5919 ) (     -57.2572    575.3588      0.5921 )
   12     1     205.8237     80.8479   -165.1489         214.3041     80.8253   -165.1707
          2      69.0086   -184.8636    -56.6222          68.9917   -176.4214    -56.5799
          3    -162.8706    -61.3318   -238.1097        -162.8913    -61.2901   -229.5363
          (     -72.3832    579.6982      0.6192 ) (     -63.8846    579.6210      0.6196 )
   13     1    -167.0538   -158.9815     64.5393        -158.5735   -159.0041     64.5175
          2    -169.1184    306.6025   -125.0841        -169.1353    315.0447   -125.0418
          3      69.2610   -123.0295   -112.8444          69.2403   -122.9878   -104.2710
          (       8.9014    622.7698      0.7257 ) (      17.4001    622.7251      0.7254 )
   14     1    -235.8331     79.7526    141.3779        -227.3527     79.7301    141.3561
          2      80.1994   -149.7165    244.0572          80.1825   -141.2743    244.0995
          3     154.9116    259.9731    199.7577         154.8909    260.0148    208.3311
          (     -61.9306    661.7704      0.9874 ) (     -53.4320    661.8581      0.9875 )
   15     1     134.6423     18.7783     47.7919         143.1227     18.7558     47.7701
          2      20.1149    146.6968     72.6329          20.0980    155.1390     72.6752
          3      42.1005     64.5216    341.1657          42.0798     64.5633    349.7391
          (     207.5016    252.9236      0.9233 ) (     216.0002    253.0201      0.9235 )
   16     1    -224.6771     81.5121    169.3170        -216.1968     81.4895    169.2952
          2      81.0065   -176.9716    218.3325          80.9896   -168.5294    218.3749
          3     179.5950    238.3247    209.8141         179.5743    238.3664    218.3875
          (     -63.9449    663.4342      0.9895 ) (     -55.4462    663.4855      0.9897 )
   17     1    -155.5634   -157.7233     61.5871        -147.0831   -157.7458     61.5653
          2    -166.9555    304.5514   -117.9280        -166.9724    312.9936   -117.8857
          3      63.7572   -113.1604   -117.7894          63.7365   -113.1187   -109.2160
          (      10.3995    604.9837      0.7549 ) (      18.8982    604.9374      0.7546 )
   18     1     325.0232     33.1422    -57.8397         333.5036     33.1196    -57.8615
          2      27.1651    167.3221    -12.7503          27.1482    175.7643    -12.7080
          3     -55.9409    -15.1699    164.8150         -55.9616    -15.1283    173.3884
          (     219.0534    203.5380      0.8351 ) (     227.5521    203.4605      0.8362 )
   19     1    -158.4376   -148.3302     61.7365        -149.9573   -148.3528     61.7147
          2    -158.3646    293.1242   -132.0017        -158.3815    301.5664   -131.9594
          3      62.1793   -126.0893   -109.4186          62.1586   -126.0476   -100.8452
          (       8.4227    593.5715      0.7680 ) (      16.9213    593.5263      0.7677 )
   20     1      21.8871    -50.9408     21.1192          30.3675    -50.9634     21.0974
          2     -45.1764    305.3612    -95.5713         -45.1933    313.8034    -95.5290
          3      18.5366    -95.7371     47.6240          18.5159    -95.6954     56.1973
          (     124.9574    334.3983      0.9535 ) (     133.4561    334.2951      0.9536 )
   21     1    -205.6916    -68.7979     45.4800        -197.2112    -68.8205     45.4582
          2     -61.2373    304.0730   -176.1891         -61.2543    312.5152   -176.1468
          3      40.3902   -167.0652    -86.4572          40.3695   -167.0235    -77.8838
          (       3.9747    598.4955      0.7563 ) (      12.4734    598.4338      0.7561 )
   22     1     275.4522    150.3422   -177.6410         283.9325    150.3197   -177.6628
          2     138.6180   -198.9895    -24.4005         138.6011   -190.5473    -24.3582
          3    -170.1653    -25.8622    -80.0434        -170.1860    -25.8205    -71.4701
          (      -1.1936    626.0688      0.6707 ) (       7.3051    626.1115      0.6704 )
   23     1     348.1035     71.8410   -119.9386         356.5839     71.8184   -119.9604
          2      73.5844    -92.3675      9.2949          73.5675    -83.9254      9.3372
          3    -118.9714      8.7587      3.8116        -118.9921      8.8003     12.3850
          (      86.5159    507.5575      0.6427 ) (      95.0145    507.6101      0.6422 )
   24     1     -77.7506    -98.7031     55.0019         -69.2702    -98.7257     54.9801
          2     -97.7357    332.3007   -105.6532         -97.7526    340.7428   -105.6109
          3      54.6353   -105.2600      3.5005          54.6146   -105.2183     12.0739
          (      86.0169    499.6967      0.6388 ) (      94.5155    499.6403      0.6385 )
   25     1    -257.9094     25.5594    125.0121        -249.4290     25.5369    124.9903
          2      26.5355   -233.0098    183.3653          26.5186   -224.5677    183.4076
          3     110.1311    161.2865    307.0813         110.1104    161.3282    315.6547
          (     -61.2793    669.8685      0.9527 ) (     -52.7807    669.9978      0.9526 )
   26     1    -269.6347     27.6339    114.0759        -261.1544     27.6114    114.0542
          2      24.5112   -232.8798    182.6240          24.4943   -224.4376    182.6663
          3     105.7188    165.5473    316.3147         105.6981    165.5890    324.8881
          (     -62.0666    678.6681      0.9635 ) (     -53.5680    678.7786      0.9635 )
   27     1    -232.1580     71.0854    195.2715        -223.6777     71.0629    195.2498
          2      81.2923   -273.1971    197.4027          81.2754   -264.7550    197.4450
          3     206.8768    191.8667    242.5424         206.8561    191.9084    251.1158
          (     -87.6042    723.1320      0.9033 ) (     -79.1056    723.2510      0.9032 )
   28     1    -303.7348     38.8887     87.7112        -295.2544     38.8661     87.6894
          2      30.7112   -182.0878    250.5691          30.6943   -173.6456    250.6114
          3      74.8804    261.5924    255.6280          74.8597    261.6340    264.2014
          (     -76.7315    700.4336      0.9551 ) (     -68.2329    700.5216      0.9552 )
   29     1    -313.7712     37.0154     88.4196        -305.2908     36.9929     88.3978
          2      29.5110   -185.5117    248.8219          29.4941   -177.0696    248.8642
          3      73.6826    263.5298    255.8031          73.6619    263.5715    264.3764
          (     -81.1599    709.5334      0.9355 ) (     -72.6613    709.6221      0.9356 )
   30     1    -224.5912     61.8020    193.2540        -216.1109     61.7795    193.2322
          2      68.5505   -265.1066    170.6815          68.5335   -256.6644    170.7238
          3     211.6601    163.4871    259.8540         211.6394    163.5288    268.4274
          (     -76.6146    698.6062      0.9468 ) (     -68.1160    698.7190      0.9467 )
   31     1     280.3663    134.7092   -171.6523         288.8467    134.6866   -171.6741
          2     125.2534   -169.4635    -24.5271         125.2365   -161.0213    -24.4848
          3    -163.6758    -27.0223    -86.1510        -163.6965    -26.9806    -77.5776
          (       8.2506    586.0305      0.7726 ) (      16.7493    586.0744      0.7722 )
   32     1    -198.7289    -79.4198     45.0622        -190.2486    -79.4424     45.0404
          2     -69.9012    307.9357   -165.0556         -69.9181    316.3779   -165.0133
          3      39.5226   -159.0525    -95.5683          39.5019   -159.0108    -86.9949
          (       4.5462    592.0671      0.7780 ) (      13.0448    592.0074      0.7778 )
   33     1     144.5232     25.9570     54.3602         153.0036     25.9344     54.3384
          2      26.6697    154.2238     76.2811          26.6528    162.6659     76.3234
          3      58.5192     84.3895    319.0072          58.4985     84.4312    327.5806
          (     205.9181    248.6672      0.9333 ) (     214.4167    248.7835      0.9330 )
   34     1     334.1954     46.5658   -142.4535         342.6757     46.5433   -142.4753
          2      55.9972   -204.6974      5.3624          55.9803   -196.2553      5.4047
          3    -138.0344      7.0186   -116.7256        -138.0551      7.0602   -108.1522
          (       4.2574    593.5407      0.7796 ) (      12.7561    593.5984      0.7792 )
   35     1    -238.8874     73.5025    152.4960        -230.4071     73.4800    152.4742
          2      70.4925   -155.9554    226.9772          70.4756   -147.5132    227.0195
          3     164.0794    243.2428    215.6039         164.0587    243.2844    224.1773
          (     -59.7463    667.1410      0.9408 ) (     -51.2476    667.2019      0.9410 )
   36     1    -270.3120     28.5554    128.0450        -261.8316     28.5328    128.0232
          2      27.9740   -247.4223    195.9608          27.9571   -238.9801    196.0031
          3     111.5347    170.7489    304.0093         111.5140    170.7906    312.5827
          (     -71.2417    689.4723      0.9488 ) (     -62.7430    689.6107      0.9487 )
   37     1     -80.9991   -101.6402     57.6717         -72.5187   -101.6628     57.6499
          2    -101.0531    332.9063   -105.1690        -101.0700    341.3485   -105.1266
          3      57.0722   -104.3216      8.7787          57.0515   -104.2799     17.3521
          (      86.8953    506.4692      0.6046 ) (      95.3940    506.4148      0.6042 )
   38     1     354.9572     48.0096   -124.5318         363.4376     47.9870   -124.5536
          2      55.7875   -182.2698      7.2929          55.7706   -173.8276      7.3352
          3    -118.6793      9.4098    -93.7796        -118.7000      9.4514    -85.2062
          (      26.3026    582.5510      0.7446 ) (      34.8013    582.6065      0.7441 )
   39     1     344.6012     76.7673   -118.3314         353.0816     76.7447   -118.3531
          2      75.6882    -91.3045     10.5665          75.6713    -82.8624     10.6088
          3    -116.6977      9.3891      6.8501        -116.7184      9.4308     15.4234
          (      86.7156    505.2252      0.6207 ) (      95.2142    505.2768      0.6202 )
   40     1     363.8492     29.3837    -58.1573         372.3295     29.3611    -58.1791
          2      34.6503    150.7478     -0.7512          34.6334    159.1900     -0.7089
          3     -61.3053      2.1818    189.0693         -61.3260      2.2235    197.6427
          (     234.5554    243.0925      0.7438 ) (     243.0541    243.1461      0.7428 )
   41     1    2962.7218    -21.8079     47.2671        2971.2022    -21.8305     47.2453
          2     -17.7383   2944.2315     68.7444         -17.7552   2952.6736     68.7867
          3      47.2472     72.4278   3063.2577          47.2265     72.4695   3071.8311
          (    2990.0703    214.9000      0.2063 ) (    2998.5690    215.0212      0.2064 )
   42     1    3864.5357    111.5782     97.9880        3873.0160    111.5556     97.9662
          2     111.6264   3923.4064    153.9466         111.6095   3931.8486    153.9889
          3     105.6195    167.1782   4378.7728         105.5988    167.2199   4387.3462
          (    4055.5716    681.0682      0.5536 ) (    4064.0703    681.1561      0.5538 )
   43     1    6956.9732    -84.7016     86.9274        6965.4536    -84.7242     86.9056
          2     -80.5691   6912.4367    135.6675         -80.5860   6920.8789    135.7098
          3      90.9742    142.9842   7097.2398          90.9535    143.0259   7105.8132
          (    6988.8833    413.5395     -0.2217 ) (    6997.3819    413.6601     -0.2215 )
   44     1    6820.4670    176.1930     23.5290        6828.9473    176.1704     23.5073
          2     186.5321   6964.6472     42.0459         186.5151   6973.0893     42.0882
          3      25.3791     53.6247   7171.7824          25.3584     53.6664   7180.3558
          (    6985.6322    500.4136     -0.4571 ) (    6994.1308    500.4941     -0.4568 )
   45     1    6958.3034    -85.2915     95.2362        6966.7838    -85.3141     95.2144
          2     -97.5099   6891.2030    143.4569         -97.5268   6899.6452    143.4992
          3     104.8180    146.5787   7106.9117         104.7973    146.6204   7115.4851
          (    6985.4727    449.7509     -0.2444 ) (    6993.9713    449.8716     -0.2443 )
   46     1    6984.0717    -75.7145     89.6073        6992.5520    -75.7371     89.5855
          2     -80.4670   6897.8842    128.1187         -80.4840   6906.3264    128.1610
          3      95.1381    135.2035   7098.1687          95.1174    135.2452   7106.7421
          (    6993.3749    405.3850     -0.2668 ) (    7001.8735    405.5033     -0.2667 )
   47     1    6826.7100    142.7474     21.3068        6835.1903    142.7248     21.2850
          2     139.6191   6957.5151     36.5710         139.6022   6965.9572     36.6133
          3      28.3925     43.7070   7169.0718          28.3718     43.7487   7177.6452
          (    6984.4323    448.7555     -0.3147 ) (    6992.9309    448.8420     -0.3142 )
   48     1    6835.8521    151.6546     22.0104        6844.3324    151.6320     21.9886
          2     155.1893   6953.1082     29.7330         155.1723   6961.5504     29.7753
          3      26.3276     39.5719   7173.5024          26.3069     39.6136   7182.0757
          (    6987.4876    457.1382     -0.3764 ) (    6995.9862    457.2250     -0.3760 )
```

The susceptibility's mean is -353.1. For a cell of 656.1 Å³ that is -0.894×10⁻⁶ by volume, so the sample's own field adds −(8π/3) × (-0.894) = 7.49 ppm. Atom 1's tensor without that term has the diagonal 57.41, 344.46, 105.53, whose mean is 169.13. With the term, and averaged over like atoms, F1 has 176.62 ppm. Like atoms differ by at most 0.00 ppm before they are averaged.

| Site | σ₁₁ | σ₂₂ | σ₃₃ | Isotropic |
| --- | --- | --- | --- | --- |
| F1 | 33.3 | 95.3 | 401.3 | 176.6 |
| F2 | -103.9 | -9.4 | 394.7 | 93.8 |
| F3 | -215.9 | -145.0 | 386.5 | 8.5 |
| F4 | -213.2 | -138.9 | 388.9 | 12.3 |
| F5 | -324.4 | -313.6 | 388.1 | -83.3 |
| F6 | -320.0 | -301.3 | 394.4 | -75.6 |
| F7 | -200.4 | -126.7 | 392.0 | 21.6 |
| F8 | 158.4 | 187.5 | 389.7 | 245.2 |
| F9 | -173.1 | -152.0 | 292.7 | -10.8 |
| F10 | -168.1 | -152.0 | 292.8 | -9.1 |
| F11 | -289.2 | -171.8 | 286.2 | -58.3 |
| F12 | -294.9 | -184.6 | 284.8 | -64.9 |
| F13 | -219.7 | -134.2 | 403.0 | 16.4 |
| F14 | -276.4 | -272.3 | 385.4 | -54.4 |
| F15 | 127.4 | 137.1 | 380.4 | 215.0 |
| F16 | -278.7 | -275.4 | 384.7 | -56.5 |
| F17 | -208.5 | -134.3 | 396.4 | 17.9 |
| F18 | 153.2 | 169.8 | 356.6 | 226.5 |
| F19 | -204.9 | -136.0 | 388.6 | 15.9 |
| F20 | 18.4 | 26.2 | 352.7 | 132.4 |
| F21 | -212.3 | -139.4 | 386.1 | 11.5 |
| F22 | -236.8 | -133.6 | 389.3 | 6.3 |
| F23 | -105.5 | -14.7 | 402.2 | 94.0 |
| F24 | -103.1 | -12.8 | 396.5 | 93.5 |
| F25 | -282.4 | -266.5 | 387.6 | -53.8 |
| F26 | -285.0 | -272.6 | 393.8 | -54.6 |
| F27 | -332.9 | -297.8 | 390.4 | -80.1 |
| F28 | -308.0 | -292.3 | 392.5 | -69.2 |
| F29 | -317.8 | -295.0 | 391.8 | -73.7 |
| F30 | -308.2 | -289.6 | 390.5 | -69.1 |
| F31 | -201.9 | -135.1 | 384.2 | 15.7 |
| F32 | -207.2 | -141.4 | 384.8 | 12.0 |
| F33 | 127.7 | 136.0 | 376.5 | 213.4 |
| F34 | -208.0 | -142.4 | 385.6 | 11.7 |
| F35 | -281.2 | -261.6 | 386.0 | -52.3 |
| F36 | -299.5 | -281.8 | 390.1 | -63.8 |
| F37 | -107.8 | -7.6 | 398.6 | 94.4 |
| F38 | -185.3 | -110.7 | 397.4 | 33.8 |
| F39 | -106.2 | -10.3 | 399.1 | 94.2 |
| F40 | 150.6 | 181.8 | 393.7 | 242.0 |
| Sb1 | 2897.4 | 2982.8 | 3112.5 | 2997.6 |
| Ta1 | 3785.4 | 3937.3 | 4466.5 | 4063.1 |
| Bi1 | 6774.2 | 7026.9 | 7187.9 | 6996.4 |
| Bi2 | 6704.8 | 7069.3 | 7205.3 | 6993.1 |
| Bi3 | 6749.7 | 7029.6 | 7199.6 | 6993.0 |
| Bi4 | 6780.1 | 7036.9 | 7185.6 | 7000.9 |
| Bi5 | 6744.0 | 7038.9 | 7192.8 | 6991.9 |
| Bi6 | 6737.7 | 7052.3 | 7194.9 | 6995.0 |

The coarser mesh makes the crystal repeat after at least 9.8 Å, with 4 k-points. On it r²SCAN-L's least direct gap is 2.48 eV. VASP's susceptibility, in 10⁻⁶ cm³ per mole of cells, and its tensors, in ppm, are:

```
Approximate magnetic susceptibility, vGv (10^-6 cm^3/mole)
     1       -344.194756          0.013000          1.034710
     2          0.106976       -344.731456         -2.814829
     3          0.478583         -3.254064       -357.919647

CSA tensor (J. Mason, Solid State Nucl. Magn. Reson. 2, 285 (1993))
  for chemical shielding  (including the isotropic core contribution)
  BDIR labels direction of applied magnetic field (i.e. B0)
  For BDIR==1, B0 along x-axis, etc.
  Induced field listed along cartesian directions for each BDIR
 ------------------------------------------------------------------------------------------
                 EXCLUDING G=0 CONTRIBUTION              INCLUDING G=0 CONTRIBUTION
 ------------------------------------------------------------------------------------------
  ion  BDIR            X           Y           Z                X           Y           Z
          (   iso_shield        span        skew ) (   iso_shield        span        skew )
 ------------------------------------------------------------------------------------------
    1     1      72.8915    -87.1429     46.2748          81.1012    -87.1343     46.2539
          2     -88.3875    358.1159    -73.9625         -88.3836    366.3487    -73.9411
          3      41.3873    -69.6363    104.4035          41.3877    -69.6007    113.0157
          (     178.4703    367.5151      0.6968 ) (     186.8219    367.4655      0.6954 )
    2     1     352.5036     77.1729   -116.2442         360.7133     77.1815   -116.2651
          2      75.2904    -65.8887     14.4216          75.2943    -57.6560     14.4430
          3    -116.9176     16.8546      2.9878        -116.9172     16.8903     11.6000
          (      96.5342    494.8292      0.6552 ) (     104.8858    494.7975      0.6541 )
    3     1     289.4918    138.7220   -176.1396         297.7015    138.7306   -176.1606
          2     130.7757   -159.9897    -23.4077         130.7796   -151.7570    -23.3863
          3    -168.3011    -20.5528    -97.1609        -168.3007    -20.5172    -88.5487
          (      10.7804    596.0714      0.7952 ) (      19.1320    596.0674      0.7943 )
    4     1    -177.5799    -58.3441     50.5154        -169.3702    -58.3354     50.4945
          2     -50.0779    329.8047   -171.0111         -50.0740    338.0375   -170.9897
          3      44.2014   -163.0368    -85.6087          44.2018   -163.0012    -76.9965
          (      22.2054    594.8098      0.7750 ) (      30.5569    594.7652      0.7743 )
    5     1    -286.3676     49.5159     97.7182        -278.1578     49.5245     97.6973
          2      40.6441   -170.1466    272.1393          40.6480   -161.9139    272.1607
          3      92.6681    287.7432    223.8046          92.6685    287.7788    232.4167
          (     -77.5699    702.1375      0.9581 ) (     -69.2183    702.3816      0.9583 )
    6     1    -198.5029     63.9691    200.7127        -190.2932     63.9777    200.6918
          2      81.6639   -242.8967    186.5740          81.6677   -234.6639    186.5954
          3     219.7136    184.0706    247.7890         219.7140    184.1063    256.4011
          (     -64.5369    698.7194      0.9333 ) (     -56.1853    699.0113      0.9333 )
    7     1     363.7078     41.1774   -128.8298         371.9175     41.1860   -128.8508
          2      47.8958   -168.5344     16.3251          47.8997   -160.3017     16.3465
          3    -129.3482     19.4152   -110.0575        -129.3477     19.4509   -101.4453
          (      28.3720    587.8914      0.7852 ) (      36.7235    587.8327      0.7844 )
    8     1     185.7421    -52.9673     20.5433         193.9519    -52.9587     20.5224
          2     -57.5333    374.6377    -41.8133         -57.5294    382.8704    -41.7918
          3      21.2998    -41.2765    189.8007          21.3003    -41.2409    198.4129
          (     250.0602    234.4022      0.8260 ) (     258.4117    234.3130      0.8244 )
    9     1    -110.5415     20.8313    101.1026        -102.3318     20.8400    101.0817
          2      74.3247   -120.4813    141.8550          74.3285   -112.2486    141.8764
          3     196.9027     75.7354    194.5777         196.9031     75.7710    203.1899
          (     -12.1484    461.3640      0.9246 ) (      -3.7968    461.6408      0.9247 )
   10     1    -152.6433     55.3310     92.6229        -144.4335     55.3396     92.6020
          2       0.9420    -79.0627    146.6633           0.9458    -70.8300    146.6847
          3     -12.0106    200.1632    202.1706         -12.0102    200.1989    210.7828
          (      -9.8451    458.1859      0.9282 ) (      -1.4936    458.5117      0.9281 )
   11     1    -165.7065    -82.7042      9.4055        -157.4967    -82.6955      9.3846
          2     -67.3561    212.7857   -178.4045         -67.3522    221.0184   -178.3831
          3      -0.2015   -173.4552   -230.1738          -0.2011   -173.4195   -221.5616
          (     -61.0315    580.7716      0.5829 ) (     -52.6800    580.4511      0.5838 )
   12     1     212.5951     83.2243   -166.5987         220.8049     83.2329   -166.6196
          2      71.3631   -179.1320    -55.4550          71.3670   -170.8993    -55.4335
          3    -160.3589    -60.6625   -239.4213        -160.3585    -60.6269   -230.8092
          (     -68.6527    585.1726      0.6123 ) (     -60.3012    584.8596      0.6132 )
   13     1    -136.5765   -151.2981     68.4968        -128.3667   -151.2894     68.4759
          2    -164.3215    328.6975   -118.3082        -164.3177    336.9303   -118.2868
          3      72.9970   -119.7947   -113.7102          72.9974   -119.7591   -105.0980
          (      26.1370    615.0806      0.7617 ) (      34.4885    615.0061      0.7610 )
   14     1    -208.8506     84.9863    140.6011        -200.6408     84.9949    140.5802
          2      82.7590   -118.5852    241.7225          82.7628   -110.3525    241.7440
          3     156.9985    265.7166    198.6664         156.9989    265.7522    207.2785
          (     -42.9231    647.9852      0.9914 ) (     -34.5716    648.2636      0.9912 )
   15     1     148.8052     19.1505     50.2765         157.0149     19.1592     50.2556
          2      20.5711    158.2276     75.2310          20.5749    166.4603     75.2524
          3      43.4650     66.6136    339.5691          43.4654     66.6492    348.1813
          (     215.5340    243.6681      0.9364 ) (     223.8855    244.0127      0.9362 )
   16     1    -200.2952     87.8646    167.7175        -192.0854     87.8733    167.6966
          2      89.7087   -147.6621    217.0055          89.7126   -139.4293    217.0269
          3     183.6426    242.2670    209.3788         183.6430    242.3026    217.9910
          (     -46.1928    654.6415      0.9760 ) (     -37.8413    654.9425      0.9758 )
   17     1    -127.5569   -156.7624     67.6065        -119.3472   -156.7538     67.5856
          2    -162.9644    323.0681   -112.4802        -162.9605    331.3008   -112.4588
          3      66.2842   -110.3194   -118.3705          66.2846   -110.2838   -109.7584
          (      25.7135    601.1312      0.7826 ) (      34.0651    601.0448      0.7820 )
   18     1     337.6658     35.3075    -57.3883         345.8755     35.3162    -57.4092
          2      28.2978    182.0299     -8.7179          28.3017    190.2626     -8.6965
          3     -53.3224    -12.9978    163.6283         -53.3220    -12.9622    172.2405
          (     227.7747    212.6763      0.7334 ) (     236.1262    212.3429      0.7363 )
   19     1    -130.3708   -137.9990     69.3232        -122.1610   -137.9904     69.3022
          2    -151.4333    313.2325   -127.8660        -151.4294    321.4652   -127.8446
          3      65.4795   -122.9183   -109.6077          65.4799   -122.8826   -100.9956
          (      24.4180    586.2963      0.7914 ) (      32.7695    586.2082      0.7908 )
   20     1      38.8199    -48.8714     23.9252          47.0296    -48.8627     23.9043
          2     -41.9683    320.8922    -93.9750         -41.9644    329.1249    -93.9535
          3      20.1179    -92.2173     46.4089          20.1183    -92.1817     55.0210
          (     135.3736    342.9795      0.8824 ) (     143.7252    342.6821      0.8840 )
   21     1    -188.1723    -58.9223     42.2961        -179.9625    -58.9137     42.2752
          2     -55.3237    320.9472   -174.4866         -55.3198    329.1799   -174.4652
          3      43.2872   -163.7404    -88.2582          43.2877   -163.7047    -79.6460
          (      14.8389    593.9420      0.7884 ) (      23.1905    593.9265      0.7876 )
   22     1     288.7324    152.9305   -177.2387         296.9422    152.9391   -177.2596
          2     147.0112   -165.7537    -18.5103         147.0151   -157.5210    -18.4889
          3    -166.8563    -21.5677    -79.9008        -166.8559    -21.5321    -71.2887
          (      14.3593    616.2830      0.7076 ) (      22.7108    616.2984      0.7066 )
   23     1     362.3376     73.5310   -120.5531         370.5473     73.5396   -120.5740
          2      74.3970    -73.4959     13.1529          74.4008    -65.2632     13.1743
          3    -115.7460     11.7068      2.0855        -115.7455     11.7425     10.6977
          (      96.9757    506.3027      0.6752 ) (     105.3273    506.2828      0.6741 )
   24     1     -57.8545    -95.2353     58.3976         -49.6447    -95.2266     58.3767
          2     -92.9503    345.3015   -102.7033         -92.9465    353.5342   -102.6819
          3      57.2423   -102.1671      1.5817          57.2427   -102.1314     10.1938
          (      96.3429    493.8628      0.6685 ) (     104.6944    493.8106      0.6675 )
   25     1    -244.0856     25.0065    125.4244        -235.8758     25.0152    125.4035
          2      26.4443   -218.1634    184.4478          26.4481   -209.9307    184.4692
          3     111.8973    164.6968    304.8885         111.8977    164.7325    313.5007
          (     -52.4535    660.3085      0.9407 ) (     -44.1020    660.6249      0.9409 )
   26     1    -253.4991     25.8508    114.9582        -245.2893     25.8595    114.9373
          2      23.3405   -215.0280    183.6029          23.3443   -206.7953    183.6243
          3     107.7219    168.3012    314.5896         107.7224    168.3369    323.2018
          (     -51.3125    667.7182      0.9465 ) (     -42.9609    668.0461      0.9466 )
   27     1    -207.9038     70.3082    195.3957        -199.6940     70.3168    195.3748
          2      88.1625   -252.2400    195.2519          88.1664   -244.0073    195.2733
          3     210.6922    195.5649    240.7993         210.6926    195.6005    249.4114
          (     -73.1148    710.3807      0.8982 ) (     -64.7633    710.6801      0.8981 )
   28     1    -283.2560     40.4985     86.8890        -275.0462     40.5071     86.8681
          2      24.1134   -154.1488    250.5866          24.1173   -145.9161    250.6081
          3      76.4541    266.7139    253.2634          76.4545    266.7495    261.8755
          (     -61.3805    687.2853      0.9422 ) (     -53.0289    687.5975      0.9421 )
   29     1    -294.9177     46.5183     86.8241        -286.7079     46.5270     86.8032
          2      27.9726   -160.0105    250.3516          27.9764   -151.7778    250.3731
          3      76.3086    267.8936    254.0264          76.3090    267.9292    262.6385
          (     -66.9673    697.1879      0.9361 ) (     -58.6157    697.5215      0.9360 )
   30     1    -204.9677     60.4834    194.6987        -196.7579     60.4920    194.6778
          2      80.0380   -245.5713    170.0983          80.0419   -237.3386    170.1197
          3     215.5795    166.4525    258.3468         215.5799    166.4881    266.9590
          (     -64.0641    688.4313      0.9444 ) (     -55.7125    688.7529      0.9442 )
   31     1     293.5430    138.9006   -170.7941         301.7528    138.9092   -170.8150
          2     132.5239   -139.3304    -19.8506         132.5278   -131.0977    -19.8292
          3    -160.7269    -22.1503    -86.8632        -160.7264    -22.1146    -78.2510
          (      22.4498    580.8715      0.7954 ) (      30.8014    580.8560      0.7946 )
   32     1    -173.6911    -69.8738     50.9587        -165.4814    -69.8652     50.9377
          2     -59.9037    327.4249   -161.9665         -59.8998    335.6576   -161.9451
          3      42.8736   -154.0261    -96.3225          42.8740   -153.9905    -87.7103
          (      19.1371    586.2898      0.7975 ) (      27.4886    586.2359      0.7968 )
   33     1     153.0987     32.6641     56.0113         161.3085     32.6727     55.9904
          2      28.0208    169.7905     78.9725          28.0247    178.0232     78.9939
          3      60.2614     87.4224    318.0514          60.2618     87.4581    326.6636
          (     213.6469    245.3715      0.9381 ) (     221.9984    245.6900      0.9375 )
   34     1     348.8410     48.8258   -143.5591         357.0508     48.8344   -143.5800
          2      61.7883   -170.8264     15.9303          61.7922   -162.5937     15.9517
          3    -135.4108     10.8798   -116.2851        -135.4103     10.9155   -107.6729
          (      20.5765    586.3175      0.7996 ) (      28.9281    586.2505      0.7989 )
   35     1    -216.3061     72.1472    152.8710        -208.0964     72.1558    152.8501
          2      79.3314   -140.4826    227.2417          79.3353   -132.2499    227.2631
          3     167.7618    246.4185    214.4730         167.7622    246.4541    223.0851
          (     -47.4386    655.0725      0.9626 ) (     -39.0871    655.3252      0.9626 )
   36     1    -252.8254     27.5347    128.9152        -244.6157     27.5433    128.8943
          2      26.5904   -232.2068    196.5901          26.5943   -223.9741    196.6115
          3     114.5248    174.1506    301.5619         114.5252    174.1862    310.1741
          (     -61.1568    679.8315      0.9277 ) (     -52.8052    680.1439      0.9279 )
   37     1     -65.0176    -99.0339     60.6497         -56.8078    -99.0252     60.6288
          2     -95.6876    344.4267   -103.4467         -95.6837    352.6594   -103.4253
          3      59.4819   -102.5234      7.0881          59.4823   -102.4878     15.7003
          (      95.4991    502.2350      0.6324 ) (     103.8506    502.1974      0.6314 )
   38     1     373.2284     50.4621   -120.0412         381.4382     50.4707   -120.0621
          2      58.9309   -151.5434     13.4075          58.9348   -143.3107     13.4289
          3    -116.2153     13.6252    -94.5971        -116.2148     13.6609    -85.9849
          (      42.3626    575.9026      0.7872 ) (      50.7142    575.8562      0.7863 )
   39     1     352.7727     79.2528   -117.6065         360.9824     79.2614   -117.6274
          2      75.4620    -71.1547     15.4742          75.4659    -62.9220     15.4956
          3    -115.6514     12.2650      5.4213        -115.6510     12.3007     14.0335
          (      95.6798    498.4098      0.6488 ) (     104.0313    498.3893      0.6477 )
   40     1     384.1729     29.3621    -54.7916         392.3827     29.3707    -54.8125
          2      36.3248    171.9035      3.3364          36.3287    180.1363      3.3579
          3     -59.2639      5.5165    187.1005         -59.2635      5.5521    195.7127
          (     247.7257    246.5424      0.7918 ) (     256.0772    246.4454      0.7906 )
   41     1    2967.1268    -22.9881     44.4505        2975.3365    -22.9795     44.4296
          2     -16.4999   2944.8308     67.1439         -16.4960   2953.0635     67.1653
          3      47.9814     72.7802   3062.6520          47.9818     72.8158   3071.2642
          (    2991.5365    211.7689      0.1838 ) (    2999.8881    212.0300      0.1855 )
   42     1    3890.3277    115.4895     83.3937        3898.5374    115.4981     83.3727
          2     117.0135   3935.6770    141.2593         117.0174   3943.9097    141.2807
          3     109.8119    170.6856   4374.8373         109.8124    170.7213   4383.4495
          (    4066.9474    660.7901      0.5143 ) (    4075.2989    661.1432      0.5144 )
   43     1    6969.2507    -87.1971     79.3172        6977.4605    -87.1884     79.2963
          2     -82.2929   6921.3437    127.1841         -82.2891   6929.5764    127.2055
          3      92.1148    144.5822   7094.4464          92.1152    144.6179   7103.0586
          (    6995.0136    399.6489     -0.2812 ) (    7003.3652    399.9054     -0.2799 )
   44     1    6830.8690    175.7451     20.2388        6839.0788    175.7537     20.2179
          2     186.3964   6977.9305     35.1466         186.4003   6986.1633     35.1681
          3      27.0174     56.3415   7169.2350          27.0178     56.3771   7177.8471
          (    6992.6782    487.5026     -0.4928 ) (    7001.0297    487.8363     -0.4921 )
   45     1    6962.3988    -84.5603     94.8095        6970.6086    -84.5517     94.7886
          2    -102.9132   6901.2716    136.7247        -102.9093   6909.5044    136.7462
          3     104.9666    148.7126   7105.5066         104.9670    148.7483   7114.1188
          (    6989.7257    442.1795     -0.2759 ) (    6998.0772    442.4422     -0.2748 )
   46     1    6995.2958    -78.1319     84.3604        7003.5056    -78.1233     84.3395
          2     -84.1215   6909.2985    117.3798         -84.1176   6917.5312    117.4012
          3      96.1159    136.9393   7095.4000          96.1163    136.9749   7104.0121
          (    6999.9981    390.6843     -0.3330 ) (    7008.3496    390.9379     -0.3317 )
   47     1    6840.1829    145.1493     16.9993        6848.3926    145.1580     16.9784
          2     141.5052   6973.9288     28.1160         141.5091   6982.1615     28.1374
          3      30.1363     46.5090   7166.0018          30.1368     46.5447   7174.6140
          (    6993.3712    433.6993     -0.3822 ) (    7001.7227    434.0660     -0.3813 )
   48     1    6849.6354    153.2446     15.4720        6857.8451    153.2532     15.4511
          2     157.1424   6967.8172     22.3122         157.1462   6976.0499     22.3336
          3      28.2224     42.3411   7170.2721          28.2228     42.3767   7178.8842
          (    6995.9082    441.5231     -0.4414 ) (    7004.2598    441.8923     -0.4405 )
```

The susceptibility's mean is -348.9. For a cell of 656.1 Å³ that is -0.883×10⁻⁶ by volume, so the sample's own field adds −(8π/3) × (-0.883) = 7.40 ppm. Atom 1's tensor without that term has the diagonal 72.89, 358.12, 104.40, whose mean is 178.47. With the term, and averaged over like atoms, F1 has 185.87 ppm. Like atoms differ by at most 0.00 ppm before they are averaged.

| Site | σ₁₁ | σ₂₂ | σ₃₃ | Isotropic |
| --- | --- | --- | --- | --- |
| F1 | 44.7 | 100.7 | 412.2 | 185.9 |
| F2 | -89.5 | -4.0 | 405.3 | 103.9 |
| F3 | -201.0 | -139.7 | 395.1 | 18.2 |
| F4 | -191.0 | -123.9 | 403.7 | 29.6 |
| F5 | -309.2 | -294.5 | 393.2 | -70.2 |
| F6 | -297.9 | -274.6 | 401.1 | -57.1 |
| F7 | -181.3 | -117.9 | 406.6 | 35.8 |
| F8 | 172.5 | 193.0 | 406.8 | 257.5 |
| F9 | -164.4 | -147.0 | 297.2 | -4.7 |
| F10 | -160.8 | -144.3 | 297.7 | -2.4 |
| F11 | -287.4 | -166.6 | 293.1 | -53.6 |
| F12 | -293.9 | -180.8 | 291.0 | -61.3 |
| F13 | -196.0 | -122.5 | 419.1 | 33.5 |
| F14 | -252.6 | -249.7 | 395.7 | -35.5 |
| F15 | 139.0 | 146.8 | 383.0 | 222.9 |
| F16 | -259.7 | -251.8 | 395.2 | -38.8 |
| F17 | -189.1 | -123.6 | 412.0 | 33.1 |
| F18 | 155.0 | 183.1 | 367.4 | 235.2 |
| F19 | -184.0 | -122.7 | 402.2 | 31.8 |
| F20 | 21.9 | 41.8 | 364.6 | 142.8 |
| F21 | -196.7 | -133.7 | 397.2 | 22.2 |
| F22 | -213.8 | -123.4 | 402.5 | 21.8 |
| F23 | -91.9 | -9.4 | 414.4 | 104.4 |
| F24 | -88.2 | -6.2 | 405.6 | 103.7 |
| F25 | -271.8 | -252.2 | 388.8 | -45.1 |
| F26 | -272.5 | -254.7 | 395.5 | -43.9 |
| F27 | -314.7 | -278.5 | 396.0 | -65.7 |
| F28 | -289.8 | -269.9 | 397.8 | -54.0 |
| F29 | -299.5 | -277.2 | 398.0 | -59.6 |
| F30 | -292.6 | -273.4 | 396.1 | -56.7 |
| F31 | -183.7 | -124.0 | 397.2 | 29.8 |
| F32 | -188.7 | -129.2 | 397.5 | 26.5 |
| F33 | 136.6 | 144.3 | 382.3 | 221.0 |
| F34 | -187.1 | -128.1 | 399.2 | 28.0 |
| F35 | -262.5 | -250.3 | 392.7 | -40.0 |
| F36 | -288.6 | -264.1 | 391.5 | -53.8 |
| F37 | -95.3 | -2.8 | 406.8 | 102.9 |
| F38 | -162.7 | -101.2 | 413.2 | 49.8 |
| F39 | -92.3 | -4.5 | 406.1 | 103.1 |
| F40 | 164.3 | 190.2 | 410.9 | 255.1 |
| Sb1 | 2899.5 | 2985.9 | 3111.5 | 2998.9 |
| Ta1 | 3800.5 | 3961.0 | 4461.6 | 4074.3 |
| Bi1 | 6783.8 | 7039.8 | 7183.7 | 7002.4 |
| Bi2 | 6716.2 | 7080.1 | 7204.0 | 7000.1 |
| Bi3 | 6755.6 | 7037.7 | 7198.1 | 6997.1 |
| Bi4 | 6790.3 | 7050.7 | 7181.2 | 7007.4 |
| Bi5 | 6756.2 | 7055.9 | 7190.2 | 7000.8 |
| Bi6 | 6750.0 | 7068.2 | 7191.8 | 7003.3 |

| Site | Atoms | Isotropic shielding (ppm) | Span (ppm) | Skew |
| --- | --- | --- | --- | --- |
| F1 | 1 | 176.6 ± 9.3 | 368.1 ± 0.6 | +0.66 |
| F2 | 1 | 93.8 ± 10.1 | 498.6 ± 3.8 | +0.62 |
| F3 | 1 | 8.5 ± 9.7 | 602.4 ± 6.3 | +0.76 |
| F4 | 1 | 12.3 ± 17.3 | 602.2 ± 7.4 | +0.75 |
| F5 | 1 | -83.3 ± 13.1 | 712.5 ± 10.1 | +0.97 |
| F6 | 1 | -75.6 ± 18.5 | 714.4 ± 15.4 | +0.95 |
| F7 | 1 | 21.6 ± 14.2 | 592.5 ± 4.6 | +0.75 |
| F8 | 1 | 245.2 ± 12.3 | 231.3 ± 3.0 | +0.75 |
| F9 | 1 | -10.8 ± 6.0 | 465.8 ± 4.3 | +0.91 |
| F10 | 1 | -9.1 ± 6.7 | 460.9 ± 2.4 | +0.93 |
| F11 | 1 | -58.3 ± 4.6 | 575.3 ± 5.1 | +0.59 |
| F12 | 1 | -64.9 ± 3.6 | 579.6 ± 5.3 | +0.62 |
| F13 | 1 | 16.4 ± 17.1 | 622.7 ± 7.7 | +0.73 |
| F14 | 1 | -54.4 ± 18.9 | 661.9 ± 13.6 | +0.99 |
| F15 | 1 | 215.0 ± 7.9 | 253.0 ± 9.1 | +0.92 |
| F16 | 1 | -56.5 ± 17.7 | 663.5 ± 8.6 | +0.99 |
| F17 | 1 | 17.9 ± 15.2 | 604.9 ± 3.9 | +0.75 |
| F18 | 1 | 226.5 ± 8.6 | 203.5 ± 9.0 | +0.84 |
| F19 | 1 | 15.9 ± 15.9 | 593.5 ± 7.3 | +0.77 |
| F20 | 1 | 132.4 ± 10.3 | 334.3 ± 8.5 | +0.95 |
| F21 | 1 | 11.5 ± 10.8 | 598.4 ± 4.5 | +0.76 |
| F22 | 1 | 6.3 ± 15.5 | 626.1 ± 9.8 | +0.67 |
| F23 | 1 | 94.0 ± 10.4 | 507.6 ± 1.3 | +0.64 |
| F24 | 1 | 93.5 ± 10.2 | 499.6 ± 5.8 | +0.64 |
| F25 | 1 | -53.8 ± 8.7 | 670.0 ± 9.4 | +0.95 |
| F26 | 1 | -54.6 ± 10.7 | 678.8 ± 10.8 | +0.96 |
| F27 | 1 | -80.1 ± 14.4 | 723.3 ± 12.6 | +0.90 |
| F28 | 1 | -69.2 ± 15.3 | 700.5 ± 13.0 | +0.96 |
| F29 | 1 | -73.7 ± 14.1 | 709.6 ± 12.2 | +0.94 |
| F30 | 1 | -69.1 ± 12.5 | 698.7 ± 10.0 | +0.95 |
| F31 | 1 | 15.7 ± 14.1 | 586.1 ± 5.2 | +0.77 |
| F32 | 1 | 12.0 ± 14.5 | 592.0 ± 5.8 | +0.78 |
| F33 | 1 | 213.4 ± 7.6 | 248.8 ± 3.2 | +0.93 |
| F34 | 1 | 11.7 ± 16.2 | 593.6 ± 7.3 | +0.78 |
| F35 | 1 | -52.3 ± 12.2 | 667.2 ± 11.9 | +0.94 |
| F36 | 1 | -63.8 ± 10.0 | 689.6 ± 9.5 | +0.95 |
| F37 | 1 | 94.4 ± 8.5 | 506.4 ± 4.2 | +0.60 |
| F38 | 1 | 33.8 ± 16.0 | 582.6 ± 6.7 | +0.74 |
| F39 | 1 | 94.2 ± 8.9 | 505.3 ± 6.9 | +0.62 |
| F40 | 1 | 242.0 ± 13.1 | 243.2 ± 3.3 | +0.74 |
| Sb1 | 1 | 2997.6 ± 1.4 | 215.0 ± 3.0 | +0.21 |
| Ta1 | 1 | 4063.1 ± 11.3 | 681.1 ± 20.1 | +0.55 |
| Bi1 | 1 | 6996.4 ± 6.0 | 413.7 ± 13.8 | -0.22 |
| Bi2 | 1 | 6993.1 ± 7.0 | 500.5 ± 12.7 | -0.46 |
| Bi3 | 1 | 6993.0 ± 4.2 | 449.9 ± 7.5 | -0.24 |
| Bi4 | 1 | 7000.9 ± 6.5 | 405.5 ± 14.6 | -0.27 |
| Bi5 | 1 | 6991.9 ± 8.9 | 448.8 ± 14.8 | -0.31 |
| Bi6 | 1 | 6995.0 ± 8.3 | 457.2 ± 15.4 | -0.38 |

### BiF5, a competing phase

Within 0.02 Å its space group is I4/m, and its cell of 6 atoms has these vectors in Å, which fix x, y and z: a₁ = (0.0000, 0.0000, 4.2659); a₂ = (-3.1471, -3.1471, 2.1329); a₃ = (3.1471, -3.1471, -2.1329). Each atom's number in VASP's tables for this cell (a supercell has its own), its site and its fractional coordinates are:

```
  1 F1    0.89821 0.39747 0.19388
  2 F2    0.50000 0.00000 0.00000
  3 F1    0.10179 0.60253 0.80612
  4 F1    0.29567 0.80612 0.39747
  5 F1    0.70433 0.19388 0.60253
  6 Bi1   0.00000 0.00000 0.00000
```

| Site | Atoms in the cell | Neighbours (within 1.2 times either atom's nearest, as they are or scaled by covalent radii, with no atom but hydrogen between; a cation among anions lists only those) |
| --- | --- | --- |
| F1 | 4 | 1 Bi at 1.97 Å |
| F2 | 1 | 2 Bi at 2.13 Å |
| Bi1 | 1 | 6 F at 1.97–2.13 Å |

The main mesh makes the crystal repeat after at least 34.1 Å, with 576 k-points. On it r²SCAN-L's least direct gap is 2.67 eV. VASP's susceptibility, in 10⁻⁶ cm³ per mole of cells, and its tensors, in ppm, are:

```
Approximate magnetic susceptibility, vGv (10^-6 cm^3/mole)
     1        -47.263223          0.034202         -0.000000
     2         -0.034202        -47.263223          0.000000
     3          0.000000          0.000000        -45.525188

CSA tensor (J. Mason, Solid State Nucl. Magn. Reson. 2, 285 (1993))
  for chemical shielding  (including the isotropic core contribution)
  BDIR labels direction of applied magnetic field (i.e. B0)
  For BDIR==1, B0 along x-axis, etc.
  Induced field listed along cartesian directions for each BDIR
 ------------------------------------------------------------------------------------------
                 EXCLUDING G=0 CONTRIBUTION              INCLUDING G=0 CONTRIBUTION
 ------------------------------------------------------------------------------------------
  ion  BDIR            X           Y           Z                X           Y           Z
          (   iso_shield        span        skew ) (   iso_shield        span        skew )
 ------------------------------------------------------------------------------------------
    1     1    -140.8906    181.4110      0.0000        -132.1634    181.4053      0.0000
          2     175.5112    319.0306     -0.0000         175.5169    327.7578     -0.0000
          3      -0.0000      0.0000   -363.0474          -0.0000      0.0000   -354.6877
          (     -61.6358    743.2020      0.5667 ) (     -53.0311    743.5695      0.5659 )
    2     1      32.5638     -1.0716      0.0000          41.2910     -1.0773      0.0000
          2       1.0716     32.5638      0.0000           1.0773     41.2910      0.0000
          3       0.0000      0.0000    404.4170           0.0000      0.0000    412.7767
          (     156.5149    371.8532      1.0000 ) (     165.1196    371.4856      1.0000 )
    3     1    -140.8906    181.4110     -0.0000        -132.1634    181.4053     -0.0000
          2     175.5112    319.0306     -0.0000         175.5169    327.7578     -0.0000
          3       0.0000      0.0000   -363.0474          -0.0000      0.0000   -354.6877
          (     -61.6358    743.2020      0.5667 ) (     -53.0311    743.5695      0.5659 )
    4     1     319.0306   -175.5112      0.0000         327.7578   -175.5169      0.0000
          2    -181.4110   -140.8906     -0.0000        -181.4053   -132.1634     -0.0000
          3       0.0000      0.0000   -363.0474           0.0000      0.0000   -354.6877
          (     -61.6358    743.2020      0.5667 ) (     -53.0311    743.5695      0.5659 )
    5     1     319.0306   -175.5112      0.0000         327.7578   -175.5169      0.0000
          2    -181.4110   -140.8906     -0.0000        -181.4053   -132.1634     -0.0000
          3       0.0000      0.0000   -363.0474           0.0000      0.0000   -354.6877
          (     -61.6358    743.2020      0.5667 ) (     -53.0311    743.5695      0.5659 )
    6     1    7343.1606      7.0484      0.0000        7351.8878      7.0426      0.0000
          2      -7.0484   7343.1606      0.0000          -7.0426   7351.8878      0.0000
          3       0.0000      0.0000   6456.2817          -0.0000      0.0000   6464.6414
          (    7047.5343    886.8789     -1.0000 ) (    7056.1390    887.2464     -1.0000 )
```

The susceptibility's mean is -46.7. For a cell of 84.5 Å³ that is -0.917×10⁻⁶ by volume, so the sample's own field adds −(8π/3) × (-0.917) = 7.69 ppm. Atom 1's tensor without that term has the diagonal -140.89, 319.03, -363.05, whose mean is -61.64. With the term, and averaged over like atoms, F1 has -53.95 ppm. Like atoms differ by at most 0.00 ppm before they are averaged.

| Site | σ₁₁ | σ₂₂ | σ₃₃ | Isotropic |
| --- | --- | --- | --- | --- |
| F1 | -355.6 | -194.2 | 387.9 | -54.0 |
| F2 | 40.3 | 40.3 | 411.9 | 164.2 |
| Bi1 | 6463.8 | 7350.9 | 7350.9 | 7055.2 |

The coarser mesh makes the crystal repeat after at least 25.2 Å, with 192 k-points. On it r²SCAN-L's least direct gap is 2.72 eV. VASP's susceptibility, in 10⁻⁶ cm³ per mole of cells, and its tensors, in ppm, are:

```
Approximate magnetic susceptibility, vGv (10^-6 cm^3/mole)
     1        -47.259911         -0.036500         -0.000000
     2          0.036500        -47.259911          0.000000
     3          0.000000          0.000000        -45.465931

CSA tensor (J. Mason, Solid State Nucl. Magn. Reson. 2, 285 (1993))
  for chemical shielding  (including the isotropic core contribution)
  BDIR labels direction of applied magnetic field (i.e. B0)
  For BDIR==1, B0 along x-axis, etc.
  Induced field listed along cartesian directions for each BDIR
 ------------------------------------------------------------------------------------------
                 EXCLUDING G=0 CONTRIBUTION              INCLUDING G=0 CONTRIBUTION
 ------------------------------------------------------------------------------------------
  ion  BDIR            X           Y           Z                X           Y           Z
          (   iso_shield        span        skew ) (   iso_shield        span        skew )
 ------------------------------------------------------------------------------------------
    1     1    -140.9285    181.4373      0.0000        -132.2006    181.4388     -0.0000
          2     175.5079    319.0531      0.0000         175.5063    327.7810      0.0000
          3       0.0000      0.0000   -362.9339           0.0000      0.0000   -354.5872
          (     -61.6031    743.1116      0.5670 ) (     -53.0023    743.4929      0.5662 )
    2     1      32.6207     -1.0683      0.0000          41.3487     -1.0668     -0.0000
          2       1.0683     32.6207     -0.0000           1.0668     41.3487     -0.0000
          3      -0.0000      0.0000    404.4782          -0.0000      0.0000    412.8249
          (     156.5732    371.8575      1.0000 ) (     165.1741    371.4762      1.0000 )
    3     1    -140.9285    181.4373      0.0000        -132.2006    181.4388      0.0000
          2     175.5079    319.0531      0.0000         175.5063    327.7810      0.0000
          3       0.0000      0.0000   -362.9339           0.0000      0.0000   -354.5872
          (     -61.6031    743.1116      0.5670 ) (     -53.0023    743.4929      0.5662 )
    4     1     319.0531   -175.5079      0.0000         327.7810   -175.5063      0.0000
          2    -181.4373   -140.9285     -0.0000        -181.4388   -132.2006     -0.0000
          3      -0.0000     -0.0000   -362.9339          -0.0000     -0.0000   -354.5872
          (     -61.6031    743.1116      0.5670 ) (     -53.0023    743.4929      0.5662 )
    5     1     319.0531   -175.5079     -0.0000         327.7810   -175.5063     -0.0000
          2    -181.4373   -140.9285     -0.0000        -181.4388   -132.2006     -0.0000
          3      -0.0000     -0.0000   -362.9339          -0.0000     -0.0000   -354.5872
          (     -61.6031    743.1116      0.5670 ) (     -53.0023    743.4929      0.5662 )
    6     1    7343.2599      7.0234      0.0000        7351.9878      7.0250      0.0000
          2      -7.0234   7343.2599      0.0000          -7.0250   7351.9878      0.0000
          3       0.0000      0.0000   6456.3386           0.0000      0.0000   6464.6852
          (    7047.6194    886.9213     -1.0000 ) (    7056.2203    887.3026     -1.0000 )
```

The susceptibility's mean is -46.7. For a cell of 84.5 Å³ that is -0.917×10⁻⁶ by volume, so the sample's own field adds −(8π/3) × (-0.917) = 7.68 ppm. Atom 1's tensor without that term has the diagonal -140.93, 319.05, -362.93, whose mean is -61.60. With the term, and averaged over like atoms, F1 has -53.92 ppm. Like atoms differ by at most 0.00 ppm before they are averaged.

| Site | σ₁₁ | σ₂₂ | σ₃₃ | Isotropic |
| --- | --- | --- | --- | --- |
| F1 | -355.4 | -194.3 | 388.0 | -53.9 |
| F2 | 40.4 | 40.4 | 412.0 | 164.3 |
| Bi1 | 6463.8 | 7351.0 | 7351.0 | 7055.3 |

| Site | Atoms | Isotropic shielding (ppm) | Span (ppm) | Skew |
| --- | --- | --- | --- | --- |
| F1 | 4 | -54.0 ± <0.1 | 743.5 ± 0.1 | +0.57 |
| F2 | 1 | 164.2 ± 0.1 | 371.6 ± <0.1 | +1.00 |
| Bi1 | 1 | 7055.2 ± 0.1 | 887.2 ± 0.1 | -1.00 |

### TaSbF10, a competing phase

Within 0.02 Å its space group is P-1, and its cell of 24 atoms has these vectors in Å, which fix x, y and z: a₁ = (5.5611, 0.0000, 0.0000); a₂ = (1.3516, 7.1452, 0.0000); a₃ = (2.7605, -0.0556, 8.5959). Each atom's number in VASP's tables for this cell (a supercell has its own), its site and its fractional coordinates are:

```
  1 F1    0.14842 0.21725 0.83606
  2 F1    0.85158 0.78275 0.16394
  3 F2    0.64915 0.21874 0.83266
  4 F2    0.35085 0.78126 0.16734
  5 F3    0.76210 0.19167 0.10913
  6 F3    0.23790 0.80833 0.89087
  7 F4    0.53974 0.30887 0.53052
  8 F4    0.46026 0.69113 0.46948
  9 F5    0.93671 0.05619 0.34787
 10 F5    0.06329 0.94381 0.65213
 11 F6    0.42628 0.05968 0.35976
 12 F6    0.57372 0.94032 0.64024
 13 F7    0.38193 0.42711 0.28821
 14 F7    0.61807 0.57289 0.71179
 15 F8    0.86471 0.42701 0.28320
 16 F8    0.13529 0.57299 0.71680
 17 F9    0.23633 0.46898 0.04464
 18 F9    0.76367 0.53102 0.95536
 19 F10   0.98813 0.66971 0.43014
 20 F10   0.01187 0.33029 0.56986
 21 Sb1   0.34523 0.77465 0.67511
 22 Sb1   0.65477 0.22535 0.32489
 23 Ta1   0.88794 0.37048 0.78322
 24 Ta1   0.11206 0.62952 0.21678
```

| Site | Atoms in the cell | Neighbours (within 1.2 times either atom's nearest, as they are or scaled by covalent radii, with no atom but hydrogen between; a cation among anions lists only those) |
| --- | --- | --- |
| F1 | 2 | 1 Ta at 1.83 Å |
| F2 | 2 | 1 Ta at 1.82 Å |
| F3 | 2 | 1 Sb at 1.87 Å |
| F4 | 2 | 1 Sb at 1.86 Å |
| F5 | 2 | 1 Sb at 1.86 Å |
| F6 | 2 | 1 Sb at 1.86 Å |
| F7 | 2 | 1 Sb at 2.00 Å; 1 Ta at 2.12 Å |
| F8 | 2 | 1 Sb at 1.99 Å; 1 Ta at 2.14 Å |
| F9 | 2 | 1 Ta at 1.87 Å |
| F10 | 2 | 1 Ta at 1.86 Å |
| Sb1 | 2 | 6 F at 1.86–2.00 Å |
| Ta1 | 2 | 6 F at 1.82–2.14 Å |

The main mesh makes the crystal repeat after at least 21.8 Å, with 36 k-points. On it r²SCAN-L's least direct gap is 5.47 eV. The ground state ran out of cycles before it met its tolerance, and is used because its last five changed the energy by at most 0.012 μeV per atom. VASP's susceptibility, in 10⁻⁶ cm³ per mole of cells, and its tensors, in ppm, are:

```
Approximate magnetic susceptibility, vGv (10^-6 cm^3/mole)
     1       -139.754964          0.303308         -0.149305
     2          0.370688       -139.536514         -0.381226
     3         -0.370618         -0.580867       -145.356754

CSA tensor (J. Mason, Solid State Nucl. Magn. Reson. 2, 285 (1993))
  for chemical shielding  (including the isotropic core contribution)
  BDIR labels direction of applied magnetic field (i.e. B0)
  For BDIR==1, B0 along x-axis, etc.
  Induced field listed along cartesian directions for each BDIR
 ------------------------------------------------------------------------------------------
                 EXCLUDING G=0 CONTRIBUTION              INCLUDING G=0 CONTRIBUTION
 ------------------------------------------------------------------------------------------
  ion  BDIR            X           Y           Z                X           Y           Z
          (   iso_shield        span        skew ) (   iso_shield        span        skew )
 ------------------------------------------------------------------------------------------
    1     1      60.9917   -223.7089     90.9509          68.0245   -223.7187     90.9457
          2    -230.9322    -42.0286   -102.7902        -230.9443    -35.0047   -102.7714
          3      94.9762   -103.9059   -253.1842          94.9816   -103.8748   -246.0650
          (     -78.0737    573.3839      0.7264 ) (     -71.0150    573.2982      0.7267 )
    2     1      60.9917   -223.7089     90.9509          68.0245   -223.7187     90.9457
          2    -230.9322    -42.0286   -102.7902        -230.9443    -35.0047   -102.7714
          3      94.9762   -103.9059   -253.1842          94.9816   -103.8748   -246.0650
          (     -78.0737    573.3839      0.7264 ) (     -71.0150    573.2982      0.7267 )
    3     1      57.3993    234.2901    -86.9342          64.4321    234.2803    -86.9393
          2     244.1688    -61.1760   -104.9022         244.1567    -54.1520   -104.8835
          3     -91.7801   -105.3344   -280.4420         -91.7746   -105.3033   -273.3228
          (     -94.7395    600.3423      0.7193 ) (     -87.6809    600.2370      0.7196 )
    4     1      57.3993    234.2901    -86.9342          64.4321    234.2803    -86.9393
          2     244.1688    -61.1760   -104.9022         244.1567    -54.1520   -104.8835
          3     -91.7801   -105.3344   -280.4420         -91.7746   -105.3033   -273.3228
          (     -94.7395    600.3423      0.7193 ) (     -87.6809    600.2370      0.7196 )
    5     1     139.0213     -2.0003      6.1606         146.0541     -2.0102      6.1554
          2      -1.8070    147.0834     32.9294          -1.8190    154.1074     32.9481
          3       6.2539     27.7133    382.9123           6.2594     27.7443    390.0315
          (     223.0057    249.2731      0.9447 ) (     230.0643    249.3752      0.9446 )
    6     1     139.0213     -2.0003      6.1606         146.0541     -2.0102      6.1554
          2      -1.8070    147.0834     32.9294          -1.8190    154.1074     32.9481
          3       6.2539     27.7133    382.9123           6.2594     27.7443    390.0315
          (     223.0057    249.2731      0.9447 ) (     230.0643    249.3752      0.9446 )
    7     1     141.9885      7.2575      3.0970         149.0213      7.2477      3.0918
          2       6.8527    169.2201     64.8584           6.8407    176.2440     64.8771
          3       3.3719     71.5046    352.2809           3.3773     71.5357    359.4001
          (     221.1632    236.9158      0.8961 ) (     228.2218    237.0023      0.8963 )
    8     1     141.9885      7.2575      3.0970         149.0213      7.2477      3.0918
          2       6.8527    169.2201     64.8584           6.8407    176.2440     64.8771
          3       3.3719     71.5046    352.2809           3.3773     71.5357    359.4001
          (     221.1632    236.9158      0.8961 ) (     228.2218    237.0023      0.8963 )
    9     1     286.5939   -105.8250     19.1505         293.6266   -105.8349     19.1453
          2    -110.5519    262.1513    -12.2614        -110.5639    269.1752    -12.2426
          3      19.5302    -11.3464    181.0145          19.5356    -11.3154    188.1337
          (     243.2532    221.3380      0.8608 ) (     250.3118    221.3599      0.8598 )
   10     1     286.5939   -105.8250     19.1505         293.6266   -105.8349     19.1453
          2    -110.5519    262.1513    -12.2614        -110.5639    269.1752    -12.2426
          3      19.5302    -11.3464    181.0145          19.5356    -11.3154    188.1337
          (     243.2532    221.3380      0.8608 ) (     250.3118    221.3599      0.8598 )
   11     1     284.6330    107.3843    -25.9491         291.6657    107.3744    -25.9543
          2     111.5014    256.5464    -20.5580         111.4893    263.5703    -20.5393
          3     -27.9698    -22.0733    181.5147         -27.9644    -22.0422    188.6339
          (     240.8980    226.6243      0.8594 ) (     247.9566    226.6040      0.8586 )
   12     1     284.6330    107.3843    -25.9491         291.6657    107.3744    -25.9543
          2     111.5014    256.5464    -20.5580         111.4893    263.5703    -20.5393
          3     -27.9698    -22.0733    181.5147         -27.9644    -22.0422    188.6339
          (     240.8980    226.6243      0.8594 ) (     247.9566    226.6040      0.8586 )
   13     1     252.8229    -84.9464     20.7677         259.8557    -84.9562     20.7625
          2     -84.0517    251.7823    -30.7332         -84.0637    258.8063    -30.7144
          3      22.3877    -32.1640    161.0320          22.3931    -32.1330    168.1512
          (     221.8791    193.9002      0.7934 ) (     228.9377    193.8163      0.7944 )
   14     1     252.8229    -84.9464     20.7677         259.8557    -84.9562     20.7625
          2     -84.0517    251.7823    -30.7332         -84.0637    258.8063    -30.7144
          3      22.3877    -32.1640    161.0320          22.3931    -32.1330    168.1512
          (     221.8791    193.9002      0.7934 ) (     228.9377    193.8163      0.7944 )
   15     1     254.6752     85.2456    -20.9579         261.7079     85.2357    -20.9631
          2      84.3994    254.8781    -32.3210          84.3873    261.9021    -32.3022
          3     -21.6683    -33.6398    167.9413         -21.6629    -33.6087    175.0605
          (     225.8315    192.4957      0.8021 ) (     232.8902    192.3937      0.8027 )
   16     1     254.6752     85.2456    -20.9579         261.7079     85.2357    -20.9631
          2      84.3994    254.8781    -32.3210          84.3873    261.9021    -32.3022
          3     -21.6683    -33.6398    167.9413         -21.6629    -33.6087    175.0605
          (     225.8315    192.4957      0.8021 ) (     232.8902    192.3937      0.8027 )
   17     1    -138.5743     -8.3972      2.9491        -131.5416     -8.4071      2.9440
          2      -4.7714    -26.9923    135.1325          -4.7835    -19.9684    135.1513
          3       7.1144    270.9242    129.8582           7.1198    270.9552    136.9774
          (     -11.9028    437.5866      0.8527 ) (      -4.8442    437.6719      0.8527 )
   18     1    -138.5743     -8.3972      2.9491        -131.5416     -8.4071      2.9440
          2      -4.7714    -26.9923    135.1325          -4.7835    -19.9684    135.1513
          3       7.1144    270.9242    129.8582           7.1198    270.9552    136.9774
          (     -11.9028    437.5866      0.8527 ) (      -4.8442    437.6719      0.8527 )
   19     1    -164.8891     -6.7831     -8.5261        -157.8563     -6.7929     -8.5313
          2     -10.8903   -178.1162    159.2752         -10.9024   -171.0922    159.2940
          3     -10.6629     15.6590    248.5884         -10.6574     15.6900    255.7077
          (     -31.4723    462.9253      0.8570 ) (     -24.4136    463.0361      0.8569 )
   20     1    -164.8891     -6.7831     -8.5261        -157.8563     -6.7929     -8.5313
          2     -10.8903   -178.1162    159.2752         -10.9024   -171.0922    159.2940
          3     -10.6629     15.6590    248.5884         -10.6574     15.6900    255.7077
          (     -31.4723    462.9253      0.8570 ) (     -24.4136    463.0361      0.8569 )
   21     1    2981.4603      8.6008     -2.3955        2988.4931      8.5909     -2.4007
          2       6.5630   2905.2011     49.4906           6.5509   2912.2251     49.5093
          3      -4.7057     48.6106   3082.7659          -4.7002     48.6416   3089.8851
          (    2989.8091    203.6384      0.1122 ) (    2996.8678    203.7439      0.1125 )
   22     1    2981.4603      8.6008     -2.3955        2988.4931      8.5909     -2.4007
          2       6.5630   2905.2011     49.4906           6.5509   2912.2251     49.5093
          3      -4.7057     48.6106   3082.7659          -4.7002     48.6416   3089.8851
          (    2989.8091    203.6384      0.1122 ) (    2996.8678    203.7439      0.1125 )
   23     1    3881.7535     24.9843    -20.6749        3888.7863     24.9744    -20.6801
          2      20.4905   3882.7633    220.0183          20.4784   3889.7873    220.0370
          3     -21.0534    239.6176   4289.8396         -21.0480    239.6486   4296.9589
          (    4018.1188    621.9649      0.6210 ) (    4025.1775    622.0596      0.6211 )
   24     1    3881.7535     24.9843    -20.6749        3888.7863     24.9744    -20.6801
          2      20.4905   3882.7633    220.0183          20.4784   3889.7873    220.0370
          3     -21.0534    239.6176   4289.8396         -21.0480    239.6486   4296.9589
          (    4018.1188    621.9649      0.6210 ) (    4025.1775    622.0596      0.6211 )
```

The susceptibility's mean is -141.5. For a cell of 341.6 Å³ that is -0.688×10⁻⁶ by volume, so the sample's own field adds −(8π/3) × (-0.688) = 5.77 ppm. Atom 1's tensor without that term has the diagonal 60.99, -42.03, -253.18, whose mean is -78.07. With the term, and averaged over like atoms, F1 has -72.31 ppm. Like atoms differ by at most 0.00 ppm before they are averaged.

| Site | σ₁₁ | σ₂₂ | σ₃₃ | Isotropic |
| --- | --- | --- | --- | --- |
| F1 | -289.4 | -211.2 | 283.7 | -72.3 |
| F2 | -317.0 | -233.0 | 283.1 | -89.0 |
| F3 | 143.3 | 150.2 | 392.8 | 228.8 |
| F4 | 143.8 | 156.1 | 380.9 | 226.9 |
| F5 | 170.0 | 185.7 | 391.4 | 249.0 |
| F6 | 165.7 | 181.9 | 392.3 | 246.7 |
| F7 | 156.5 | 176.3 | 350.2 | 227.6 |
| F8 | 161.2 | 180.1 | 353.5 | 231.6 |
| F9 | -162.8 | -130.6 | 274.9 | -6.1 |
| F10 | -191.1 | -158.0 | 272.0 | -25.7 |
| Sb1 | 2897.5 | 2987.9 | 3101.4 | 2995.6 |
| Ta1 | 3777.2 | 3895.1 | 4399.4 | 4023.9 |

The coarser mesh makes the crystal repeat after at least 16.7 Å, with 18 k-points. On it r²SCAN-L's least direct gap is 5.53 eV. The ground state ran out of cycles before it met its tolerance, and is used because its last five changed the energy by at most 0.0071 μeV per atom. VASP's susceptibility, in 10⁻⁶ cm³ per mole of cells, and its tensors, in ppm, are:

```
Approximate magnetic susceptibility, vGv (10^-6 cm^3/mole)
     1       -140.237355          0.746344         -0.272679
     2          0.262273       -139.894393         -0.092651
     3         -0.417937         -0.350648       -144.846123

CSA tensor (J. Mason, Solid State Nucl. Magn. Reson. 2, 285 (1993))
  for chemical shielding  (including the isotropic core contribution)
  BDIR labels direction of applied magnetic field (i.e. B0)
  For BDIR==1, B0 along x-axis, etc.
  Induced field listed along cartesian directions for each BDIR
 ------------------------------------------------------------------------------------------
                 EXCLUDING G=0 CONTRIBUTION              INCLUDING G=0 CONTRIBUTION
 ------------------------------------------------------------------------------------------
  ion  BDIR            X           Y           Z                X           Y           Z
          (   iso_shield        span        skew ) (   iso_shield        span        skew )
 ------------------------------------------------------------------------------------------
    1     1      61.0242   -223.6981     90.9439          68.0689   -223.7297     90.9474
          2    -230.9387    -41.9091   -102.8180        -230.9432    -34.8884   -102.8162
          3      94.9685   -103.9191   -253.1771          94.9782   -103.8995   -246.0823
          (     -78.0207    573.4403      0.7262 ) (     -70.9673    573.4032      0.7264 )
    2     1      61.0242   -223.6981     90.9439          68.0689   -223.7297     90.9474
          2    -230.9387    -41.9091   -102.8180        -230.9432    -34.8884   -102.8162
          3      94.9685   -103.9191   -253.1771          94.9782   -103.8995   -246.0823
          (     -78.0207    573.4403      0.7262 ) (     -70.9673    573.4032      0.7264 )
    3     1      57.4407    234.2874    -86.9420          64.4854    234.2557    -86.9385
          2     244.1769    -61.0459   -104.9349         244.1725    -54.0252   -104.9330
          3     -91.7996   -105.3532   -280.4436         -91.7899   -105.3336   -273.3488
          (     -94.6829    600.4272      0.7191 ) (     -87.6295    600.3530      0.7192 )
    4     1      57.4407    234.2874    -86.9420          64.4854    234.2557    -86.9385
          2     244.1769    -61.0459   -104.9349         244.1725    -54.0252   -104.9330
          3     -91.7996   -105.3532   -280.4436         -91.7899   -105.3336   -273.3488
          (     -94.6829    600.4272      0.7191 ) (     -87.6295    600.3530      0.7192 )
    5     1     139.1361     -1.9525      6.1426         146.1808     -1.9842      6.1461
          2      -1.7359    147.4317     32.9241          -1.7404    154.4524     32.9259
          3       6.2630     27.6527    383.1449           6.2726     27.6723    390.2396
          (     223.2376    249.2968      0.9442 ) (     230.2910    249.3670      0.9441 )
    6     1     139.1361     -1.9525      6.1426         146.1808     -1.9842      6.1461
          2      -1.7359    147.4317     32.9241          -1.7404    154.4524     32.9259
          3       6.2630     27.6527    383.1449           6.2726     27.6723    390.2396
          (     223.2376    249.2968      0.9442 ) (     230.2910    249.3670      0.9441 )
    7     1     142.0741      7.3040      3.0682         149.1189      7.2724      3.0717
          2       6.8756    169.6650     64.7699           6.8711    176.6857     64.7717
          3       3.3905     71.4877    352.5646           3.4002     71.5073    359.6593
          (     221.4346    237.0174      0.8944 ) (     228.4880    237.0560      0.8947 )
    8     1     142.0741      7.3040      3.0682         149.1189      7.2724      3.0717
          2       6.8756    169.6650     64.7699           6.8711    176.6857     64.7717
          3       3.3905     71.4877    352.5646           3.4002     71.5073    359.6593
          (     221.4346    237.0174      0.8944 ) (     228.4880    237.0560      0.8947 )
    9     1     286.6701   -105.8944     19.1182         293.7149   -105.9261     19.1217
          2    -110.6504    262.3126    -12.2925        -110.6549    269.3333    -12.2907
          3      19.5460    -11.3796    181.2786          19.5557    -11.3600    188.3733
          (     243.4204    221.4703      0.8594 ) (     250.4738    221.5089      0.8587 )
   10     1     286.6701   -105.8944     19.1182         293.7149   -105.9261     19.1217
          2    -110.6504    262.3126    -12.2925        -110.6549    269.3333    -12.2907
          3      19.5460    -11.3796    181.2786          19.5557    -11.3600    188.3733
          (     243.4204    221.4703      0.8594 ) (     250.4738    221.5089      0.8587 )
   11     1     284.6639    107.4860    -26.0426         291.7086    107.4543    -26.0391
          2     111.6004    256.6849    -20.5971         111.5959    263.7056    -20.5952
          3     -28.0064    -22.0927    181.8460         -27.9968    -22.0731    188.9407
          (     241.0649    226.8390      0.8568 ) (     248.1183    226.8042      0.8563 )
   12     1     284.6639    107.4860    -26.0426         291.7086    107.4543    -26.0391
          2     111.6004    256.6849    -20.5971         111.5959    263.7056    -20.5952
          3     -28.0064    -22.0927    181.8460         -27.9968    -22.0731    188.9407
          (     241.0649    226.8390      0.8568 ) (     248.1183    226.8042      0.8563 )
   13     1     252.8541    -84.9885     20.7531         259.8988    -85.0202     20.7566
          2     -84.0659    251.8951    -30.7845         -84.0704    258.9158    -30.7827
          3      22.3910    -32.1599    161.1153          22.4007    -32.1403    168.2100
          (     221.9548    193.9396      0.7936 ) (     229.0082    193.9012      0.7943 )
   14     1     252.8541    -84.9885     20.7531         259.8988    -85.0202     20.7566
          2     -84.0659    251.8951    -30.7845         -84.0704    258.9158    -30.7827
          3      22.3910    -32.1599    161.1153          22.4007    -32.1403    168.2100
          (     221.9548    193.9396      0.7936 ) (     229.0082    193.9012      0.7943 )
   15     1     254.6908     85.2695    -20.9713         261.7356     85.2378    -20.9678
          2      84.4126    254.9995    -32.3397          84.4081    262.0202    -32.3379
          3     -21.6583    -33.6658    168.0647         -21.6486    -33.6463    175.1594
          (     225.9183    192.4957      0.8024 ) (     232.9717    192.4226      0.8026 )
   16     1     254.6908     85.2695    -20.9713         261.7356     85.2378    -20.9678
          2      84.4126    254.9995    -32.3397          84.4081    262.0202    -32.3379
          3     -21.6583    -33.6658    168.0647         -21.6486    -33.6463    175.1594
          (     225.9183    192.4957      0.8024 ) (     232.9717    192.4226      0.8026 )
   17     1    -138.4752     -8.4116      2.9187        -131.4304     -8.4433      2.9222
          2      -4.7620    -26.7559    135.1855          -4.7665    -19.7352    135.1873
          3       7.0980    270.9215    129.9547           7.1077    270.9411    137.0494
          (     -11.7588    437.5822      0.8531 ) (      -4.7054    437.6377      0.8530 )
   18     1    -138.4752     -8.4116      2.9187        -131.4304     -8.4433      2.9222
          2      -4.7620    -26.7559    135.1855          -4.7665    -19.7352    135.1873
          3       7.0980    270.9215    129.9547           7.1077    270.9411    137.0494
          (     -11.7588    437.5822      0.8531 ) (      -4.7054    437.6377      0.8530 )
   19     1    -164.7923     -6.7903     -8.5426        -157.7475     -6.8220     -8.5391
          2     -10.8928   -177.9708    159.2051         -10.8972   -170.9501    159.2070
          3     -10.6680     15.6548    248.7421         -10.6583     15.6744    255.8368
          (     -31.3403    462.9096      0.8572 ) (     -24.2869    462.9928      0.8571 )
   20     1    -164.7923     -6.7903     -8.5426        -157.7475     -6.8220     -8.5391
          2     -10.8928   -177.9708    159.2051         -10.8972   -170.9501    159.2070
          3     -10.6680     15.6548    248.7421         -10.6583     15.6744    255.8368
          (     -31.3403    462.9096      0.8572 ) (     -24.2869    462.9928      0.8571 )
   21     1    2980.4620      8.5977     -2.5577        2987.5068      8.5660     -2.5542
          2       6.2944   2904.3643     48.9242           6.2899   2911.3850     48.9260
          3      -4.7995     48.2504   3079.7951          -4.7898     48.2700   3086.8898
          (    2988.2072    201.3116      0.1048 ) (    2995.2605    201.3831      0.1049 )
   22     1    2980.4620      8.5977     -2.5577        2987.5068      8.5660     -2.5542
          2       6.2944   2904.3643     48.9242           6.2899   2911.3850     48.9260
          3      -4.7995     48.2504   3079.7951          -4.7898     48.2700   3086.8898
          (    2988.2072    201.3116      0.1048 ) (    2995.2605    201.3831      0.1049 )
   23     1    3881.9967     24.9666    -20.6214        3889.0415     24.9349    -20.6179
          2      20.4229   3883.1484    220.3586          20.4185   3890.1691    220.3604
          3     -21.0375    240.0763   4291.4208         -21.0278    240.0959   4298.5155
          (    4018.8553    623.3306      0.6222 ) (    4025.9087    623.3848      0.6222 )
   24     1    3881.9967     24.9666    -20.6214        3889.0415     24.9349    -20.6179
          2      20.4229   3883.1484    220.3586          20.4185   3890.1691    220.3604
          3     -21.0375    240.0763   4291.4208         -21.0278    240.0959   4298.5155
          (    4018.8553    623.3306      0.6222 ) (    4025.9087    623.3848      0.6222 )
```

The susceptibility's mean is -141.7. For a cell of 341.6 Å³ that is -0.689×10⁻⁶ by volume, so the sample's own field adds −(8π/3) × (-0.689) = 5.77 ppm. Atom 1's tensor without that term has the diagonal 61.02, -41.91, -253.18, whose mean is -78.02. With the term, and averaged over like atoms, F1 has -72.25 ppm. Like atoms differ by at most 0.00 ppm before they are averaged.

| Site | σ₁₁ | σ₂₂ | σ₃₃ | Isotropic |
| --- | --- | --- | --- | --- |
| F1 | -289.5 | -211.1 | 283.8 | -72.3 |
| F2 | -317.1 | -232.9 | 283.2 | -88.9 |
| F3 | 143.5 | 150.5 | 393.0 | 229.0 |
| F4 | 144.0 | 156.5 | 381.2 | 227.2 |
| F5 | 170.1 | 185.9 | 391.6 | 249.2 |
| F6 | 165.8 | 182.2 | 392.6 | 246.8 |
| F7 | 156.5 | 176.4 | 350.3 | 227.7 |
| F8 | 161.3 | 180.2 | 353.6 | 231.7 |
| F9 | -162.6 | -130.5 | 275.1 | -6.0 |
| F10 | -191.0 | -157.9 | 272.1 | -25.6 |
| Sb1 | 2896.8 | 2986.9 | 3098.3 | 2994.0 |
| Ta1 | 3777.6 | 3895.3 | 4401.0 | 4024.6 |

| Site | Atoms | Isotropic shielding (ppm) | Span (ppm) | Skew |
| --- | --- | --- | --- | --- |
| F1 | 2 | -72.3 ± 0.1 | 573.2 ± 0.1 | +0.73 |
| F2 | 2 | -89.0 ± 0.1 | 600.1 ± 0.1 | +0.72 |
| F3 | 2 | 228.8 ± 0.2 | 249.5 ± <0.1 | +0.94 |
| F4 | 2 | 226.9 ± 0.3 | 237.1 ± 0.1 | +0.90 |
| F5 | 2 | 249.0 ± 0.2 | 221.4 ± 0.1 | +0.86 |
| F6 | 2 | 246.7 ± 0.2 | 226.6 ± 0.2 | +0.86 |
| F7 | 2 | 227.6 ± 0.1 | 193.7 ± 0.1 | +0.80 |
| F8 | 2 | 231.6 ± 0.1 | 192.3 ± <0.1 | +0.80 |
| F9 | 2 | -6.1 ± 0.1 | 437.7 ± <0.1 | +0.85 |
| F10 | 2 | -25.7 ± 0.1 | 463.2 ± 0.1 | +0.86 |
| Sb1 | 2 | 2995.6 ± 1.6 | 203.9 ± 2.4 | +0.11 |
| Ta1 | 2 | 4023.9 ± 0.7 | 622.1 ± 1.3 | +0.62 |

### Shifts

F's mean shielding in BiF5 is -10.3 ppm, so F1 has a shift of -10.3 − (89.0) = -99.3 ppm. The others follow in the same way.

| Element | Reference | Its mean shielding (ppm) |
| --- | --- | --- |
| F | BiF5 | -10.3 |
| Sb | TaSbF10 | 2995.6 |
| Ta | TaSbF10 | 4023.9 |
| Bi | BiF5 | 7055.2 |

| Phase | Site | Reference | Shift (ppm) |
| --- | --- | --- | --- |
| F1-3 | F1 | BiF5 | -99.3 ± 8.9 |
| F1-3 | F2 | BiF5 | -104.1 ± 10.0 |
| F1-3 | F3 | BiF5 | -38.7 ± 12.1 |
| F1-3 | F4 | BiF5 | -14.1 ± 13.2 |
| F1-3 | F5 | BiF5 | +69.9 ± 12.1 |
| F1-3 | F6 | BiF5 | +49.8 ± 12.0 |
| F1-3 | F7 | BiF5 | -28.2 ± 17.6 |
| F1-3 | F8 | BiF5 | -30.6 ± 16.8 |
| F1-3 | F9 | BiF5 | +70.6 ± 14.0 |
| F1-3 | F10 | BiF5 | -21.3 ± 13.5 |
| F1-3 | F11 | BiF5 | -245.8 ± 9.4 |
| F1-3 | F12 | BiF5 | +45.1 ± 16.9 |
| F1-3 | F13 | BiF5 | +59.6 ± 11.3 |
| F1-3 | F14 | BiF5 | -18.3 ± 8.3 |
| F1-3 | F15 | BiF5 | +39.6 ± 6.5 |
| F1-3 | F16 | BiF5 | -185.5 ± 7.6 |
| F1-3 | F17 | BiF5 | -23.0 ± 14.4 |
| F1-3 | F18 | BiF5 | -144.2 ± 8.7 |
| F1-3 | F19 | BiF5 | -15.0 ± 6.0 |
| F1-3 | F20 | BiF5 | -219.9 ± 7.3 |
| F1-3 | F21 | BiF5 | +52.3 ± 11.2 |
| F1-3 | F22 | BiF5 | +54.0 ± 18.2 |
| F1-3 | F23 | BiF5 | -218.7 ± 11.8 |
| F1-3 | F24 | BiF5 | +42.2 ± 11.2 |
| F1-1 | F1 | BiF5 | -186.9 ± 9.2 |
| F1-1 | F2 | BiF5 | -104.1 ± 10.1 |
| F1-1 | F3 | BiF5 | -18.8 ± 9.6 |
| F1-1 | F4 | BiF5 | -22.6 ± 17.3 |
| F1-1 | F5 | BiF5 | +73.0 ± 13.1 |
| F1-1 | F6 | BiF5 | +65.3 ± 18.5 |
| F1-1 | F7 | BiF5 | -31.9 ± 14.1 |
| F1-1 | F8 | BiF5 | -255.5 ± 12.2 |
| F1-1 | F9 | BiF5 | +0.5 ± 6.0 |
| F1-1 | F10 | BiF5 | -1.2 ± 6.6 |
| F1-1 | F11 | BiF5 | +47.9 ± 4.6 |
| F1-1 | F12 | BiF5 | +54.6 ± 3.6 |
| F1-1 | F13 | BiF5 | -26.7 ± 17.1 |
| F1-1 | F14 | BiF5 | +44.1 ± 18.9 |
| F1-1 | F15 | BiF5 | -225.3 ± 7.9 |
| F1-1 | F16 | BiF5 | +46.1 ± 17.6 |
| F1-1 | F17 | BiF5 | -28.2 ± 15.2 |
| F1-1 | F18 | BiF5 | -236.9 ± 8.6 |
| F1-1 | F19 | BiF5 | -26.2 ± 15.9 |
| F1-1 | F20 | BiF5 | -142.8 ± 10.3 |
| F1-1 | F21 | BiF5 | -21.8 ± 10.7 |
| F1-1 | F22 | BiF5 | -16.6 ± 15.4 |
| F1-1 | F23 | BiF5 | -104.3 ± 10.3 |
| F1-1 | F24 | BiF5 | -103.8 ± 10.2 |
| F1-1 | F25 | BiF5 | +43.5 ± 8.7 |
| F1-1 | F26 | BiF5 | +44.3 ± 10.6 |
| F1-1 | F27 | BiF5 | +69.8 ± 14.4 |
| F1-1 | F28 | BiF5 | +58.9 ± 15.2 |
| F1-1 | F29 | BiF5 | +63.4 ± 14.1 |
| F1-1 | F30 | BiF5 | +58.8 ± 12.4 |
| F1-1 | F31 | BiF5 | -26.1 ± 14.1 |
| F1-1 | F32 | BiF5 | -22.4 ± 14.5 |
| F1-1 | F33 | BiF5 | -223.7 ± 7.6 |
| F1-1 | F34 | BiF5 | -22.1 ± 16.2 |
| F1-1 | F35 | BiF5 | +41.9 ± 12.2 |
| F1-1 | F36 | BiF5 | +53.4 ± 10.0 |
| F1-1 | F37 | BiF5 | -104.7 ± 8.5 |
| F1-1 | F38 | BiF5 | -44.1 ± 15.9 |
| F1-1 | F39 | BiF5 | -104.5 ± 8.8 |
| F1-1 | F40 | BiF5 | -252.4 ± 13.0 |
| BiF5 | F1 | BiF5 | +43.6 ± <0.1 |
| BiF5 | F2 | BiF5 | -174.5 ± <0.1 |
| TaSbF10 | F1 | BiF5 | +62.0 ± <0.1 |
| TaSbF10 | F2 | BiF5 | +78.7 ± <0.1 |
| TaSbF10 | F3 | BiF5 | -239.1 ± 0.2 |
| TaSbF10 | F4 | BiF5 | -237.2 ± 0.2 |
| TaSbF10 | F5 | BiF5 | -259.3 ± 0.1 |
| TaSbF10 | F6 | BiF5 | -257.0 ± 0.1 |
| TaSbF10 | F7 | BiF5 | -238.0 ± <0.1 |
| TaSbF10 | F8 | BiF5 | -241.9 ± 0.1 |
| TaSbF10 | F9 | BiF5 | -4.2 ± 0.1 |
| TaSbF10 | F10 | BiF5 | +15.4 ± 0.1 |
| F1-3 | Sb1 | TaSbF10 | -1.1 ± 4.4 |
| F1-1 | Sb1 | TaSbF10 | -2.0 ± 3.0 |
| F1-3 | Ta1 | TaSbF10 | -62.6 ± 7.5 |
| F1-1 | Ta1 | TaSbF10 | -39.2 ± 10.5 |
| F1-3 | Bi1 | BiF5 | +56.1 ± 7.3 |
| F1-3 | Bi2 | BiF5 | +58.1 ± 7.2 |
| F1-3 | Bi3 | BiF5 | +59.1 ± 7.1 |
| F1-3 | Bi4 | BiF5 | +65.2 ± 5.0 |
| F1-1 | Bi1 | BiF5 | +58.9 ± 6.0 |
| F1-1 | Bi2 | BiF5 | +62.1 ± 6.9 |
| F1-1 | Bi3 | BiF5 | +62.3 ± 4.1 |
| F1-1 | Bi4 | BiF5 | +54.4 ± 6.5 |
| F1-1 | Bi5 | BiF5 | +63.3 ± 8.8 |
| F1-1 | Bi6 | BiF5 | +60.2 ± 8.3 |

### Pictures

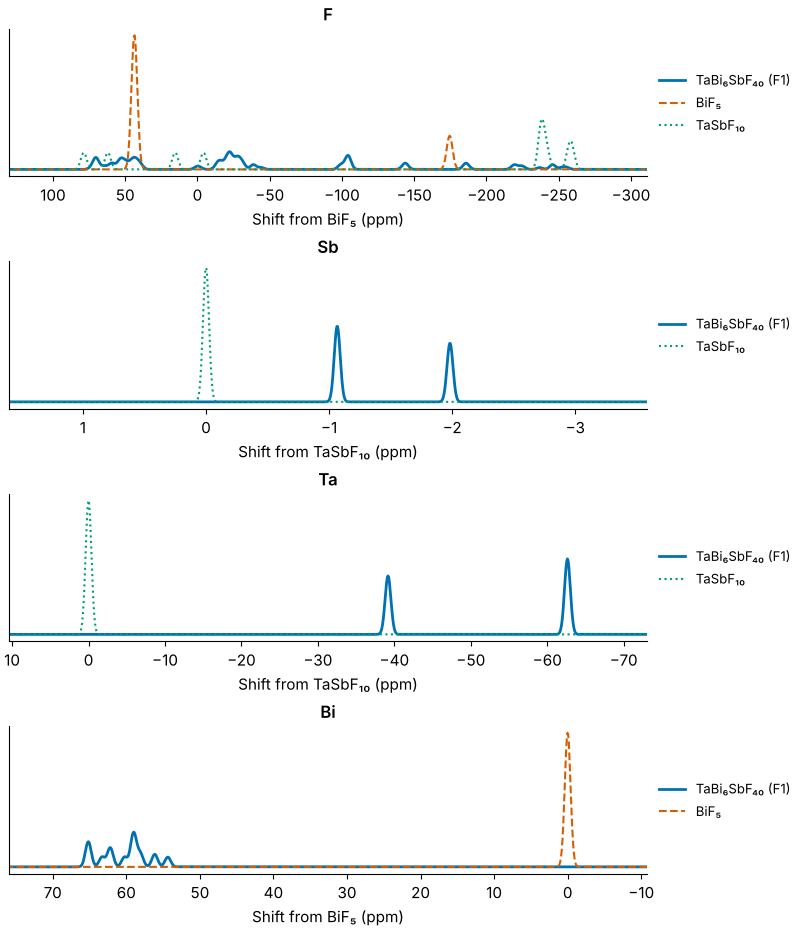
The isotropic NMR lines of TaBi6SbF40 (F1) and of its competing phases, as fast spinning would leave them, in r²SCAN-L. Areas follow the numbers of atoms. The widths are only for drawing, and quadrupolar shifts and broadening are left out.

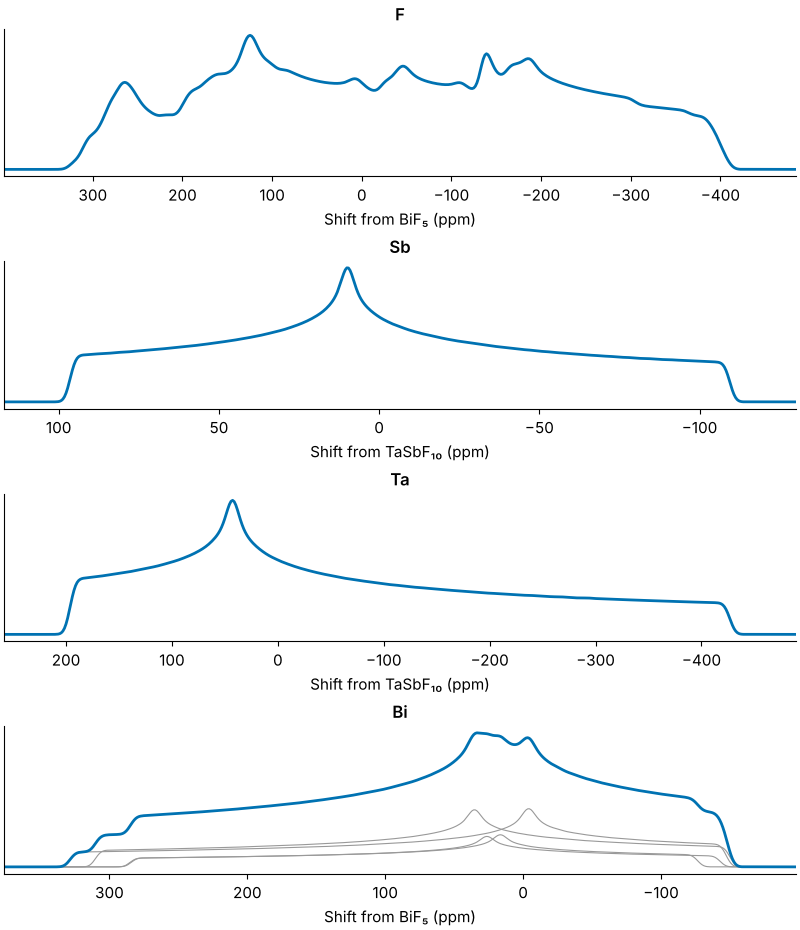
The lines of a powder of TaBi6SbF40 (F1-3) at rest, from the shieldings' anisotropy alone. Thick lines are the sums, and thin ones single sites. Quadrupolar and dipolar broadening are left out.

### Wall times

Each is the whole time from the start to the converged result. Like runs can differ several times over from one machine to another.

```
VASP, r²SCAN-L, NMR shieldings, TaBi6SbF40 (F1-3), 48 atoms, 600 eV, 8 k-points: 96.3 min on 60 virtual CPU cores (AMD EPYC)
VASP, r²SCAN-L, NMR shieldings, TaBi6SbF40 (F1-3), 48 atoms, 600 eV, 4 k-points: 257.0 min on 16 virtual CPU cores (Intel(R) Xeon(R) Processor @ 2.80GHz)
VASP, r²SCAN-L, NMR shieldings, TaBi6SbF40 (F1-1), 48 atoms, 600 eV, 8 k-points: 269.2 min on 16 virtual CPU cores (AMD EPYC)
VASP, r²SCAN-L, NMR shieldings, TaBi6SbF40 (F1-1), 48 atoms, 600 eV, 4 k-points: 160.2 min on 16 virtual CPU cores (AMD EPYC)
VASP, r²SCAN-L, NMR shieldings, BiF5, 6 atoms, 600 eV, 576 k-points: 9.8 min on 16 virtual CPU cores (AMD EPYC)
VASP, r²SCAN-L, NMR shieldings, BiF5, 6 atoms, 600 eV, 192 k-points: 4.3 min on 16 virtual CPU cores (AMD EPYC)
VASP, r²SCAN-L, NMR shieldings, TaSbF10, 24 atoms, 600 eV, 36 k-points: 180.3 min on 16 virtual CPU cores (AMD EPYC)
VASP, r²SCAN-L, NMR shieldings, TaSbF10, 24 atoms, 600 eV, 18 k-points: 58.6 min on 16 virtual CPU cores (AMD EPYC)
```

## Core-level photoemission of TaBi6SbF40, polymorph F1

A core electron's binding energy is the cost of taking it out, and has two parts. The first is the depth of its level in the ground state, which follows the electrostatic potential at the atom. The second is the energy that the other electrons gain as they screen the hole. The second's change between crystals can outweigh the first's, so both are calculated. What the hole adds to the depth is E(hole) − E(ground) + the level in that supercell + the images' correction, or in a metal less the Fermi level in place of that correction. Softer PAW files move the zero of all levels, so a supercell's level differs from that in the crystal's own cell.

The depths come from the crystal's own cell, in r²SCAN at a cutoff of 500 eV, on the structure that r²SCAN+rVV10 relaxed. They are repeated in LAK, a meta-GGA of another design, for an error bar. A level includes exchange and correlation, and feels the potential over its own shell, so its shifts differ from shell to shell, and from those of the electrostatic potential at the core. The holes are made one at a time in supercells, in the same functional at 450 eV with the atoms held, and with softer PAW files for the atoms that only screen. They are made on sites that are picked to differ in depth and in neighbours, and each other site takes the screening of the one that is most like it in both.

Every energy with a hole holds a constant of that atom's PAW file, so the sums below aren't binding energies, and only their differences between crystals or sites have meaning. Each crystal's energies are counted from its own valence top, or from its Fermi level if it has no gap. A spectrometer counts from the Fermi level, whose place in a gap depends on the sample, so a measurement would shift all of one insulator's lines together, and their spacings are the safer test. Spin–orbit partners, multiplets and satellites aren't calculated.

Orderings of polymorph F1: F1-3, Cm, 48 atoms, standing for orderings with 36% of the polymorph's weight at 300 K; F1-1, P1, 48 atoms, standing for orderings with 28% of the polymorph's weight at 300 K.

For reference, BiF5 and TaSbF10 are relaxed in the same way and put through the same calculation. They made up the lowest mixture of competing phases at 0 K in the learned potential of the structure search. DFT may favour another mixture, so a sample that split could hold other phases, with other spectra.

### TaBi6SbF40, polymorph F1, ordering F1-3

Within 0.02 Å its space group is Cm, and its cell of 48 atoms has these vectors in Å, which fix x, y and z: a₁ = (8.5631, -0.0176, -0.0531); a₂ = (-3.2880, 7.9064, -0.0488); a₃ = (-0.9222, -1.3818, 9.7136). Each atom's number in VASP's tables for this cell (a supercell has its own), its site and its fractional coordinates are:

(This output is printed above, under “Field gradients at the nuclei of TaBi6SbF40, polymorph F1”.)

(This table is printed above, under “NMR shieldings of TaBi6SbF40, polymorph F1”.)

The ground state in r²SCAN, on a 3×3×3 mesh, where the highest filled level is at -2.5164 and the lowest empty one at 0.0977 eV. Its core levels, by atom, are:

```
       N       E                     dE             d eps       ncg     rms          rms(c)
DAV:  11    -0.655872471605E+03    0.60217E-06   -0.25464E-06  4272   0.193E-02
   1 F= -.65587247E+03 E0= -.65587247E+03  d E =-.213089E-48

the core state eigenenergies are
   1-  1s   -669.7743
   2-  1s   -669.7122
   3-  1s   -668.8204
   4-  1s   -668.9625
   5-  1s   -669.2066
   6-  1s   -669.0473
   7-  1s   -668.8700
   8-  1s   -668.9192
   9-  1s   -669.2068
  10-  1s   -669.2002
  11-  1s   -668.9166
  12-  1s   -668.9604
  13-  1s   -668.6578
  14-  1s   -669.1144
  15-  1s   -669.1617
  16-  1s   -668.6157
  17-  1s   -669.2499
  18-  1s   -669.7755
  19-  1s   -668.8707
  20-  1s   -669.8292
  21-  1s   -668.7945
  22-  1s   -668.9144
  23-  1s   -669.8300
  24-  1s   -669.5950
  25-  1s   -668.6213
  26-  1s   -668.8059
  27-  1s   -669.2009
  28-  1s   -669.0696
  29-  1s   -669.0471
  30-  1s   -669.0701
  31-  1s   -668.7939
  32-  1s   -668.8216
  33-  1s   -669.1736
  34-  1s   -669.2507
  35-  1s   -668.7828
  36-  1s   -669.1253
  37-  1s   -669.7116
  38-  1s   -668.6577
  39-  1s   -669.5945
  40-  1s   -668.9183
  41-  1s -30415.4596  2s  -4650.7169  2p  -4181.0398  3s   -919.7137  3p   -765.4021
       3d   -530.0359  4s   -152.9143  4p   -105.1671
  42-  1s -67529.5795  2s -11638.0994  2p -10206.6893  3s  -2680.7424  3p  -2253.6046
       3d  -1756.4794  4s   -554.1441  4p   -413.1683  4d   -232.2335  4f    -31.1766
  43-  1s -90864.6308  2s -16368.0982  2p -14008.2768  3s  -3969.7702  3p  -3293.9039
       3d  -2617.5594  4s   -921.3210  4p   -698.7711  4d   -444.3416  4f   -164.2489
       5p    -98.7949
  44-  1s -90864.5790  2s -16368.0461  2p -14008.2247  3s  -3969.7185  3p  -3293.8522
       3d  -2617.5076  4s   -921.2699  4p   -698.7200  4d   -444.2905  4f   -164.1979
       5p    -98.7452
  45-  1s -90864.6850  2s -16368.1533  2p -14008.3321  3s  -3969.8236  3p  -3293.9572
       3d  -2617.6130  4s   -921.3715  4p   -698.8214  4d   -444.3917  4f   -164.2988
       5p    -98.8383
  46-  1s -90864.6851  2s -16368.1535  2p -14008.3322  3s  -3969.8237  3p  -3293.9573
       3d  -2617.6131  4s   -921.3716  4p   -698.8215  4d   -444.3918  4f   -164.2989
       5p    -98.8383
  47-  1s -90864.5288  2s -16367.9963  2p -14008.1750  3s  -3969.6684  3p  -3293.8021
       3d  -2617.4575  4s   -921.2192  4p   -698.6693  4d   -444.2398  4f   -164.1471
       5p    -98.6931
  48-  1s -90864.5290  2s -16367.9965  2p -14008.1751  3s  -3969.6686  3p  -3293.8023
       3d  -2617.4577  4s   -921.2194  4p   -698.6695  4d   -444.2400  4f   -164.1473
       5p    -98.6933
```

The ground state in LAK, on a 3×3×3 mesh, where the highest filled level is at -2.4772 and the lowest empty one at 0.2554 eV. Its core levels, by atom, are:

```
       N       E                     dE             d eps       ncg     rms          rms(c)
DAV:  15     0.233536591580E+03    0.17377E-05   -0.57643E-06  4488   0.279E-02
   1 F= 0.23353659E+03 E0= 0.23353659E+03  d E =-.166112E-14

the core state eigenenergies are
   1-  1s   -670.6809
   2-  1s   -670.6220
   3-  1s   -669.7323
   4-  1s   -669.8722
   5-  1s   -670.1120
   6-  1s   -669.9539
   7-  1s   -669.7818
   8-  1s   -669.8295
   9-  1s   -670.1121
  10-  1s   -670.1047
  11-  1s   -669.8251
  12-  1s   -669.8702
  13-  1s   -669.5658
  14-  1s   -670.0317
  15-  1s   -670.0689
  16-  1s   -669.5414
  17-  1s   -670.1656
  18-  1s   -670.6824
  19-  1s   -669.7826
  20-  1s   -670.7525
  21-  1s   -669.7048
  22-  1s   -669.8227
  23-  1s   -670.7533
  24-  1s   -670.5117
  25-  1s   -669.5393
  26-  1s   -669.7105
  27-  1s   -670.1055
  28-  1s   -669.9757
  29-  1s   -669.9540
  30-  1s   -669.9760
  31-  1s   -669.7040
  32-  1s   -669.7338
  33-  1s   -670.0877
  34-  1s   -670.1661
  35-  1s   -669.6911
  36-  1s   -670.0358
  37-  1s   -670.6214
  38-  1s   -669.5657
  39-  1s   -670.5112
  40-  1s   -669.8287
  41-  1s -30438.3523  2s  -4663.3855  2p  -4194.8367  3s   -924.6644  3p   -770.4753
       3d   -535.6542  4s   -155.2181  4p   -107.3481
  42-  1s -67561.9880  2s -11657.8558  2p -10228.2576  3s  -2689.2944  3p  -2262.6189
       3d  -1766.7705  4s   -558.2562  4p   -417.2532  4d   -236.2700  4f    -34.2183
  43-  1s -90899.8333  2s -16391.0615  2p -14033.6116  3s  -3980.3054  3p  -3305.0749
       3d  -2630.1109  4s   -926.3785  4p   -703.7603  4d   -449.4572  4f   -168.9121
       5p   -100.6878
  44-  1s -90899.7848  2s -16391.0127  2p -14033.5628  3s  -3980.2569  3p  -3305.0265
       3d  -2630.0624  4s   -926.3306  4p   -703.7124  4d   -449.4093  4f   -168.8642
       5p   -100.6414
  45-  1s -90899.8811  2s -16391.1107  2p -14033.6609  3s  -3980.3528  3p  -3305.1223
       3d  -2630.1586  4s   -926.4234  4p   -703.8050  4d   -449.5018  4f   -168.9564
       5p   -100.7249
  46-  1s -90899.8817  2s -16391.1112  2p -14033.6614  3s  -3980.3533  3p  -3305.1228
       3d  -2630.1591  4s   -926.4237  4p   -703.8054  4d   -449.5021  4f   -168.9567
       5p   -100.7249
  47-  1s -90899.7298  2s -16390.9583  2p -14033.5084  3s  -3980.2022  3p  -3304.9717
       3d  -2630.0077  4s   -926.2753  4p   -703.6571  4d   -449.3540  4f   -168.8089
       5p   -100.5845
  48-  1s -90899.7298  2s -16390.9583  2p -14033.5084  3s  -3980.2022  3p  -3304.9718
       3d  -2630.0078  4s   -926.2754  4p   -703.6572  4d   -449.3541  4f   -168.8090
       5p   -100.5845
```

A level's depth is the highest filled level less its own energy:

| Site | Shell | Depth in r²SCAN (eV) | Depth in LAK (eV) |
| --- | --- | --- | --- |
| F1 | 1s | 667.259 | 668.204 |
| F2 | 1s | 667.196 | 668.144 |
| F3 | 1s | 666.305 | 667.256 |
| F4 | 1s | 666.445 | 667.394 |
| F5 | 1s | 666.690 | 667.635 |
| F6 | 1s | 666.531 | 667.477 |
| F7 | 1s | 666.354 | 667.305 |
| F8 | 1s | 666.402 | 667.352 |
| F9 | 1s | 666.684 | 667.628 |
| F10 | 1s | 666.399 | 667.347 |
| F11 | 1s | 666.141 | 667.089 |
| F12 | 1s | 666.598 | 667.554 |
| F13 | 1s | 666.645 | 667.592 |
| F14 | 1s | 666.099 | 667.064 |
| F15 | 1s | 666.734 | 667.689 |
| F16 | 1s | 667.313 | 668.276 |
| F17 | 1s | 666.278 | 667.227 |
| F18 | 1s | 667.078 | 668.034 |
| F19 | 1s | 666.105 | 667.062 |
| F20 | 1s | 666.289 | 667.233 |
| F21 | 1s | 666.553 | 667.499 |
| F22 | 1s | 666.657 | 667.611 |
| F23 | 1s | 666.266 | 667.214 |
| F24 | 1s | 666.609 | 667.559 |
| Sb1 | 3d | 527.519 | 533.177 |
| Ta1 | 4f | 28.660 | 31.741 |
| Bi1 | 4f | 161.732 | 166.435 |
| Bi2 | 4f | 161.681 | 166.387 |
| Bi3 | 4f | 161.782 | 166.479 |
| Bi4 | 4f | 161.631 | 166.332 |

Its holes are made in a supercell of 48 atoms, in which a hole's images lie at least 8.6 Å away. The electron leaves the cell, whose charge a uniform background cancels.

The charge's images are screened by the electrons' permittivity, which r²SCAN gives, for independent particles and at zero frequency, as:

```
  frequency dependent      REAL DIELECTRIC FUNCTION (independent particle, no local field effects) density-density
     E(ev)        X           Y           Z
  ------------------------------------------------
    0.000000    2.812928    2.839401    3.038320
```

Only the diagonal is shown and used.

With it, Ewald's sum for a point charge in this supercell gives 0.814 eV, which the images have taken off the hole's energy and is added back.

A hole in F2's 1s shell, on a 2×2×2 mesh. The settings with the hole are below, and then the last cycles without it and with it.

```
ENCUT = 450
LREAL = Auto
NBANDS = 171
ISMEAR = 0
SIGMA = 0.03
METAGGA = R2SCAN
ICORELEVEL = 2
CLNT = 1
CLN = 1
CLL = 0
CLZ = 1
NELECT = 326.0

       N       E                     dE             d eps       ncg     rms          rms(c)
DAV:   6    -0.651865855826E+03    0.11133E-03   -0.13111E-03  2888   0.123E-01    0.566E-02
DAV:   7    -0.651865846598E+03    0.92281E-05   -0.19984E-04  2392   0.617E-02
   1 F= -.65186585E+03 E0= -.65186585E+03  d E =-.896560E-16
the core state eigenenergies are
   1-  1s   -669.8728

       N       E                     dE             d eps       ncg     rms          rms(c)
DAV:  12    -0.828285245806E+03    0.71794E-04   -0.87919E-04  2888   0.137E-01    0.413E-02
DAV:  13    -0.828285225799E+03    0.20007E-04   -0.21718E-04  2416   0.740E-02
   1 F= -.82828523E+03 E0= -.82828523E+03  d E =-.739828E-19
```

VASP's list of core levels for the supercell without the hole has it at -669.8728 eV. So the hole adds (-828.285) − (-651.866) + (-669.873) + 0.814 = -845.478 eV to the level's depth.

A hole in F5's 1s shell, on a 2×2×2 mesh. The settings with the hole are below, and then the last cycles without it and with it.

```
ENCUT = 450
LREAL = Auto
NBANDS = 171
ISMEAR = 0
SIGMA = 0.03
METAGGA = R2SCAN
ICORELEVEL = 2
CLNT = 1
CLN = 1
CLL = 0
CLZ = 1
NELECT = 326.0

       N       E                     dE             d eps       ncg     rms          rms(c)
DAV:   6    -0.651890192240E+03    0.10276E-03   -0.12322E-03  2992   0.121E-01    0.562E-02
DAV:   7    -0.651890181329E+03    0.10911E-04   -0.11465E-04  1744   0.452E-02
   1 F= -.65189018E+03 E0= -.65189018E+03  d E =-.895611E-15
the core state eigenenergies are
   1-  1s   -669.3588

       N       E                     dE             d eps       ncg     rms          rms(c)
DAV:  13    -0.829225262031E+03    0.32559E-04   -0.91386E-04  2848   0.126E-01    0.440E-02
DAV:  14    -0.829225238186E+03    0.23846E-04   -0.11694E-04  2064   0.626E-02
   1 F= -.82922524E+03 E0= -.82922524E+03  d E =-.166804E-21
```

VASP's list of core levels for the supercell without the hole has it at -669.3588 eV. So the hole adds (-829.225) − (-651.890) + (-669.359) + 0.814 = -845.880 eV to the level's depth.

A hole in F14's 1s shell, on a 2×2×2 mesh. The settings with the hole are below, and then the last cycles without it and with it.

```
ENCUT = 450
LREAL = Auto
NBANDS = 171
ISMEAR = 0
SIGMA = 0.03
METAGGA = R2SCAN
ICORELEVEL = 2
CLNT = 1
CLN = 1
CLL = 0
CLZ = 1
NELECT = 326.0

       N       E                     dE             d eps       ncg     rms          rms(c)
DAV:   6    -0.651894011879E+03    0.92495E-04   -0.10769E-03  3000   0.111E-01    0.585E-02
DAV:   7    -0.651894008001E+03    0.38779E-05   -0.10070E-04  1773   0.405E-02
   1 F= -.65189401E+03 E0= -.65189401E+03  d E =-.364016E-28
the core state eigenenergies are
   1-  1s   -668.7655

       N       E                     dE             d eps       ncg     rms          rms(c)
DAV:  12    -0.829201516966E+03   -0.18677E-04   -0.92985E-04  2848   0.141E-01    0.491E-02
DAV:  13    -0.829201506964E+03    0.10002E-04   -0.29537E-04  2448   0.671E-02
   1 F= -.82920151E+03 E0= -.82920151E+03  d E =-.104295E-21
```

VASP's list of core levels for the supercell without the hole has it at -668.7655 eV. So the hole adds (-829.202) − (-651.894) + (-668.765) + 0.814 = -845.259 eV to the level's depth.

A hole in F15's 1s shell, on a 2×2×2 mesh. The settings with the hole are below, and then the last cycles without it and with it.

```
ENCUT = 450
LREAL = Auto
NBANDS = 171
ISMEAR = 0
SIGMA = 0.03
METAGGA = R2SCAN
ICORELEVEL = 2
CLNT = 1
CLN = 1
CLL = 0
CLZ = 1
NELECT = 326.0

       N       E                     dE             d eps       ncg     rms          rms(c)
DAV:   6    -0.651901691602E+03    0.16659E-03   -0.16095E-03  3120   0.136E-01    0.575E-02
DAV:   7    -0.651901685292E+03    0.63096E-05   -0.10774E-04  1872   0.487E-02
   1 F= -.65190169E+03 E0= -.65190169E+03  d E =-.278365E-26
the core state eigenenergies are
   1-  1s   -669.3971

       N       E                     dE             d eps       ncg     rms          rms(c)
DAV:  12    -0.828614163159E+03    0.77823E-04   -0.11187E-03  3632   0.183E-01    0.471E-02
DAV:  13    -0.828614141177E+03    0.21982E-04   -0.38276E-04  2746   0.878E-02
   1 F= -.82861414E+03 E0= -.82861414E+03  d E =-.106366E-18
```

VASP's list of core levels for the supercell without the hole has it at -669.3971 eV. So the hole adds (-828.614) − (-651.902) + (-669.397) + 0.814 = -845.296 eV to the level's depth.

A hole in F16's 1s shell, on a 2×2×2 mesh. The settings with the hole are below, and then the last cycles without it and with it.

```
ENCUT = 450
LREAL = Auto
NBANDS = 171
ISMEAR = 0
SIGMA = 0.03
METAGGA = R2SCAN
ICORELEVEL = 2
CLNT = 1
CLN = 1
CLL = 0
CLZ = 1
NELECT = 326.0

       N       E                     dE             d eps       ncg     rms          rms(c)
DAV:   6    -0.651867604463E+03    0.11103E-03   -0.12721E-03  2936   0.128E-01    0.594E-02
DAV:   7    -0.651867599956E+03    0.45069E-05   -0.17011E-04  2192   0.555E-02
   1 F= -.65186760E+03 E0= -.65186760E+03  d E =-.254440E-22
the core state eigenenergies are
   1-  1s   -669.9970

       N       E                     dE             d eps       ncg     rms          rms(c)
DAV:  12    -0.827890495419E+03    0.17171E-03   -0.10630E-03  2880   0.174E-01    0.407E-02
DAV:  13    -0.827890483428E+03    0.11991E-04   -0.32689E-04  2728   0.799E-02
   1 F= -.82789048E+03 E0= -.82789048E+03  d E =-.369274E-31
```

VASP's list of core levels for the supercell without the hole has it at -669.9970 eV. So the hole adds (-827.890) − (-651.868) + (-669.997) + 0.814 = -845.206 eV to the level's depth.

A hole in F18's 1s shell, on a 2×2×2 mesh. The settings with the hole are below, and then the last cycles without it and with it.

```
ENCUT = 450
LREAL = Auto
NBANDS = 171
ISMEAR = 0
SIGMA = 0.03
METAGGA = R2SCAN
ICORELEVEL = 2
CLNT = 1
CLN = 1
CLL = 0
CLZ = 1
NELECT = 326.0

       N       E                     dE             d eps       ncg     rms          rms(c)
DAV:   6    -0.651865109288E+03    0.13499E-03   -0.15047E-03  2968   0.130E-01    0.642E-02
DAV:   7    -0.651865098562E+03    0.10726E-04   -0.22502E-04  2432   0.645E-02
   1 F= -.65186510E+03 E0= -.65186510E+03  d E =-.198906E-28
the core state eigenenergies are
   1-  1s   -669.7528

       N       E                     dE             d eps       ncg     rms          rms(c)
DAV:  12    -0.828180862310E+03    0.17158E-03   -0.15513E-03  2896   0.192E-01    0.493E-02
DAV:  13    -0.828180841268E+03    0.21042E-04   -0.21513E-04  2360   0.644E-02
   1 F= -.82818084E+03 E0= -.82818084E+03  d E =-.290353E-27
```

VASP's list of core levels for the supercell without the hole has it at -669.7528 eV. So the hole adds (-828.181) − (-651.865) + (-669.753) + 0.814 = -845.255 eV to the level's depth.

A hole in F20's 1s shell, on a 2×2×2 mesh. The settings with the hole are below, and then the last cycles without it and with it.

```
ENCUT = 450
LREAL = Auto
NBANDS = 171
ISMEAR = 0
SIGMA = 0.03
METAGGA = R2SCAN
ICORELEVEL = 2
CLNT = 1
CLN = 1
CLL = 0
CLZ = 1
NELECT = 326.0

       N       E                     dE             d eps       ncg     rms          rms(c)
DAV:   6    -0.651901180292E+03    0.10495E-03   -0.11838E-03  2984   0.117E-01    0.606E-02
DAV:   7    -0.651901171976E+03    0.83163E-05   -0.15039E-04  2056   0.536E-02
   1 F= -.65190117E+03 E0= -.65190117E+03  d E =-.216391E-27
the core state eigenenergies are
   1-  1s   -668.9682

       N       E                     dE             d eps       ncg     rms          rms(c)
DAV:  12    -0.828834278088E+03    0.75244E-04   -0.80099E-04  2912   0.134E-01    0.505E-02
DAV:  13    -0.828834240709E+03    0.37379E-04   -0.33389E-04  2744   0.921E-02
   1 F= -.82883424E+03 E0= -.82883424E+03  d E =-.189507E-12
```

VASP's list of core levels for the supercell without the hole has it at -668.9682 eV. So the hole adds (-828.834) − (-651.901) + (-668.968) + 0.814 = -845.088 eV to the level's depth.

A hole in F21's 1s shell, on a 2×2×2 mesh. The settings with the hole are below, and then the last cycles without it and with it.

```
ENCUT = 450
LREAL = Auto
NBANDS = 171
ISMEAR = 0
SIGMA = 0.03
METAGGA = R2SCAN
ICORELEVEL = 2
CLNT = 1
CLN = 1
CLL = 0
CLZ = 1
NELECT = 326.0

       N       E                     dE             d eps       ncg     rms          rms(c)
DAV:   6    -0.651889851394E+03    0.11136E-03   -0.12641E-03  2928   0.121E-01    0.578E-02
DAV:   7    -0.651889841473E+03    0.99219E-05   -0.12993E-04  1840   0.480E-02
   1 F= -.65188984E+03 E0= -.65188984E+03  d E =-.137466E-35
the core state eigenenergies are
   1-  1s   -669.2218

       N       E                     dE             d eps       ncg     rms          rms(c)
DAV:  12    -0.829333824342E+03    0.20648E-03   -0.98991E-04  3544   0.163E-01    0.520E-02
DAV:  13    -0.829333827238E+03   -0.28968E-05   -0.32374E-04  2648   0.711E-02
   1 F= -.82933383E+03 E0= -.82933383E+03  d E =-.546360E-19
```

VASP's list of core levels for the supercell without the hole has it at -669.2218 eV. So the hole adds (-829.334) − (-651.890) + (-669.222) + 0.814 = -845.852 eV to the level's depth.

A hole in Sb1's 3d shell, on a 2×2×2 mesh. The settings with the hole are below, and then the last cycles without it and with it.

```
ENCUT = 450
LREAL = Auto
NBANDS = 176
ISMEAR = 0
SIGMA = 0.03
NELECT = 336.0
METAGGA = R2SCAN
ICORELEVEL = 2
CLNT = 2
CLN = 3
CLL = 2
CLZ = 1

       N       E                     dE             d eps       ncg     rms          rms(c)
DAV:   6    -0.651687861636E+03    0.24540E-03   -0.16762E-03  4288   0.282E-01    0.630E-02
DAV:   7    -0.651687839663E+03    0.21973E-04   -0.81324E-05  1792   0.562E-02
   1 F= -.65168784E+03 E0= -.65168784E+03  d E =-.238504E-22
the core state eigenenergies are
  41-  1s -30415.4519  2s  -4650.7120  2p  -4181.0346  3s   -919.7132  3p   -765.4016
       3d   -530.0349  4s   -152.9213  4p   -105.1749

       N       E                     dE             d eps       ncg     rms          rms(c)
DAV:  14    -0.928019309133E+03    0.10654E-04   -0.48105E-04  3440   0.124E-01    0.300E-02
DAV:  15    -0.928019291233E+03    0.17901E-04   -0.15537E-04  2344   0.783E-02
   1 F= -.92801929E+03 E0= -.92801929E+03  d E =-.393385E-31
```

VASP's list of core levels for the supercell without the hole has it at -530.0349 eV. So the hole adds (-928.019) − (-651.688) + (-530.035) + 0.814 = -805.553 eV to the level's depth.

A hole in Ta1's 4f shell, on a 2×2×2 mesh. The settings with the hole are below, and then the last cycles without it and with it.

```
ENCUT = 450
LREAL = Auto
NBANDS = 172
ISMEAR = 0
SIGMA = 0.03
NELECT = 328.0
METAGGA = R2SCAN
ICORELEVEL = 2
CLNT = 3
CLN = 4
CLL = 3
CLZ = 1

       N       E                     dE             d eps       ncg     rms          rms(c)
DAV:   7    -0.654551279398E+03    0.77251E-04   -0.20012E-04  2184   0.569E-02    0.457E-02
DAV:   8    -0.654551268906E+03    0.10492E-04   -0.19289E-04  2160   0.429E-02
   1 F= -.65455127E+03 E0= -.65455127E+03  d E =-.179414E-49
the core state eigenenergies are
  42-  1s -67529.3621  2s -11637.8769  2p -10206.4671  3s  -2680.5149  3p  -2253.3770
       3d  -1756.2523  4s   -553.9094  4p   -412.9327  4d   -231.9969  4f    -30.9364

       N       E                     dE             d eps       ncg     rms          rms(c)
DAV: 153    -0.846095638132E+03    0.91412E-04   -0.18645E-04  1784   0.276E-02    0.179E+00
DAV: 154    -0.846095597221E+03    0.40911E-04   -0.84648E-05  1724   0.178E-02
   1 F= -.84609560E+03 E0= -.84609560E+03  d E =-.211906E-11
```

VASP's list of core levels for the supercell without the hole has it at -30.9364 eV. So the hole adds (-846.096) − (-654.551) + (-30.936) + 0.814 = -221.667 eV to the level's depth.

A hole in Bi3's 4f shell, on a 2×2×2 mesh. The settings with the hole are below, and then the last cycles without it and with it.

```
ENCUT = 450
LREAL = Auto
NBANDS = 177
ISMEAR = 0
SIGMA = 0.03
NELECT = 338.0
METAGGA = R2SCAN
ICORELEVEL = 2
CLNT = 4
CLN = 4
CLL = 3
CLZ = 1

       N       E                     dE             d eps       ncg     rms          rms(c)
DAV:   6    -0.651969181630E+03    0.13901E-03   -0.13844E-03  3744   0.154E-01    0.542E-02
DAV:   7    -0.651969177779E+03    0.38514E-05   -0.11594E-04  1944   0.585E-02
   1 F= -.65196918E+03 E0= -.65196918E+03  d E =-.490737E-53
the core state eigenenergies are
  43-  1s -90864.6711  2s -16368.1444  2p -14008.3229  3s  -3969.8201  3p  -3293.9539
       3d  -2617.6090  4s   -921.3764  4p   -698.8272  4d   -444.3983  4f   -164.3060
       5p    -98.8575

       N       E                     dE             d eps       ncg     rms          rms(c)
DAV:  12    -0.945801406372E+03    0.56711E-04   -0.42697E-04  3079   0.905E-02    0.533E-02
DAV:  13    -0.945801359075E+03    0.47297E-04   -0.34109E-04  2424   0.119E-01
   1 F= -.94580136E+03 E0= -.94580136E+03  d E =-.497332E-17
```

VASP's list of core levels for the supercell without the hole has it at -164.3060 eV. So the hole adds (-945.801) − (-651.969) + (-164.306) + 0.814 = -457.324 eV to the level's depth.

A hole in Bi4's 4f shell, on a 2×2×2 mesh. The settings with the hole are below, and then the last cycles without it and with it.

```
ENCUT = 450
LREAL = Auto
NBANDS = 177
ISMEAR = 0
SIGMA = 0.03
NELECT = 338.0
METAGGA = R2SCAN
ICORELEVEL = 2
CLNT = 4
CLN = 4
CLL = 3
CLZ = 1

       N       E                     dE             d eps       ncg     rms          rms(c)
DAV:   6    -0.651965511713E+03    0.14533E-03   -0.15025E-03  3888   0.157E-01    0.592E-02
DAV:   7    -0.651965505761E+03    0.59521E-05   -0.19556E-04  2296   0.745E-02
   1 F= -.65196551E+03 E0= -.65196551E+03  d E =-.159458E-45
the core state eigenenergies are
  43-  1s -90864.5122  2s -16367.9846  2p -14008.1630  3s  -3969.6622  3p  -3293.7960
       3d  -2617.4509  4s   -921.2214  4p   -698.6725  4d   -444.2438  4f   -164.1516
       5p    -98.7097

       N       E                     dE             d eps       ncg     rms          rms(c)
DAV:  12    -0.945926270736E+03    0.10900E-03   -0.31221E-04  2901   0.110E-01    0.334E-02
DAV:  13    -0.945926241711E+03    0.29024E-04   -0.15128E-04  2080   0.724E-02
   1 F= -.94592624E+03 E0= -.94592624E+03  d E =-.192676E-25
```

VASP's list of core levels for the supercell without the hole has it at -164.1516 eV. So the hole adds (-945.926) − (-651.966) + (-164.152) + 0.814 = -457.299 eV to the level's depth.

| Site | Depth (eV) | Hole taken from | What it adds (eV) | Sum (eV) |
| --- | --- | --- | --- | --- |
| F1 | 667.259 | F2 | -845.478 | -178.220 |
| F2 | 667.196 | F2 | -845.478 | -178.283 |
| F3 | 666.305 | F21 | -845.852 | -179.547 |
| F4 | 666.445 | F21 | -845.852 | -179.407 |
| F5 | 666.690 | F5 | -845.880 | -179.190 |
| F6 | 666.531 | F21 | -845.852 | -179.321 |
| F7 | 666.354 | F21 | -845.852 | -179.498 |
| F8 | 666.402 | F21 | -845.852 | -179.450 |
| F9 | 666.684 | F5 | -845.880 | -179.196 |
| F10 | 666.399 | F21 | -845.852 | -179.453 |
| F11 | 666.141 | F20 | -845.088 | -178.946 |
| F12 | 666.598 | F21 | -845.852 | -179.254 |
| F13 | 666.645 | F5 | -845.880 | -179.235 |
| F14 | 666.099 | F14 | -845.259 | -179.160 |
| F15 | 666.734 | F15 | -845.296 | -178.562 |
| F16 | 667.313 | F16 | -845.206 | -177.893 |
| F17 | 666.278 | F21 | -845.852 | -179.574 |
| F18 | 667.078 | F18 | -845.255 | -178.176 |
| F19 | 666.105 | F14 | -845.259 | -179.154 |
| F20 | 666.289 | F20 | -845.088 | -178.798 |
| F21 | 666.553 | F21 | -845.852 | -179.299 |
| F22 | 666.657 | F5 | -845.880 | -179.223 |
| F23 | 666.266 | F20 | -845.088 | -178.821 |
| F24 | 666.609 | F21 | -845.852 | -179.243 |
| Sb1 | 527.519 | Sb1 | -805.553 | -278.033 |
| Ta1 | 28.660 | Ta1 | -221.667 | -193.007 |
| Bi1 | 161.732 | Bi3 | -457.324 | -295.592 |
| Bi2 | 161.681 | Bi4 | -457.299 | -295.617 |
| Bi3 | 161.782 | Bi3 | -457.324 | -295.542 |
| Bi4 | 161.631 | Bi4 | -457.299 | -295.668 |

### TaBi6SbF40, polymorph F1, ordering F1-1

Within 0.02 Å its space group is P1, and its cell of 48 atoms has these vectors in Å, which fix x, y and z: a₁ = (8.5633, -0.0124, -0.0488); a₂ = (-3.2836, 7.9124, -0.0477); a₃ = (-0.9191, -1.3719, 9.7061). Each atom's number in VASP's tables for this cell (a supercell has its own), its site and its fractional coordinates are:

(This output is printed above, under “Field gradients at the nuclei of TaBi6SbF40, polymorph F1”.)

(This table is printed above, under “NMR shieldings of TaBi6SbF40, polymorph F1”.)

The ground state in r²SCAN, on a 3×3×3 mesh, where the highest filled level is at -2.5073 and the lowest empty one at 0.0711 eV. Its core levels, by atom, are:

```
       N       E                     dE             d eps       ncg     rms          rms(c)
DAV:   8    -0.655855744400E+03    0.59787E-05   -0.38946E-05  6808   0.897E-02
   1 F= -.65585574E+03 E0= -.65585574E+03  d E =-.231256E-59

the core state eigenenergies are
   1-  1s   -669.8562
   2-  1s   -669.6602
   3-  1s   -668.8428
   4-  1s   -668.9267
   5-  1s   -669.2182
   6-  1s   -669.0490
   7-  1s   -668.8260
   8-  1s   -668.6763
   9-  1s   -668.7344
  10-  1s   -668.7356
  11-  1s   -669.3642
  12-  1s   -669.4370
  13-  1s   -668.8848
  14-  1s   -669.0741
  15-  1s   -668.8184
  16-  1s   -669.0836
  17-  1s   -668.8464
  18-  1s   -669.8221
  19-  1s   -668.8388
  20-  1s   -669.7004
  21-  1s   -668.8317
  22-  1s   -668.9868
  23-  1s   -669.7954
  24-  1s   -669.6765
  25-  1s   -669.1166
  26-  1s   -669.1517
  27-  1s   -669.2195
  28-  1s   -669.0712
  29-  1s   -669.0525
  30-  1s   -669.0648
  31-  1s   -668.8390
  32-  1s   -668.8427
  33-  1s   -668.7779
  34-  1s   -668.8699
  35-  1s   -669.1752
  36-  1s   -669.0642
  37-  1s   -669.6578
  38-  1s   -668.9381
  39-  1s   -669.6734
  40-  1s   -668.6238
  41-  1s -30415.4651  2s  -4650.7219  2p  -4181.0448  3s   -919.7199  3p   -765.4083
       3d   -530.0419  4s   -152.9227  4p   -105.1757
  42-  1s -67529.7046  2s -11638.2209  2p -10206.8109  3s  -2680.8626  3p  -2253.7247
       3d  -1756.5995  4s   -554.2610  4p   -413.2847  4d   -232.3492  4f    -31.2915
  43-  1s -90864.5319  2s -16367.9991  2p -14008.1778  3s  -3969.6716  3p  -3293.8053
       3d  -2617.4607  4s   -921.2229  4p   -698.6731  4d   -444.2436  4f   -164.1510
       5p    -98.6983
  44-  1s -90864.7015  2s -16368.1702  2p -14008.3489  3s  -3969.8406  3p  -3293.9742
       3d  -2617.6300  4s   -921.3888  4p   -698.8387  4d   -444.4091  4f   -164.3162
       5p    -98.8565
  45-  1s -90864.6222  2s -16368.0894  2p -14008.2680  3s  -3969.7621  3p  -3293.8958
       3d  -2617.5511  4s   -921.3139  4p   -698.7640  4d   -444.3346  4f   -164.2420
       5p    -98.7903
  46-  1s -90864.5638  2s -16368.0306  2p -14008.2093  3s  -3969.7029  3p  -3293.8366
       3d  -2617.4920  4s   -921.2540  4p   -698.7041  4d   -444.2746  4f   -164.1819
       5p    -98.7286
  47-  1s -90864.5406  2s -16368.0085  2p -14008.1872  3s  -3969.6799  3p  -3293.8136
       3d  -2617.4692  4s   -921.2297  4p   -698.6797  4d   -444.2502  4f   -164.1574
       5p    -98.7011
  48-  1s -90864.5496  2s -16368.0173  2p -14008.1960  3s  -3969.6883  3p  -3293.8219
       3d  -2617.4776  4s   -921.2373  4p   -698.6872  4d   -444.2576  4f   -164.1648
       5p    -98.7068
```

The ground state in LAK, on a 3×3×3 mesh, where the highest filled level is at -2.4687 and the lowest empty one at 0.2309 eV. Its core levels, by atom, are:

```
       N       E                     dE             d eps       ncg     rms          rms(c)
DAV:  11     0.233559020395E+03    0.76257E-05   -0.65700E-05  7848   0.751E-02
   1 F= 0.23355902E+03 E0= 0.23355902E+03  d E =-.427322-146

the core state eigenenergies are
   1-  1s   -670.7738
   2-  1s   -670.5568
   3-  1s   -669.7480
   4-  1s   -669.8311
   5-  1s   -670.1233
   6-  1s   -669.9467
   7-  1s   -669.7318
   8-  1s   -669.5897
   9-  1s   -669.6533
  10-  1s   -669.6558
  11-  1s   -670.2856
  12-  1s   -670.3635
  13-  1s   -669.7923
  14-  1s   -669.9867
  15-  1s   -669.7318
  16-  1s   -669.9985
  17-  1s   -669.7538
  18-  1s   -670.7472
  19-  1s   -669.7453
  20-  1s   -670.6084
  21-  1s   -669.7379
  22-  1s   -669.8950
  23-  1s   -670.6957
  24-  1s   -670.5747
  25-  1s   -670.0251
  26-  1s   -670.0594
  27-  1s   -670.1244
  28-  1s   -669.9706
  29-  1s   -669.9538
  30-  1s   -669.9672
  31-  1s   -669.7475
  32-  1s   -669.7497
  33-  1s   -669.6957
  34-  1s   -669.7777
  35-  1s   -670.0905
  36-  1s   -669.9693
  37-  1s   -670.5550
  38-  1s   -669.8478
  39-  1s   -670.5720
  40-  1s   -669.5339
  41-  1s -30438.3609  2s  -4663.3944  2p  -4194.8455  3s   -924.6753  3p   -770.4862
       3d   -535.6648  4s   -155.2320  4p   -107.3621
  42-  1s -67562.1062  2s -11657.9704  2p -10228.3724  3s  -2689.4079  3p  -2262.7323
       3d  -1766.8840  4s   -558.3668  4p   -417.3634  4d   -236.3799  4f    -34.3284
  43-  1s -90899.7254  2s -16390.9538  2p -14033.5038  3s  -3980.1990  3p  -3304.9686
       3d  -2630.0043  4s   -926.2740  4p   -703.6560  4d   -449.3530  4f   -168.8081
       5p   -100.5878
  44-  1s -90899.8862  2s -16391.1166  2p -14033.6667  3s  -3980.3601  3p  -3305.1297
       3d  -2630.1658  4s   -926.4329  4p   -703.8147  4d   -449.5117  4f   -168.9665
       5p   -100.7391
  45-  1s -90899.8167  2s -16391.0451  2p -14033.5951  3s  -3980.2906  3p  -3305.0601
       3d  -2630.0959  4s   -926.3660  4p   -703.7480  4d   -449.4451  4f   -168.9002
       5p   -100.6809
  46-  1s -90899.7601  2s -16390.9881  2p -14033.5381  3s  -3980.2331  3p  -3305.0026
       3d  -2630.0384  4s   -926.3077  4p   -703.6896  4d   -449.3866  4f   -168.8417
       5p   -100.6207
  47-  1s -90899.7281  2s -16390.9575  2p -14033.5075  3s  -3980.2019  3p  -3304.9715
       3d  -2630.0074  4s   -926.2759  4p   -703.6578  4d   -449.3548  4f   -168.8098
       5p   -100.5863
  48-  1s -90899.7342  2s -16390.9635  2p -14033.5136  3s  -3980.2077  3p  -3304.9772
       3d  -2630.0132  4s   -926.2811  4p   -703.6629  4d   -449.3599  4f   -168.8148
       5p   -100.5899
```

A level's depth is the highest filled level less its own energy:

| Site | Shell | Depth in r²SCAN (eV) | Depth in LAK (eV) |
| --- | --- | --- | --- |
| F1 | 1s | 667.349 | 668.305 |
| F2 | 1s | 667.153 | 668.088 |
| F3 | 1s | 666.336 | 667.279 |
| F4 | 1s | 666.419 | 667.362 |
| F5 | 1s | 666.711 | 667.655 |
| F6 | 1s | 666.542 | 667.478 |
| F7 | 1s | 666.319 | 667.263 |
| F8 | 1s | 666.169 | 667.121 |
| F9 | 1s | 666.227 | 667.185 |
| F10 | 1s | 666.228 | 667.187 |
| F11 | 1s | 666.857 | 667.817 |
| F12 | 1s | 666.930 | 667.895 |
| F13 | 1s | 666.378 | 667.324 |
| F14 | 1s | 666.567 | 667.518 |
| F15 | 1s | 666.311 | 667.263 |
| F16 | 1s | 666.576 | 667.530 |
| F17 | 1s | 666.339 | 667.285 |
| F18 | 1s | 667.315 | 668.279 |
| F19 | 1s | 666.332 | 667.277 |
| F20 | 1s | 667.193 | 668.140 |
| F21 | 1s | 666.324 | 667.269 |
| F22 | 1s | 666.480 | 667.426 |
| F23 | 1s | 667.288 | 668.227 |
| F24 | 1s | 667.169 | 668.106 |
| F25 | 1s | 666.609 | 667.556 |
| F26 | 1s | 666.644 | 667.591 |
| F27 | 1s | 666.712 | 667.656 |
| F28 | 1s | 666.564 | 667.502 |
| F29 | 1s | 666.545 | 667.485 |
| F30 | 1s | 666.558 | 667.499 |
| F31 | 1s | 666.332 | 667.279 |
| F32 | 1s | 666.335 | 667.281 |
| F33 | 1s | 666.271 | 667.227 |
| F34 | 1s | 666.363 | 667.309 |
| F35 | 1s | 666.668 | 667.622 |
| F36 | 1s | 666.557 | 667.501 |
| F37 | 1s | 667.150 | 668.086 |
| F38 | 1s | 666.431 | 667.379 |
| F39 | 1s | 667.166 | 668.103 |
| F40 | 1s | 666.116 | 667.065 |
| Sb1 | 3d | 527.535 | 533.196 |
| Ta1 | 4f | 28.784 | 31.860 |
| Bi1 | 4f | 161.644 | 166.339 |
| Bi2 | 4f | 161.809 | 166.498 |
| Bi3 | 4f | 161.735 | 166.431 |
| Bi4 | 4f | 161.675 | 166.373 |
| Bi5 | 4f | 161.650 | 166.341 |
| Bi6 | 4f | 161.658 | 166.346 |

Its holes are made in a supercell of 48 atoms, in which a hole's images lie at least 8.6 Å away. The electron leaves the cell, whose charge a uniform background cancels.

The charge's images are screened by the electrons' permittivity, which r²SCAN gives, for independent particles and at zero frequency, as:

```
  frequency dependent      REAL DIELECTRIC FUNCTION (independent particle, no local field effects) density-density
     E(ev)        X           Y           Z
  ------------------------------------------------
    0.000000    2.809294    2.841885    3.029972
```

Only the diagonal is shown and used.

With it, Ewald's sum for a point charge in this supercell gives 0.814 eV, which the images have taken off the hole's energy and is added back.

A hole in F1's 1s shell, on a 2×2×2 mesh. The settings with the hole are below, and then the last cycles without it and with it.

```
ENCUT = 450
LREAL = Auto
NBANDS = 171
ISMEAR = 0
SIGMA = 0.03
METAGGA = R2SCAN
ICORELEVEL = 2
CLNT = 1
CLN = 1
CLL = 0
CLZ = 1
NELECT = 326.0

       N       E                     dE             d eps       ncg     rms          rms(c)
DAV:   6    -0.651889971898E+03    0.93958E-04   -0.13001E-03  3088   0.129E-01    0.605E-02
DAV:   7    -0.651889969555E+03    0.23430E-05   -0.16601E-04  2181   0.540E-02
   1 F= -.65188997E+03 E0= -.65188997E+03  d E =-.138743E-24
the core state eigenenergies are
   1-  1s   -670.0238

       N       E                     dE             d eps       ncg     rms          rms(c)
DAV:  12    -0.827873138376E+03    0.66273E-04   -0.13437E-03  3016   0.161E-01    0.518E-02
DAV:  13    -0.827873117365E+03    0.21010E-04   -0.43449E-04  2645   0.838E-02
   1 F= -.82787312E+03 E0= -.82787312E+03  d E =-.599024E-30
```

VASP's list of core levels for the supercell without the hole has it at -670.0238 eV. So the hole adds (-827.873) − (-651.890) + (-670.024) + 0.814 = -845.193 eV to the level's depth.

A hole in F9's 1s shell, on a 2×2×2 mesh. The settings with the hole are below, and then the last cycles without it and with it.

```
ENCUT = 450
LREAL = Auto
NBANDS = 171
ISMEAR = 0
SIGMA = 0.03
METAGGA = R2SCAN
ICORELEVEL = 2
CLNT = 1
CLN = 1
CLL = 0
CLZ = 1
NELECT = 326.0

       N       E                     dE             d eps       ncg     rms          rms(c)
DAV:   6    -0.651918211509E+03    0.81372E-04   -0.11956E-03  3208   0.120E-01    0.603E-02
DAV:   7    -0.651918209478E+03    0.20311E-05   -0.10060E-04  1805   0.450E-02
   1 F= -.65191821E+03 E0= -.65191821E+03  d E =-.938733E-11
the core state eigenenergies are
   1-  1s   -668.8764

       N       E                     dE             d eps       ncg     rms          rms(c)
DAV:  13    -0.829134969517E+03   -0.55248E-04   -0.25358E-04  2442   0.681E-02    0.377E-02
DAV:  14    -0.829134963669E+03    0.58477E-05   -0.47798E-05  1616   0.295E-02
   1 F= -.82913496E+03 E0= -.82913496E+03  d E =-.285698E-35
```

VASP's list of core levels for the supercell without the hole has it at -668.8764 eV. So the hole adds (-829.135) − (-651.918) + (-668.876) + 0.814 = -845.279 eV to the level's depth.

A hole in F12's 1s shell, on a 2×2×2 mesh. The settings with the hole are below, and then the last cycles without it and with it.

```
ENCUT = 450
LREAL = Auto
NBANDS = 171
ISMEAR = 0
SIGMA = 0.03
METAGGA = R2SCAN
ICORELEVEL = 2
CLNT = 1
CLN = 1
CLL = 0
CLZ = 1
NELECT = 326.0

       N       E                     dE             d eps       ncg     rms          rms(c)
DAV:   6    -0.651924183455E+03    0.13459E-03   -0.16350E-03  2968   0.132E-01    0.609E-02
DAV:   7    -0.651924177045E+03    0.64100E-05   -0.12677E-04  1936   0.484E-02
   1 F= -.65192418E+03 E0= -.65192418E+03  d E =-.622585E-13
the core state eigenenergies are
   1-  1s   -669.5859

       N       E                     dE             d eps       ncg     rms          rms(c)
DAV:  13    -0.828422638753E+03    0.55349E-04   -0.38788E-04  2856   0.970E-02    0.397E-02
DAV:  14    -0.828422608552E+03    0.30201E-04   -0.10003E-04  1776   0.563E-02
   1 F= -.82842261E+03 E0= -.82842261E+03  d E =-.367401E-13
```

VASP's list of core levels for the supercell without the hole has it at -669.5859 eV. So the hole adds (-828.423) − (-651.924) + (-669.586) + 0.814 = -845.270 eV to the level's depth.

A hole in F18's 1s shell, on a 2×2×2 mesh. The settings with the hole are below, and then the last cycles without it and with it.

```
ENCUT = 450
LREAL = Auto
NBANDS = 171
ISMEAR = 0
SIGMA = 0.03
METAGGA = R2SCAN
ICORELEVEL = 2
CLNT = 1
CLN = 1
CLL = 0
CLZ = 1
NELECT = 326.0

       N       E                     dE             d eps       ncg     rms          rms(c)
DAV:   6    -0.651889052242E+03    0.80512E-04   -0.11688E-03  3080   0.123E-01    0.600E-02
DAV:   7    -0.651889051012E+03    0.12300E-05   -0.13709E-04  2008   0.455E-02
   1 F= -.65188905E+03 E0= -.65188905E+03  d E =-.138385E-29
the core state eigenenergies are
   1-  1s   -669.9821

       N       E                     dE             d eps       ncg     rms          rms(c)
DAV:  13    -0.827715196963E+03    0.54984E-04   -0.45242E-04  2816   0.945E-02    0.366E-02
DAV:  14    -0.827715188029E+03    0.89340E-05   -0.71796E-05  1448   0.400E-02
   1 F= -.82771519E+03 E0= -.82771519E+03  d E =-.323318E-27
```

VASP's list of core levels for the supercell without the hole has it at -669.9821 eV. So the hole adds (-827.715) − (-651.889) + (-669.982) + 0.814 = -844.994 eV to the level's depth.

A hole in F24's 1s shell, on a 2×2×2 mesh. The settings with the hole are below, and then the last cycles without it and with it.

```
ENCUT = 450
LREAL = Auto
NBANDS = 171
ISMEAR = 0
SIGMA = 0.03
METAGGA = R2SCAN
ICORELEVEL = 2
CLNT = 1
CLN = 1
CLL = 0
CLZ = 1
NELECT = 326.0

       N       E                     dE             d eps       ncg     rms          rms(c)
DAV:   6    -0.651888771220E+03    0.10099E-03   -0.13787E-03  2880   0.125E-01    0.591E-02
DAV:   7    -0.651888763469E+03    0.77512E-05   -0.19866E-04  2288   0.619E-02
   1 F= -.65188876E+03 E0= -.65188876E+03  d E =-.340796E-33
the core state eigenenergies are
   1-  1s   -669.8364

       N       E                     dE             d eps       ncg     rms          rms(c)
DAV:  12    -0.828353161875E+03    0.11228E-03   -0.62290E-04  3152   0.127E-01    0.360E-02
DAV:  13    -0.828353146917E+03    0.14958E-04   -0.13710E-04  1840   0.639E-02
   1 F= -.82835315E+03 E0= -.82835315E+03  d E =-.374674E-12
```

VASP's list of core levels for the supercell without the hole has it at -669.8364 eV. So the hole adds (-828.353) − (-651.889) + (-669.836) + 0.814 = -845.486 eV to the level's depth.

A hole in F27's 1s shell, on a 2×2×2 mesh. The settings with the hole are below, and then the last cycles without it and with it.

```
ENCUT = 450
LREAL = Auto
NBANDS = 171
ISMEAR = 0
SIGMA = 0.03
METAGGA = R2SCAN
ICORELEVEL = 2
CLNT = 1
CLN = 1
CLL = 0
CLZ = 1
NELECT = 326.0

       N       E                     dE             d eps       ncg     rms          rms(c)
DAV:   6    -0.651912961752E+03    0.76708E-04   -0.11708E-03  2960   0.122E-01    0.559E-02
DAV:   7    -0.651912952265E+03    0.94867E-05   -0.12114E-04  1770   0.450E-02
   1 F= -.65191295E+03 E0= -.65191295E+03  d E =-.504929E-12
the core state eigenenergies are
   1-  1s   -669.3708

       N       E                     dE             d eps       ncg     rms          rms(c)
DAV:  13    -0.829229404644E+03    0.80822E-04   -0.60419E-04  2952   0.112E-01    0.264E-02
DAV:  14    -0.829229393099E+03    0.11545E-04   -0.84262E-05  1597   0.463E-02
   1 F= -.82922939E+03 E0= -.82922939E+03  d E =-.363571E-16
```

VASP's list of core levels for the supercell without the hole has it at -669.3708 eV. So the hole adds (-829.229) − (-651.913) + (-669.371) + 0.814 = -845.873 eV to the level's depth.

A hole in F36's 1s shell, on a 2×2×2 mesh. The settings with the hole are below, and then the last cycles without it and with it.

```
ENCUT = 450
LREAL = Auto
NBANDS = 171
ISMEAR = 0
SIGMA = 0.03
METAGGA = R2SCAN
ICORELEVEL = 2
CLNT = 1
CLN = 1
CLL = 0
CLZ = 1
NELECT = 326.0

       N       E                     dE             d eps       ncg     rms          rms(c)
DAV:   6    -0.651912658710E+03    0.93246E-04   -0.12594E-03  3216   0.129E-01    0.574E-02
DAV:   7    -0.651912649356E+03    0.93534E-05   -0.11522E-04  1800   0.427E-02
   1 F= -.65191265E+03 E0= -.65191265E+03  d E =-.289512E-31
the core state eigenenergies are
   1-  1s   -669.2145

       N       E                     dE             d eps       ncg     rms          rms(c)
DAV:  12    -0.829349253715E+03    0.21338E-03   -0.17309E-03  3192   0.213E-01    0.460E-02
DAV:  13    -0.829349240988E+03    0.12727E-04   -0.29089E-04  2474   0.702E-02
   1 F= -.82934924E+03 E0= -.82934924E+03  d E =-.189842E-20
```

VASP's list of core levels for the supercell without the hole has it at -669.2145 eV. So the hole adds (-829.349) − (-651.913) + (-669.215) + 0.814 = -845.837 eV to the level's depth.

A hole in F40's 1s shell, on a 2×2×2 mesh. The settings with the hole are below, and then the last cycles without it and with it.

```
ENCUT = 450
LREAL = Auto
NBANDS = 171
ISMEAR = 0
SIGMA = 0.03
METAGGA = R2SCAN
ICORELEVEL = 2
CLNT = 1
CLN = 1
CLL = 0
CLZ = 1
NELECT = 326.0

       N       E                     dE             d eps       ncg     rms          rms(c)
DAV:   6    -0.651925026025E+03    0.84581E-04   -0.11937E-03  2976   0.121E-01    0.608E-02
DAV:   7    -0.651925021728E+03    0.42974E-05   -0.14173E-04  1992   0.547E-02
   1 F= -.65192502E+03 E0= -.65192502E+03  d E =-.104509E-18
the core state eigenenergies are
   1-  1s   -668.7647

       N       E                     dE             d eps       ncg     rms          rms(c)
DAV:  13    -0.829008941706E+03   -0.22123E-05   -0.56742E-04  2664   0.976E-02    0.435E-02
DAV:  14    -0.829008926489E+03    0.15217E-04   -0.10715E-04  1744   0.481E-02
   1 F= -.82900893E+03 E0= -.82900893E+03  d E =-.309956E-24
```

VASP's list of core levels for the supercell without the hole has it at -668.7647 eV. So the hole adds (-829.009) − (-651.925) + (-668.765) + 0.814 = -845.034 eV to the level's depth.

A hole in Sb1's 3d shell, on a 2×2×2 mesh. The settings with the hole are below, and then the last cycles without it and with it.

```
ENCUT = 450
LREAL = Auto
NBANDS = 176
ISMEAR = 0
SIGMA = 0.03
NELECT = 336.0
METAGGA = R2SCAN
ICORELEVEL = 2
CLNT = 2
CLN = 3
CLL = 2
CLZ = 1

       N       E                     dE             d eps       ncg     rms          rms(c)
DAV:   6    -0.651707347856E+03    0.20607E-03   -0.16166E-03  4352   0.249E-01    0.773E-02
DAV:   7    -0.651707316284E+03    0.31572E-04   -0.86041E-05  1680   0.719E-02
   1 F= -.65170732E+03 E0= -.65170732E+03  d E =-.632867E-30
the core state eigenenergies are
  41-  1s -30415.4520  2s  -4650.7113  2p  -4181.0339  3s   -919.7132  3p   -765.4016
       3d   -530.0348  4s   -152.9226  4p   -105.1764

       N       E                     dE             d eps       ncg     rms          rms(c)
DAV:  13    -0.928004547356E+03    0.29937E-04   -0.48550E-04  3504   0.111E-01    0.662E-02
DAV:  14    -0.928004521434E+03    0.25921E-04   -0.17121E-04  2360   0.644E-02
   1 F= -.92800452E+03 E0= -.92800452E+03  d E =-.203667E-34
```

VASP's list of core levels for the supercell without the hole has it at -530.0348 eV. So the hole adds (-928.005) − (-651.707) + (-530.035) + 0.814 = -805.518 eV to the level's depth.

The hole in Ta1 gave nothing, since the electrons didn't settle.

A hole in Bi1's 4f shell, on a 2×2×2 mesh. The settings with the hole are below, and then the last cycles without it and with it.

```
ENCUT = 450
LREAL = Auto
NBANDS = 177
ISMEAR = 0
SIGMA = 0.03
NELECT = 338.0
METAGGA = R2SCAN
ICORELEVEL = 2
CLNT = 4
CLN = 4
CLL = 3
CLZ = 1

       N       E                     dE             d eps       ncg     rms          rms(c)
DAV:   6    -0.651988070599E+03    0.15576E-03   -0.16154E-03  3776   0.162E-01    0.633E-02
DAV:   7    -0.651988066973E+03    0.36260E-05   -0.22545E-04  2416   0.775E-02
   1 F= -.65198807E+03 E0= -.65198807E+03  d E =-.797678E-54
the core state eigenenergies are
  43-  1s -90864.5198  2s -16367.9920  2p -14008.1703  3s  -3969.6699  3p  -3293.8037
       3d  -2617.4585  4s   -921.2296  4p   -698.6807  4d   -444.2520  4f   -164.1599
       5p    -98.7190

       N       E                     dE             d eps       ncg     rms          rms(c)
DAV:  12    -0.945969621126E+03    0.13151E-03   -0.36640E-04  2663   0.129E-01    0.361E-02
DAV:  13    -0.945969584399E+03    0.36727E-04   -0.10962E-04  1768   0.600E-02
   1 F= -.94596958E+03 E0= -.94596958E+03  d E =-.381356E-11
```

VASP's list of core levels for the supercell without the hole has it at -164.1599 eV. So the hole adds (-945.970) − (-651.988) + (-164.160) + 0.814 = -457.327 eV to the level's depth.

A hole in Bi2's 4f shell, on a 2×2×2 mesh. The settings with the hole are below, and then the last cycles without it and with it.

```
ENCUT = 450
LREAL = Auto
NBANDS = 177
ISMEAR = 0
SIGMA = 0.03
NELECT = 338.0
METAGGA = R2SCAN
ICORELEVEL = 2
CLNT = 4
CLN = 4
CLL = 3
CLZ = 1

       N       E                     dE             d eps       ncg     rms          rms(c)
DAV:   6    -0.651991716958E+03    0.19854E-03   -0.17736E-03  3896   0.169E-01    0.602E-02
DAV:   7    -0.651991717236E+03   -0.27825E-06   -0.19632E-04  2264   0.696E-02
   1 F= -.65199172E+03 E0= -.65199172E+03  d E =-.161226E-40
the core state eigenenergies are
  43-  1s -90864.6877  2s -16368.1614  2p -14008.3399  3s  -3969.8373  3p  -3293.9710
       3d  -2617.6262  4s   -921.3939  4p   -698.8448  4d   -444.4159  4f   -164.3236
       5p    -98.8759

       N       E                     dE             d eps       ncg     rms          rms(c)
DAV:  12    -0.945809462217E+03    0.59722E-04   -0.30826E-04  2872   0.753E-02    0.424E-02
DAV:  13    -0.945809430912E+03    0.31305E-04   -0.17432E-04  2158   0.859E-02
   1 F= -.94580943E+03 E0= -.94580943E+03  d E =-.543049E-17
```

VASP's list of core levels for the supercell without the hole has it at -164.3236 eV. So the hole adds (-945.809) − (-651.992) + (-164.324) + 0.814 = -457.327 eV to the level's depth.

| Site | Depth (eV) | Hole taken from | What it adds (eV) | Sum (eV) |
| --- | --- | --- | --- | --- |
| F1 | 667.349 | F1 | -845.193 | -177.844 |
| F2 | 667.153 | F24 | -845.486 | -178.333 |
| F3 | 666.336 | F36 | -845.837 | -179.501 |
| F4 | 666.419 | F36 | -845.837 | -179.417 |
| F5 | 666.711 | F27 | -845.873 | -179.162 |
| F6 | 666.542 | F36 | -845.837 | -179.295 |
| F7 | 666.319 | F36 | -845.837 | -179.518 |
| F8 | 666.169 | F40 | -845.034 | -178.865 |
| F9 | 666.227 | F9 | -845.279 | -179.052 |
| F10 | 666.228 | F9 | -845.279 | -179.050 |
| F11 | 666.857 | F12 | -845.270 | -178.413 |
| F12 | 666.930 | F12 | -845.270 | -178.340 |
| F13 | 666.378 | F36 | -845.837 | -179.459 |
| F14 | 666.567 | F36 | -845.837 | -179.270 |
| F15 | 666.311 | F40 | -845.034 | -178.723 |
| F16 | 666.576 | F36 | -845.837 | -179.260 |
| F17 | 666.339 | F36 | -845.837 | -179.498 |
| F18 | 667.315 | F18 | -844.994 | -177.679 |
| F19 | 666.332 | F36 | -845.837 | -179.505 |
| F20 | 667.193 | F12 | -845.270 | -178.077 |
| F21 | 666.324 | F36 | -845.837 | -179.512 |
| F22 | 666.480 | F36 | -845.837 | -179.357 |
| F23 | 667.288 | F24 | -845.486 | -178.198 |
| F24 | 667.169 | F24 | -845.486 | -178.317 |
| F25 | 666.609 | F36 | -845.837 | -179.227 |
| F26 | 666.644 | F27 | -845.873 | -179.228 |
| F27 | 666.712 | F27 | -845.873 | -179.161 |
| F28 | 666.564 | F36 | -845.837 | -179.273 |
| F29 | 666.545 | F36 | -845.837 | -179.291 |
| F30 | 666.558 | F36 | -845.837 | -179.279 |
| F31 | 666.332 | F36 | -845.837 | -179.505 |
| F32 | 666.335 | F36 | -845.837 | -179.501 |
| F33 | 666.271 | F40 | -845.034 | -178.764 |
| F34 | 666.363 | F36 | -845.837 | -179.474 |
| F35 | 666.668 | F27 | -845.873 | -179.205 |
| F36 | 666.557 | F36 | -845.837 | -179.280 |
| F37 | 667.150 | F24 | -845.486 | -178.336 |
| F38 | 666.431 | F36 | -845.837 | -179.406 |
| F39 | 667.166 | F24 | -845.486 | -178.320 |
| F40 | 666.116 | F40 | -845.034 | -178.918 |
| Sb1 | 527.535 | Sb1 | -805.518 | -277.983 |
| Bi1 | 161.644 | Bi1 | -457.327 | -295.683 |
| Bi2 | 161.809 | Bi2 | -457.327 | -295.518 |
| Bi3 | 161.735 | Bi2 | -457.327 | -295.592 |
| Bi4 | 161.675 | Bi1 | -457.327 | -295.652 |
| Bi5 | 161.650 | Bi1 | -457.327 | -295.677 |
| Bi6 | 161.658 | Bi1 | -457.327 | -295.669 |

### BiF5, a competing phase

Within 0.02 Å its space group is I4/m, and its cell of 6 atoms has these vectors in Å, which fix x, y and z: a₁ = (0.0000, 0.0000, -4.2659); a₂ = (3.1471, -3.1471, -2.1329); a₃ = (-3.1471, -3.1471, 2.1329). Each atom's number in VASP's tables for this cell (a supercell has its own), its site and its fractional coordinates are:

```
  1 F1    0.89821 0.39747 0.19388
  2 F2    0.50000 0.00000 0.00000
  3 F1    0.10179 0.60253 0.80612
  4 F1    0.29567 0.80612 0.39747
  5 F1    0.70433 0.19388 0.60253
  6 Bi1   0.00000 0.00000 0.00000
```

(This table is printed above, under “NMR shieldings of TaBi6SbF40, polymorph F1”.)

The ground state in r²SCAN, on a 7×5×5 mesh, where the highest filled level is at -2.8262 and the lowest empty one at -0.1029 eV. Its core levels, by atom, are:

```
       N       E                     dE             d eps       ncg     rms          rms(c)
DAV:   8    -0.855106429695E+02   -0.91002E-07   -0.89353E-07  4936   0.202E-02
   1 F= -.85510643E+02 E0= -.85510643E+02  d E =-.139486E-89

the core state eigenenergies are
   1-  1s   -669.2890
   2-  1s   -670.1611
   3-  1s   -669.2890
   4-  1s   -669.2890
   5-  1s   -669.2890
   6-  1s -90864.9184  2s -16368.3857  2p -14008.5645  3s  -3970.0568  3p  -3294.1905
       3d  -2617.8460  4s   -921.6068  4p   -699.0569  4d   -444.6273  4f   -164.5345
       5p    -99.0790
```

The ground state in LAK, on a 7×5×5 mesh, where the highest filled level is at -2.7935 and the lowest empty one at 0.0281 eV. Its core levels, by atom, are:

```
       N       E                     dE             d eps       ncg     rms          rms(c)
DAV:  10     0.349537170512E+02   -0.16332E-06   -0.11443E-07  4728   0.838E-03
   1 F= 0.34953717E+02 E0= 0.34953717E+02  d E =-.133406E-26

the core state eigenenergies are
   1-  1s   -670.2010
   2-  1s   -671.0869
   3-  1s   -670.2010
   4-  1s   -670.2010
   5-  1s   -670.2010
   6-  1s -90900.1211  2s -16391.3495  2p -14033.8996  3s  -3980.5923  3p  -3305.3618
       3d  -2630.3979  4s   -926.6644  4p   -704.0462  4d   -449.7431  4f   -169.1978
       5p   -100.9707
```

A level's depth is the highest filled level less its own energy:

| Site | Shell | Depth in r²SCAN (eV) | Depth in LAK (eV) |
| --- | --- | --- | --- |
| F1 | 1s | 666.463 | 667.408 |
| F2 | 1s | 667.335 | 668.293 |
| Bi1 | 4f | 161.708 | 166.404 |

Its holes are made in a supercell of 48 atoms, in which a hole's images lie at least 8.9 Å away. The electron leaves the cell, whose charge a uniform background cancels.

The charge's images are screened by the electrons' permittivity, which r²SCAN gives, for independent particles and at zero frequency, as:

```
  frequency dependent      REAL DIELECTRIC FUNCTION (independent particle, no local field effects) density-density
     E(ev)        X           Y           Z          XY          YZ          ZX
  --------------------------------------------------------------------------------------------------------------
    0.000000    3.116867    3.116867    2.535917    0.000494    0.000000   -0.000000
```

With it, Ewald's sum for a point charge in this supercell gives 0.805 eV, which the images have taken off the hole's energy and is added back.

A hole in F1's 1s shell, on a 2×2×2 mesh. The settings with the hole are below, and then the last cycles without it and with it.

```
ENCUT = 450
LREAL = Auto
NBANDS = 168
ISMEAR = 0
SIGMA = 0.03
METAGGA = R2SCAN
ICORELEVEL = 2
CLNT = 1
CLN = 1
CLL = 0
CLZ = 1
NELECT = 320.0

       N       E                     dE             d eps       ncg     rms          rms(c)
DAV:   6    -0.682477151152E+03   -0.52491E-04   -0.51514E-04  2064   0.838E-02    0.292E-02
DAV:   7    -0.682477171580E+03   -0.20428E-04   -0.38196E-05  1112   0.275E-02
   1 F= -.68247717E+03 E0= -.68247717E+03  d E =-.128593E-15
the core state eigenenergies are
   1-  1s   -669.1512

       N       E                     dE             d eps       ncg     rms          rms(c)
DAV:  12    -0.859926188991E+03    0.22965E-04   -0.60688E-04  2216   0.912E-02    0.220E-02
DAV:  13    -0.859926196056E+03   -0.70655E-05   -0.65603E-05  1064   0.372E-02
   1 F= -.85992620E+03 E0= -.85992620E+03  d E =-.433223E-14
```

VASP's list of core levels for the supercell without the hole has it at -669.1512 eV. So the hole adds (-859.926) − (-682.477) + (-669.151) + 0.805 = -845.795 eV to the level's depth.

A hole in F2's 1s shell, on a 2×2×2 mesh. The settings with the hole are below, and then the last cycles without it and with it.

```
ENCUT = 450
LREAL = Auto
NBANDS = 168
ISMEAR = 0
SIGMA = 0.03
METAGGA = R2SCAN
ICORELEVEL = 2
CLNT = 1
CLN = 1
CLL = 0
CLZ = 1
NELECT = 320.0

       N       E                     dE             d eps       ncg     rms          rms(c)
DAV:   6    -0.682453849879E+03   -0.61673E-04   -0.88618E-04  1688   0.123E-01    0.321E-02
DAV:   7    -0.682453884550E+03   -0.34670E-04   -0.62192E-05   808   0.275E-02
   1 F= -.68245388E+03 E0= -.68245388E+03  d E =-.237154E-15
the core state eigenenergies are
   1-  1s   -670.0222

       N       E                     dE             d eps       ncg     rms          rms(c)
DAV:  12    -0.858627833100E+03    0.35135E-04   -0.55916E-04  1352   0.858E-02    0.335E-02
DAV:  13    -0.858627857544E+03   -0.24444E-04   -0.87860E-05   744   0.421E-02
   1 F= -.85862786E+03 E0= -.85862786E+03  d E =-.849512E-29
```

VASP's list of core levels for the supercell without the hole has it at -670.0222 eV. So the hole adds (-858.628) − (-682.454) + (-670.022) + 0.805 = -845.391 eV to the level's depth.

A hole in Bi1's 4f shell, on a 2×2×2 mesh. The settings with the hole are below, and then the last cycles without it and with it.

```
ENCUT = 450
LREAL = Auto
NBANDS = 174
ISMEAR = 0
SIGMA = 0.03
NELECT = 332.0
METAGGA = R2SCAN
ICORELEVEL = 2
CLNT = 2
CLN = 4
CLL = 3
CLZ = 1

       N       E                     dE             d eps       ncg     rms          rms(c)
DAV:   6    -0.682551568865E+03    0.40106E-04   -0.94287E-04  1880   0.104E-01    0.352E-02
DAV:   7    -0.682551566202E+03    0.26631E-05   -0.56306E-05   864   0.251E-02
   1 F= -.68255157E+03 E0= -.68255157E+03  d E =-.120693-146
the core state eigenenergies are
  41-  1s -90864.6136  2s -16368.0859  2p -14008.2643  3s  -3969.7624  3p  -3293.8962
       3d  -2617.5511  4s   -921.3206  4p   -698.7717  4d   -444.3429  4f   -164.2506
       5p    -98.8070

       N       E                     dE             d eps       ncg     rms          rms(c)
DAV:  13    -0.976419933164E+03    0.64367E-04   -0.19348E-04  1288   0.832E-02    0.341E-02
DAV:  14    -0.976419928154E+03    0.50100E-05   -0.13914E-04  1152   0.586E-02
   1 F= -.97641993E+03 E0= -.97641993E+03  d E =-.379012E-17
```

VASP's list of core levels for the supercell without the hole has it at -164.2506 eV. So the hole adds (-976.420) − (-682.552) + (-164.251) + 0.805 = -457.314 eV to the level's depth.

| Site | Depth (eV) | Hole taken from | What it adds (eV) | Sum (eV) |
| --- | --- | --- | --- | --- |
| F1 | 666.463 | F1 | -845.795 | -179.333 |
| F2 | 667.335 | F2 | -845.391 | -178.057 |
| Bi1 | 161.708 | Bi1 | -457.314 | -295.606 |

### TaSbF10, a competing phase

Within 0.02 Å its space group is P-1, and its cell of 24 atoms has these vectors in Å, which fix x, y and z: a₁ = (5.5610, 0.0183, 0.0042); a₂ = (1.3281, 7.1496, -0.0066); a₃ = (2.7542, -0.0374, 8.5980). Each atom's number in VASP's tables for this cell (a supercell has its own), its site and its fractional coordinates are:

(This output is printed above, under “NMR shieldings of TaBi6SbF40, polymorph F1”.)

(This table is printed above, under “NMR shieldings of TaBi6SbF40, polymorph F1”.)

The ground state in r²SCAN, on a 5×3×3 mesh, where the highest filled level is at -2.5512 and the lowest empty one at 3.2971 eV. Its core levels, by atom, are:

```
       N       E                     dE             d eps       ncg     rms          rms(c)
DAV:  12    -0.286104040139E+03    0.24581E-05   -0.20964E-06  3864   0.290E-02
   1 F= -.28610404E+03 E0= -.28610404E+03  d E =-.763414E-52

the core state eigenenergies are
   1-  1s   -669.4783
   2-  1s   -669.4783
   3-  1s   -669.4626
   4-  1s   -669.4626
   5-  1s   -668.8277
   6-  1s   -668.8277
   7-  1s   -668.8106
   8-  1s   -668.8106
   9-  1s   -668.7237
  10-  1s   -668.7237
  11-  1s   -668.6473
  12-  1s   -668.6473
  13-  1s   -669.8713
  14-  1s   -669.8713
  15-  1s   -669.8504
  16-  1s   -669.8504
  17-  1s   -668.9195
  18-  1s   -668.9195
  19-  1s   -668.9172
  20-  1s   -668.9172
  21-  1s -30415.4574  2s  -4650.7154  2p  -4181.0379  3s   -919.7185  3p   -765.4068
       3d   -530.0398  4s   -152.9307  4p   -105.1849
  22-  1s -30415.4574  2s  -4650.7154  2p  -4181.0379  3s   -919.7185  3p   -765.4068
       3d   -530.0398  4s   -152.9307  4p   -105.1849
  23-  1s -67529.7958  2s -11638.3078  2p -10206.8980  3s  -2680.9482  3p  -2253.8103
       3d  -1756.6851  4s   -554.3436  4p   -413.3668  4d   -232.4305  4f    -31.3724
  24-  1s -67529.7958  2s -11638.3078  2p -10206.8980  3s  -2680.9482  3p  -2253.8103
       3d  -1756.6851  4s   -554.3436  4p   -413.3668  4d   -232.4305  4f    -31.3724
```

The ground state in LAK, on a 5×3×3 mesh, where the highest filled level is at -2.5279 and the lowest empty one at 3.5372 eV. Its core levels, by atom, are:

```
       N       E                     dE             d eps       ncg     rms          rms(c)
DAV:  18     0.474100511445E+02   -0.29995E-05   -0.10119E-05  4272   0.359E-02
   1 F= 0.47410051E+02 E0= 0.47410051E+02  d E =-.208251E-55

the core state eigenenergies are
   1-  1s   -670.3980
   2-  1s   -670.3980
   3-  1s   -670.3696
   4-  1s   -670.3696
   5-  1s   -669.7429
   6-  1s   -669.7429
   7-  1s   -669.7356
   8-  1s   -669.7356
   9-  1s   -669.6458
  10-  1s   -669.6458
  11-  1s   -669.5686
  12-  1s   -669.5686
  13-  1s   -670.8195
  14-  1s   -670.8195
  15-  1s   -670.7966
  16-  1s   -670.7966
  17-  1s   -669.8468
  18-  1s   -669.8468
  19-  1s   -669.8425
  20-  1s   -669.8425
  21-  1s -30438.3599  2s  -4663.3945  2p  -4194.8452  3s   -924.6810  3p   -770.4919
       3d   -535.6700  4s   -155.2494  4p   -107.3809
  22-  1s -30438.3599  2s  -4663.3945  2p  -4194.8452  3s   -924.6810  3p   -770.4919
       3d   -535.6700  4s   -155.2494  4p   -107.3809
  23-  1s -67562.2020  2s -11658.0611  2p -10228.4633  3s  -2689.4965  3p  -2262.8209
       3d  -1766.9727  4s   -558.4509  4p   -417.4470  4d   -236.4629  4f    -34.4122
  24-  1s -67562.2020  2s -11658.0611  2p -10228.4633  3s  -2689.4965  3p  -2262.8209
       3d  -1766.9727  4s   -558.4509  4p   -417.4470  4d   -236.4629  4f    -34.4122
```

A level's depth is the highest filled level less its own energy:

| Site | Shell | Depth in r²SCAN (eV) | Depth in LAK (eV) |
| --- | --- | --- | --- |
| F1 | 1s | 666.927 | 667.870 |
| F2 | 1s | 666.911 | 667.842 |
| F3 | 1s | 666.277 | 667.215 |
| F4 | 1s | 666.259 | 667.208 |
| F5 | 1s | 666.173 | 667.118 |
| F6 | 1s | 666.096 | 667.041 |
| F7 | 1s | 667.320 | 668.292 |
| F8 | 1s | 667.299 | 668.269 |
| F9 | 1s | 666.368 | 667.319 |
| F10 | 1s | 666.366 | 667.315 |
| Sb1 | 3d | 527.489 | 533.142 |
| Ta1 | 4f | 28.821 | 31.884 |

Its holes are made in a supercell of 72 atoms, in which a hole's images lie at least 9.9 Å away. The electron leaves the cell, whose charge a uniform background cancels.

The charge's images are screened by the electrons' permittivity, which r²SCAN gives, for independent particles and at zero frequency, as:

```
  frequency dependent      REAL DIELECTRIC FUNCTION (independent particle, no local field effects) density-density
     E(ev)        X           Y           Z          XY          YZ          ZX
  --------------------------------------------------------------------------------------------------------------
    0.000000    2.336300    2.299456    2.405403    0.001820    0.045962   -0.004179
```

With it, Ewald's sum for a point charge in this supercell gives 0.875 eV, which the images have taken off the hole's energy and is added back.

A hole in F1's 1s shell, on a 2×2×2 mesh. The settings with the hole are below, and then the last cycles without it and with it.

```
ENCUT = 450
LREAL = Auto
NBANDS = 269
ISMEAR = 0
SIGMA = 0.03
METAGGA = R2SCAN
ICORELEVEL = 2
CLNT = 1
CLN = 1
CLL = 0
CLZ = 1
NELECT = 516.0

       N       E                     dE             d eps       ncg     rms          rms(c)
DAV:   6    -0.841717569998E+03    0.25888E-03   -0.44777E-03  4632   0.205E-01    0.996E-02
DAV:   7    -0.841717569686E+03    0.31264E-06   -0.33769E-04  3504   0.517E-02
   1 F= -.84171757E+03 E0= -.84171757E+03  d E =-.242679E-25
the core state eigenenergies are
   1-  1s   -670.4795

       N       E                     dE             d eps       ncg     rms          rms(c)
DAV:  14    -0.101716604367E+04    0.22356E-03   -0.79052E-04  4384   0.108E-01    0.355E-02
DAV:  15    -0.101716605343E+04   -0.97638E-05   -0.30126E-04  3472   0.653E-02
   1 F= -.10171661E+04 E0= -.10171661E+04  d E =-.447336E-23
```

VASP's list of core levels for the supercell without the hole has it at -670.4795 eV. So the hole adds (-1017.166) − (-841.718) + (-670.480) + 0.875 = -845.053 eV to the level's depth.

A hole in F6's 1s shell, on a 2×2×2 mesh. The settings with the hole are below, and then the last cycles without it and with it.

```
ENCUT = 450
LREAL = Auto
NBANDS = 269
ISMEAR = 0
SIGMA = 0.03
METAGGA = R2SCAN
ICORELEVEL = 2
CLNT = 1
CLN = 1
CLL = 0
CLZ = 1
NELECT = 516.0

       N       E                     dE             d eps       ncg     rms          rms(c)
DAV:   6    -0.841715831379E+03    0.16386E-03   -0.33451E-03  4576   0.166E-01    0.998E-02
DAV:   7    -0.841715843180E+03   -0.11801E-04   -0.28466E-04  3504   0.525E-02
   1 F= -.84171584E+03 E0= -.84171584E+03  d E =-.107877E-15
the core state eigenenergies are
   1-  1s   -669.6403

       N       E                     dE             d eps       ncg     rms          rms(c)
DAV:  14    -0.101771189266E+04   -0.73152E-04   -0.42034E-04  3856   0.645E-02    0.530E-02
DAV:  15    -0.101771190512E+04   -0.12451E-04   -0.25743E-04  3464   0.516E-02
   1 F= -.10177119E+04 E0= -.10177119E+04  d E =-.340760E-13
```

VASP's list of core levels for the supercell without the hole has it at -669.6403 eV. So the hole adds (-1017.712) − (-841.716) + (-669.640) + 0.875 = -844.762 eV to the level's depth.

A hole in F7's 1s shell, on a 2×2×2 mesh. The settings with the hole are below, and then the last cycles without it and with it.

```
ENCUT = 450
LREAL = Auto
NBANDS = 269
ISMEAR = 0
SIGMA = 0.03
METAGGA = R2SCAN
ICORELEVEL = 2
CLNT = 1
CLN = 1
CLL = 0
CLZ = 1
NELECT = 516.0

       N       E                     dE             d eps       ncg     rms          rms(c)
DAV:   6    -0.841676615654E+03    0.46046E-04   -0.31261E-03  4560   0.161E-01    0.978E-02
DAV:   7    -0.841676634597E+03   -0.18942E-04   -0.25164E-04  3320   0.501E-02
   1 F= -.84167663E+03 E0= -.84167663E+03  d E =-.245019E-14
the core state eigenenergies are
   1-  1s   -670.8850

       N       E                     dE             d eps       ncg     rms          rms(c)
DAV:  13    -0.101639154811E+04   -0.10005E-03   -0.36111E-04  3920   0.702E-02    0.560E-02
DAV:  14    -0.101639158121E+04   -0.33107E-04   -0.14040E-04  2688   0.450E-02
   1 F= -.10163916E+04 E0= -.10163916E+04  d E =-.206884E-29
```

VASP's list of core levels for the supercell without the hole has it at -670.8850 eV. So the hole adds (-1016.392) − (-841.677) + (-670.885) + 0.875 = -844.725 eV to the level's depth.

A hole in F9's 1s shell, on a 2×2×2 mesh. The settings with the hole are below, and then the last cycles without it and with it.

```
ENCUT = 450
LREAL = Auto
NBANDS = 269
ISMEAR = 0
SIGMA = 0.03
METAGGA = R2SCAN
ICORELEVEL = 2
CLNT = 1
CLN = 1
CLL = 0
CLZ = 1
NELECT = 516.0

       N       E                     dE             d eps       ncg     rms          rms(c)
DAV:   6    -0.841707055452E+03    0.32764E-03   -0.43957E-03  4984   0.193E-01    0.984E-02
DAV:   7    -0.841707034221E+03    0.21230E-04   -0.41371E-04  4328   0.826E-02
   1 F= -.84170703E+03 E0= -.84170703E+03  d E =-.424152E-27
the core state eigenenergies are
   1-  1s   -669.9445

       N       E                     dE             d eps       ncg     rms          rms(c)
DAV:  14    -0.101764601046E+04   -0.11088E-03   -0.16835E-04  2984   0.567E-02    0.287E-02
DAV:  15    -0.101764608033E+04   -0.69869E-04   -0.21679E-04  3216   0.533E-02
   1 F= -.10176461E+04 E0= -.10176461E+04  d E =-.698224E-34
```

VASP's list of core levels for the supercell without the hole has it at -669.9445 eV. So the hole adds (-1017.646) − (-841.707) + (-669.944) + 0.875 = -845.009 eV to the level's depth.

A hole in Sb1's 3d shell, on a 2×2×2 mesh. The settings with the hole are below, and then the last cycles without it and with it.

```
ENCUT = 450
LREAL = Auto
NBANDS = 274
ISMEAR = 0
SIGMA = 0.03
NELECT = 526.0
METAGGA = R2SCAN
ICORELEVEL = 2
CLNT = 2
CLN = 3
CLL = 2
CLZ = 1

       N       E                     dE             d eps       ncg     rms          rms(c)
DAV:   6    -0.841488543768E+03    0.10566E-03   -0.29654E-03  6704   0.182E-01    0.908E-02
DAV:   7    -0.841488522015E+03    0.21753E-04   -0.12691E-04  2792   0.626E-02
   1 F= -.84148852E+03 E0= -.84148852E+03  d E =-.384394E-27
the core state eigenenergies are
  61-  1s -30416.2780  2s  -4651.5386  2p  -4181.8608  3s   -920.5457  3p   -766.2340
       3d   -530.8667  4s   -153.7646  4p   -106.0196

       N       E                     dE             d eps       ncg     rms          rms(c)
DAV:  12    -0.111676893918E+04   -0.19598E-04   -0.10377E-03  5632   0.160E-01    0.619E-02
DAV:  13    -0.111676891041E+04    0.28774E-04   -0.22425E-04  3304   0.739E-02
   1 F= -.11167689E+04 E0= -.11167689E+04  d E =-.619873E-11
```

VASP's list of core levels for the supercell without the hole has it at -530.8667 eV. So the hole adds (-1116.769) − (-841.489) + (-530.867) + 0.875 = -805.272 eV to the level's depth.

A hole in Ta1's 4f shell, on a 2×2×2 mesh. The settings with the hole are below, and then the last cycles without it and with it.

```
ENCUT = 450
LREAL = Auto
NBANDS = 270
ISMEAR = 0
SIGMA = 0.03
NELECT = 518.0
METAGGA = R2SCAN
ICORELEVEL = 2
CLNT = 3
CLN = 4
CLL = 3
CLZ = 1

       N       E                     dE             d eps       ncg     rms          rms(c)
DAV:   7    -0.844354187732E+03    0.10474E-03   -0.66208E-04  4456   0.926E-02    0.696E-02
DAV:   8    -0.844354204291E+03   -0.16559E-04   -0.43817E-04  3816   0.561E-02
   1 F= -.84435420E+03 E0= -.84435420E+03  d E =-.376860E-39
the core state eigenenergies are
  67-  1s -67530.4894  2s -11638.9964  2p -10207.5870  3s  -2681.6322  3p  -2254.4943
       3d  -1757.3695  4s   -555.0207  4p   -414.0432  4d   -233.1060  4f    -32.0445

       N       E                     dE             d eps       ncg     rms          rms(c)
DAV:  69    -0.103457358216E+04    0.15426E-03   -0.29686E-04  2790   0.453E-02    0.131E+00
DAV:  70    -0.103457351195E+04    0.70208E-04   -0.13814E-04  2752   0.268E-02
   1 F= -.10345735E+04 E0= -.10345735E+04  d E =-.128916E-52
```

VASP's list of core levels for the supercell without the hole has it at -32.0445 eV. So the hole adds (-1034.574) − (-844.354) + (-32.044) + 0.875 = -221.389 eV to the level's depth.

| Site | Depth (eV) | Hole taken from | What it adds (eV) | Sum (eV) |
| --- | --- | --- | --- | --- |
| F1 | 666.927 | F1 | -845.053 | -178.126 |
| F2 | 666.911 | F1 | -845.053 | -178.142 |
| F3 | 666.277 | F6 | -844.762 | -178.485 |
| F4 | 666.259 | F6 | -844.762 | -178.502 |
| F5 | 666.173 | F6 | -844.762 | -178.589 |
| F6 | 666.096 | F6 | -844.762 | -178.666 |
| F7 | 667.320 | F7 | -844.725 | -177.405 |
| F8 | 667.299 | F7 | -844.725 | -177.426 |
| F9 | 666.368 | F9 | -845.009 | -178.641 |
| F10 | 666.366 | F9 | -845.009 | -178.643 |
| Sb1 | 527.489 | Sb1 | -805.272 | -277.784 |
| Ta1 | 28.821 | Ta1 | -221.389 | -192.568 |

### Shifts

The mean of F's sums in BiF5, weighted by atoms, is -179.077 eV. So F1's line lies at -178.220 − (-179.077) = +0.86 eV from it. The column without the hole is the same difference of the depths alone, and the error bar is how much that changes in LAK.

| Element | Reference | Mean of its sums (eV) |
| --- | --- | --- |
| F | BiF5 | -179.077 |
| Sb | TaSbF10 | -277.784 |
| Ta | TaSbF10 | -192.568 |
| Bi | BiF5 | -295.606 |

| Line | Phase | Site | Atoms | Reference | Shift (eV) | That shell's level, without the hole (eV) | Own hole |
| --- | --- | --- | --- | --- | --- | --- | --- |
| F 1s | F1-3 | F1 | 2 | BiF5 | +0.86 ± <0.01 | +0.62 | no |
| F 1s | F1-3 | F2 | 2 | BiF5 | +0.79 ± <0.01 | +0.56 | yes |
| F 1s | F1-3 | F3 | 2 | BiF5 | -0.47 ± <0.01 | -0.33 | no |
| F 1s | F1-3 | F4 | 2 | BiF5 | -0.33 ± <0.01 | -0.19 | no |
| F 1s | F1-3 | F5 | 2 | BiF5 | -0.11 ± <0.01 | +0.05 | yes |
| F 1s | F1-3 | F6 | 2 | BiF5 | -0.24 ± <0.01 | -0.11 | no |
| F 1s | F1-3 | F7 | 2 | BiF5 | -0.42 ± <0.01 | -0.28 | no |
| F 1s | F1-3 | F8 | 2 | BiF5 | -0.37 ± <0.01 | -0.23 | no |
| F 1s | F1-3 | F9 | 2 | BiF5 | -0.12 ± <0.01 | +0.05 | no |
| F 1s | F1-3 | F10 | 2 | BiF5 | -0.38 ± <0.01 | -0.24 | no |
| F 1s | F1-3 | F11 | 2 | BiF5 | +0.13 ± <0.01 | -0.50 | no |
| F 1s | F1-3 | F12 | 1 | BiF5 | -0.18 ± 0.01 | -0.04 | no |
| F 1s | F1-3 | F13 | 1 | BiF5 | -0.16 ± <0.01 | +0.01 | no |
| F 1s | F1-3 | F14 | 1 | BiF5 | -0.08 ± 0.02 | -0.54 | yes |
| F 1s | F1-3 | F15 | 2 | BiF5 | +0.52 ± 0.01 | +0.10 | yes |
| F 1s | F1-3 | F16 | 2 | BiF5 | +1.18 ± 0.02 | +0.68 | yes |
| F 1s | F1-3 | F17 | 2 | BiF5 | -0.50 ± <0.01 | -0.36 | no |
| F 1s | F1-3 | F18 | 2 | BiF5 | +0.90 ± 0.01 | +0.44 | yes |
| F 1s | F1-3 | F19 | 1 | BiF5 | -0.08 ± 0.01 | -0.53 | no |
| F 1s | F1-3 | F20 | 1 | BiF5 | +0.28 ± <0.01 | -0.35 | yes |
| F 1s | F1-3 | F21 | 2 | BiF5 | -0.22 ± <0.01 | -0.08 | yes |
| F 1s | F1-3 | F22 | 1 | BiF5 | -0.15 ± 0.01 | +0.02 | no |
| F 1s | F1-3 | F23 | 1 | BiF5 | +0.26 ± <0.01 | -0.37 | no |
| F 1s | F1-3 | F24 | 1 | BiF5 | -0.17 ± <0.01 | -0.03 | no |
| F 1s | F1-1 | F1 | 1 | BiF5 | +1.23 ± 0.01 | +0.71 | yes |
| F 1s | F1-1 | F2 | 1 | BiF5 | +0.74 ± 0.01 | +0.52 | no |
| F 1s | F1-1 | F3 | 1 | BiF5 | -0.42 ± <0.01 | -0.30 | no |
| F 1s | F1-1 | F4 | 1 | BiF5 | -0.34 ± <0.01 | -0.22 | no |
| F 1s | F1-1 | F5 | 1 | BiF5 | -0.08 ± <0.01 | +0.07 | no |
| F 1s | F1-1 | F6 | 1 | BiF5 | -0.22 ± 0.01 | -0.10 | no |
| F 1s | F1-1 | F7 | 1 | BiF5 | -0.44 ± <0.01 | -0.32 | no |
| F 1s | F1-1 | F8 | 1 | BiF5 | +0.21 ± <0.01 | -0.47 | no |
| F 1s | F1-1 | F9 | 1 | BiF5 | +0.03 ± 0.01 | -0.41 | yes |
| F 1s | F1-1 | F10 | 1 | BiF5 | +0.03 ± 0.01 | -0.41 | no |
| F 1s | F1-1 | F11 | 1 | BiF5 | +0.66 ± 0.01 | +0.22 | no |
| F 1s | F1-1 | F12 | 1 | BiF5 | +0.74 ± 0.02 | +0.29 | yes |
| F 1s | F1-1 | F13 | 1 | BiF5 | -0.38 ± <0.01 | -0.26 | no |
| F 1s | F1-1 | F14 | 1 | BiF5 | -0.19 ± <0.01 | -0.07 | no |
| F 1s | F1-1 | F15 | 1 | BiF5 | +0.35 ± <0.01 | -0.33 | no |
| F 1s | F1-1 | F16 | 1 | BiF5 | -0.18 ± 0.01 | -0.06 | no |
| F 1s | F1-1 | F17 | 1 | BiF5 | -0.42 ± <0.01 | -0.30 | no |
| F 1s | F1-1 | F18 | 1 | BiF5 | +1.40 ± 0.02 | +0.68 | yes |
| F 1s | F1-1 | F19 | 1 | BiF5 | -0.43 ± <0.01 | -0.31 | no |
| F 1s | F1-1 | F20 | 1 | BiF5 | +1.00 ± <0.01 | +0.56 | no |
| F 1s | F1-1 | F21 | 1 | BiF5 | -0.43 ± <0.01 | -0.31 | no |
| F 1s | F1-1 | F22 | 1 | BiF5 | -0.28 ± <0.01 | -0.16 | no |
| F 1s | F1-1 | F23 | 1 | BiF5 | +0.88 ± 0.01 | +0.65 | no |
| F 1s | F1-1 | F24 | 1 | BiF5 | +0.76 ± 0.01 | +0.53 | yes |
| F 1s | F1-1 | F25 | 1 | BiF5 | -0.15 ± <0.01 | -0.03 | no |
| F 1s | F1-1 | F26 | 1 | BiF5 | -0.15 ± <0.01 | +0.01 | no |
| F 1s | F1-1 | F27 | 1 | BiF5 | -0.08 ± <0.01 | +0.07 | yes |
| F 1s | F1-1 | F28 | 1 | BiF5 | -0.20 ± 0.01 | -0.07 | no |
| F 1s | F1-1 | F29 | 1 | BiF5 | -0.21 ± 0.01 | -0.09 | no |
| F 1s | F1-1 | F30 | 1 | BiF5 | -0.20 ± 0.01 | -0.08 | no |
| F 1s | F1-1 | F31 | 1 | BiF5 | -0.43 ± <0.01 | -0.31 | no |
| F 1s | F1-1 | F32 | 1 | BiF5 | -0.42 ± <0.01 | -0.30 | no |
| F 1s | F1-1 | F33 | 1 | BiF5 | +0.31 ± 0.01 | -0.37 | no |
| F 1s | F1-1 | F34 | 1 | BiF5 | -0.40 ± <0.01 | -0.27 | no |
| F 1s | F1-1 | F35 | 1 | BiF5 | -0.13 ± 0.01 | +0.03 | no |
| F 1s | F1-1 | F36 | 1 | BiF5 | -0.20 ± <0.01 | -0.08 | yes |
| F 1s | F1-1 | F37 | 1 | BiF5 | +0.74 ± 0.01 | +0.51 | no |
| F 1s | F1-1 | F38 | 1 | BiF5 | -0.33 ± <0.01 | -0.21 | no |
| F 1s | F1-1 | F39 | 1 | BiF5 | +0.76 ± 0.01 | +0.53 | no |
| F 1s | F1-1 | F40 | 1 | BiF5 | +0.16 ± <0.01 | -0.52 | yes |
| F 1s | BiF5 | F1 | 4 | BiF5 | -0.26 ± <0.01 | -0.17 | yes |
| F 1s | BiF5 | F2 | 1 | BiF5 | +1.02 ± 0.01 | +0.70 | yes |
| F 1s | TaSbF10 | F1 | 2 | BiF5 | +0.95 ± <0.01 | +0.29 | yes |
| F 1s | TaSbF10 | F2 | 2 | BiF5 | +0.94 ± 0.02 | +0.27 | no |
| F 1s | TaSbF10 | F3 | 2 | BiF5 | +0.59 ± 0.01 | -0.36 | no |
| F 1s | TaSbF10 | F4 | 2 | BiF5 | +0.58 ± <0.01 | -0.38 | no |
| F 1s | TaSbF10 | F5 | 2 | BiF5 | +0.49 ± <0.01 | -0.46 | no |
| F 1s | TaSbF10 | F6 | 2 | BiF5 | +0.41 ± <0.01 | -0.54 | yes |
| F 1s | TaSbF10 | F7 | 2 | BiF5 | +1.67 ± 0.02 | +0.68 | yes |
| F 1s | TaSbF10 | F8 | 2 | BiF5 | +1.65 ± 0.02 | +0.66 | no |
| F 1s | TaSbF10 | F9 | 2 | BiF5 | +0.44 ± <0.01 | -0.27 | yes |
| F 1s | TaSbF10 | F10 | 2 | BiF5 | +0.43 ± <0.01 | -0.27 | no |
| Sb 3d | F1-3 | Sb1 | 1 | TaSbF10 | -0.25 ± <0.01 | +0.03 | yes |
| Sb 3d | F1-1 | Sb1 | 1 | TaSbF10 | -0.20 ± 0.01 | +0.05 | yes |
| Ta 4f | F1-3 | Ta1 | 1 | TaSbF10 | -0.44 ± 0.02 | -0.16 | yes |
| Bi 4f | F1-3 | Bi1 | 1 | BiF5 | +0.01 ± 0.01 | +0.02 | no |
| Bi 4f | F1-3 | Bi2 | 1 | BiF5 | -0.01 ± 0.01 | -0.03 | no |
| Bi 4f | F1-3 | Bi3 | 2 | BiF5 | +0.06 ± <0.01 | +0.07 | yes |
| Bi 4f | F1-3 | Bi4 | 2 | BiF5 | -0.06 ± <0.01 | -0.08 | yes |
| Bi 4f | F1-1 | Bi1 | 1 | BiF5 | -0.08 ± <0.01 | -0.06 | yes |
| Bi 4f | F1-1 | Bi2 | 1 | BiF5 | +0.09 ± 0.01 | +0.10 | yes |
| Bi 4f | F1-1 | Bi3 | 1 | BiF5 | +0.01 ± <0.01 | +0.03 | no |
| Bi 4f | F1-1 | Bi4 | 1 | BiF5 | -0.05 ± <0.01 | -0.03 | no |
| Bi 4f | F1-1 | Bi5 | 1 | BiF5 | -0.07 ± 0.01 | -0.06 | no |
| Bi 4f | F1-1 | Bi6 | 1 | BiF5 | -0.06 ± 0.01 | -0.05 | no |

The spacing of two elements' lines needs no valence top, and no correction for images while both holes stay compact, so its change from a competing phase is the surer mark. Its error bar is how much the same change, taken from the depths alone, differs in LAK.

| Lines | Phase | Competing phase | Difference of the mean sums (eV) | The same in the competing phase (eV) | Change (eV) |
| --- | --- | --- | --- | --- | --- |
| Sb 3d − F 1s | F1-3 | TaSbF10 | -99.010 | -99.521 | +0.51 ± <0.01 |
| Sb 3d − F 1s | F1-1 | TaSbF10 | -98.988 | -99.521 | +0.53 ± 0.01 |
| Ta 4f − F 1s | F1-3 | TaSbF10 | -13.984 | -14.305 | +0.32 ± 0.02 |
| Bi 4f − F 1s | F1-3 | BiF5 | -116.582 | -116.528 | -0.05 ± <0.01 |
| Bi 4f − F 1s | F1-1 | BiF5 | -116.637 | -116.528 | -0.11 ± <0.01 |
| Ta 4f − Sb 3d | F1-3 | TaSbF10 | 85.026 | 85.216 | -0.19 ± 0.01 |

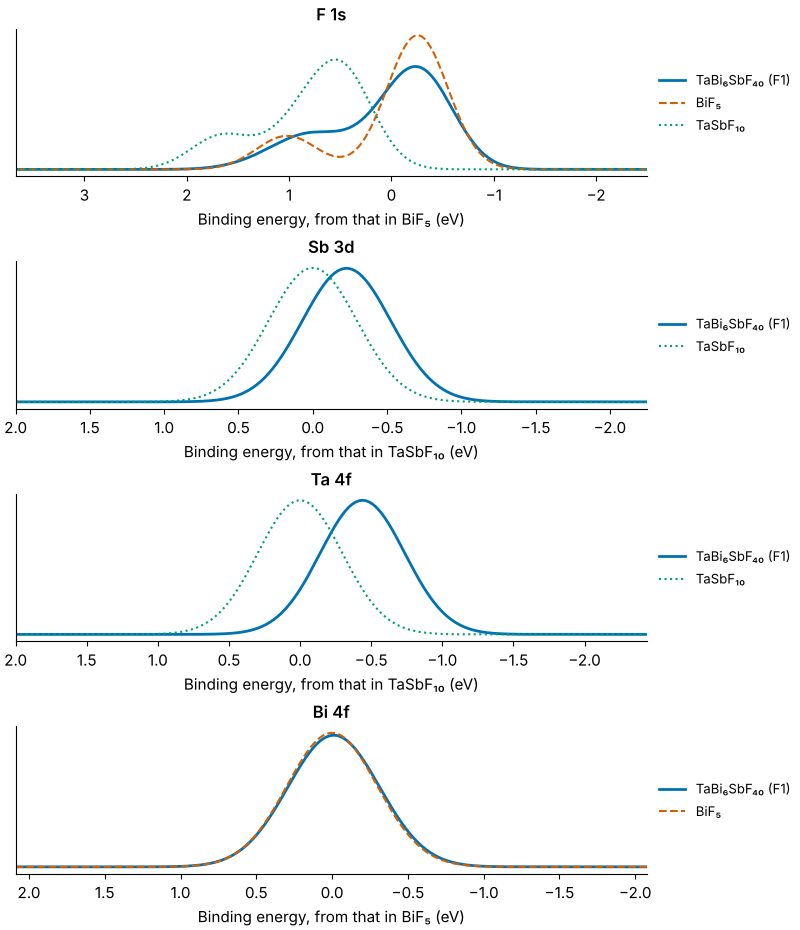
The core-level photoemission lines of TaBi6SbF40 (F1) and of its competing phases, with a core hole, in r²SCAN. Each crystal's energies are counted from its own valence top, or Fermi level if it has no gap, so unless both are metals, an offset between two crystals' lines includes the difference between those zeros. Each panel's zero is the mean line of the phase that its axis names. Lines are drawn 0.7 eV wide, without spin–orbit partners or satellites.

### Wall times

Each is the whole time from the start to the converged result. Like runs can differ several times over from one machine to another.

```
VASP, r²SCAN, core levels, TaBi6SbF40 (F1-3), 48 atoms, 500 eV, 3×3×3 k-points: 19.6 min on 16 virtual CPU cores (AMD EPYC)
VASP, LAK, core levels, TaBi6SbF40 (F1-3), 48 atoms, 500 eV, 3×3×3 k-points: 25.3 min on 16 virtual CPU cores (AMD EPYC)
VASP, r²SCAN, permittivity, TaBi6SbF40 (F1-3), 48 atoms, 450 eV, 4×4×3 k-points: 31.9 min on 16 virtual CPU cores (AMD EPYC)
VASP, r²SCAN, ground state, a hole in F2's 1s and its K edge, TaBi6SbF40 (F1-3), 48 atoms, 450 eV, 2×2×2 k-points, then 544 bands on 3×3×3: 12.5 min on 16 virtual CPU cores (AMD EPYC)
VASP, r²SCAN, ground state, a hole in F5's 1s and its K edge, TaBi6SbF40 (F1-3), 48 atoms, 450 eV, 2×2×2 k-points, then 544 bands on 3×3×3: 6.4 min on 16 virtual CPU cores (AMD EPYC)
VASP, r²SCAN, ground state, a hole in F14's 1s and its K edge, TaBi6SbF40 (F1-3), 48 atoms, 450 eV, 2×2×2 k-points, then 544 bands on 3×3×3: 10.6 min on 16 virtual CPU cores (Intel(R) Xeon(R) Processor @ 2.80GHz)
VASP, r²SCAN, ground state, a hole in F15's 1s and its K edge, TaBi6SbF40 (F1-3), 48 atoms, 450 eV, 2×2×2 k-points, then 544 bands on 3×3×3: 10.6 min on 16 virtual CPU cores (Intel(R) Xeon(R) Processor)
VASP, r²SCAN, ground state, a hole in F16's 1s and its K edge, TaBi6SbF40 (F1-3), 48 atoms, 450 eV, 2×2×2 k-points, then 544 bands on 3×3×3: 11.7 min on 16 virtual CPU cores (AMD EPYC)
VASP, r²SCAN, ground state, a hole in F18's 1s and its K edge, TaBi6SbF40 (F1-3), 48 atoms, 450 eV, 2×2×2 k-points, then 544 bands on 3×3×3: 9.3 min on 16 virtual CPU cores (AMD EPYC)
VASP, r²SCAN, ground state, a hole in F20's 1s and its K edge, TaBi6SbF40 (F1-3), 48 atoms, 450 eV, 2×2×2 k-points, then 544 bands on 3×3×3: 10.8 min on 16 virtual CPU cores (AMD EPYC)
VASP, r²SCAN, ground state, a hole in F21's 1s and its K edge, TaBi6SbF40 (F1-3), 48 atoms, 450 eV, 2×2×2 k-points, then 544 bands on 3×3×3: 10.5 min on 16 virtual CPU cores (Intel(R) Xeon(R) Processor)
VASP, r²SCAN, ground state and a hole in Sb1's 3d, TaBi6SbF40 (F1-3), 48 atoms, 450 eV, 2×2×2 k-points: 6.6 min on 16 virtual CPU cores (AMD EPYC)
VASP, r²SCAN, ground state and a hole in Ta1's 4f, TaBi6SbF40 (F1-3), 48 atoms, 450 eV, 2×2×2 k-points: 42.4 min on 16 virtual CPU cores (Intel(R) Xeon(R) Processor @ 2.80GHz)
VASP, r²SCAN, ground state and a hole in Bi3's 4f, TaBi6SbF40 (F1-3), 48 atoms, 450 eV, 2×2×2 k-points: 4.6 min on 16 virtual CPU cores (AMD EPYC)
VASP, r²SCAN, ground state and a hole in Bi4's 4f, TaBi6SbF40 (F1-3), 48 atoms, 450 eV, 2×2×2 k-points: 4.7 min on 16 virtual CPU cores (AMD EPYC)
VASP, r²SCAN, core levels, TaBi6SbF40 (F1-1), 48 atoms, 500 eV, 3×3×3 k-points: 22.4 min on 16 virtual CPU cores (Intel(R) Xeon(R) Processor @ 2.80GHz)
VASP, LAK, core levels, TaBi6SbF40 (F1-1), 48 atoms, 500 eV, 3×3×3 k-points: 19.1 min on 16 virtual CPU cores (AMD EPYC)
VASP, r²SCAN, permittivity, TaBi6SbF40 (F1-1), 48 atoms, 450 eV, 4×4×3 k-points: 34.1 min on 16 virtual CPU cores (Intel(R) Xeon(R) Processor @ 2.80GHz)
VASP, r²SCAN, ground state, a hole in F1's 1s and its K edge, TaBi6SbF40 (F1-1), 48 atoms, 450 eV, 2×2×2 k-points, then 544 bands on 3×3×3: 10.2 min on 16 virtual CPU cores (AMD EPYC)
VASP, r²SCAN, ground state, a hole in F9's 1s and its K edge, TaBi6SbF40 (F1-1), 48 atoms, 450 eV, 2×2×2 k-points, then 544 bands on 3×3×3: 10.3 min on 16 virtual CPU cores (AMD EPYC)
VASP, r²SCAN, ground state, a hole in F12's 1s and its K edge, TaBi6SbF40 (F1-1), 48 atoms, 450 eV, 2×2×2 k-points, then 544 bands on 3×3×3: 10.5 min on 16 virtual CPU cores (AMD EPYC)
VASP, r²SCAN, ground state, a hole in F18's 1s and its K edge, TaBi6SbF40 (F1-1), 48 atoms, 450 eV, 2×2×2 k-points, then 544 bands on 3×3×3: 9.8 min on 16 virtual CPU cores (AMD EPYC)
VASP, r²SCAN, ground state, a hole in F24's 1s and its K edge, TaBi6SbF40 (F1-1), 48 atoms, 450 eV, 2×2×2 k-points, then 544 bands on 3×3×3: 10.5 min on 16 virtual CPU cores (AMD EPYC)
VASP, r²SCAN, ground state, a hole in F27's 1s and its K edge, TaBi6SbF40 (F1-1), 48 atoms, 450 eV, 2×2×2 k-points, then 544 bands on 3×3×3: 8.6 min on 16 virtual CPU cores (AMD EPYC)
VASP, r²SCAN, ground state, a hole in F36's 1s and its K edge, TaBi6SbF40 (F1-1), 48 atoms, 450 eV, 2×2×2 k-points, then 544 bands on 3×3×3: 9.0 min on 16 virtual CPU cores (AMD EPYC)
VASP, r²SCAN, ground state, a hole in F40's 1s and its K edge, TaBi6SbF40 (F1-1), 48 atoms, 450 eV, 2×2×2 k-points, then 544 bands on 3×3×3: 8.6 min on 16 virtual CPU cores (Intel(R) Xeon(R) Processor)
VASP, r²SCAN, ground state and a hole in Sb1's 3d, TaBi6SbF40 (F1-1), 48 atoms, 450 eV, 2×2×2 k-points: 5.1 min on 16 virtual CPU cores (Intel(R) Xeon(R) Processor)
VASP, r²SCAN, ground state and a hole in Bi1's 4f, TaBi6SbF40 (F1-1), 48 atoms, 450 eV, 2×2×2 k-points: 4.6 min on 16 virtual CPU cores (AMD EPYC)
VASP, r²SCAN, ground state and a hole in Bi2's 4f, TaBi6SbF40 (F1-1), 48 atoms, 450 eV, 2×2×2 k-points: 4.0 min on 16 virtual CPU cores (Intel(R) Xeon(R) Processor)
VASP, r²SCAN, core levels, BiF5, 6 atoms, 500 eV, 7×5×5 k-points: 0.70 min on 16 virtual CPU cores (AMD EPYC)
VASP, LAK, core levels, BiF5, 6 atoms, 500 eV, 7×5×5 k-points: 0.78 min on 16 virtual CPU cores (AMD EPYC)
VASP, r²SCAN, permittivity, BiF5, 6 atoms, 450 eV, 8×6×6 k-points: 1.9 min on 16 virtual CPU cores (AMD EPYC)
VASP, r²SCAN, ground state, a hole in F1's 1s and its K edge, BiF5, 48 atoms, 450 eV, 2×2×2 k-points, then 544 bands on 3×3×3: 8.3 min on 16 virtual CPU cores (Intel(R) Xeon(R) Processor @ 2.80GHz)
VASP, r²SCAN, ground state, a hole in F2's 1s and its K edge, BiF5, 48 atoms, 450 eV, 2×2×2 k-points, then 544 bands on 3×3×3: 5.9 min on 16 virtual CPU cores (Intel(R) Xeon(R) Processor @ 2.80GHz)
VASP, r²SCAN, ground state and a hole in Bi1's 4f, BiF5, 48 atoms, 450 eV, 2×2×2 k-points: 4.5 min on 16 virtual CPU cores (Intel(R) Xeon(R) Processor @ 2.80GHz)
VASP, r²SCAN, core levels, TaSbF10, 24 atoms, 500 eV, 5×3×3 k-points: 4.6 min on 16 virtual CPU cores (AMD EPYC)
VASP, LAK, core levels, TaSbF10, 24 atoms, 500 eV, 5×3×3 k-points: 5.5 min on 16 virtual CPU cores (AMD EPYC)
VASP, r²SCAN, permittivity, TaSbF10, 24 atoms, 450 eV, 4×3×3 k-points: 6.0 min on 16 virtual CPU cores (AMD EPYC)
VASP, r²SCAN, ground state, a hole in F1's 1s and its K edge, TaSbF10, 72 atoms, 450 eV, 2×2×2 k-points, then 848 bands on 3×3×3: 29.4 min on 16 virtual CPU cores (AMD EPYC)
VASP, r²SCAN, ground state, a hole in F6's 1s and its K edge, TaSbF10, 72 atoms, 450 eV, 2×2×2 k-points, then 848 bands on 3×3×3: 31.2 min on 16 virtual CPU cores (AMD EPYC)
VASP, r²SCAN, ground state, a hole in F7's 1s and its K edge, TaSbF10, 72 atoms, 450 eV, 2×2×2 k-points, then 848 bands on 3×3×3: 26.1 min on 16 virtual CPU cores (AMD EPYC)
VASP, r²SCAN, ground state, a hole in F9's 1s and its K edge, TaSbF10, 72 atoms, 450 eV, 2×2×2 k-points, then 848 bands on 3×3×3: 30.2 min on 16 virtual CPU cores (AMD EPYC)
VASP, r²SCAN, ground state and a hole in Sb1's 3d, TaSbF10, 72 atoms, 450 eV, 2×2×2 k-points: 10.6 min on 16 virtual CPU cores (AMD EPYC)
VASP, r²SCAN, ground state and a hole in Ta1's 4f, TaSbF10, 72 atoms, 450 eV, 2×2×2 k-points: 30.2 min on 16 virtual CPU cores (AMD EPYC)
```

## Valence photoemission of TaBi6SbF40, polymorph F1

An X-ray ejects a valence electron from close to a nucleus, where its orbital is much as in the free atom. So the spectrum is the density of filled states, with each element's s, p, d and f parts weighted by that atomic shell's cross-section: I(E) = Σ (σ/s) × D(E), with s the share that is explained below. The weights fall at different rates as the photons harden, so two photon energies tell the orbitals apart.

The states are from r²SCAN, at a cutoff of 500 eV, on the structure that r²SCAN+rVV10 relaxed, and are repeated in LAK, a meta-GGA of another design, for an error bar. Their energies are Kohn–Sham levels, which put localised bands at too small a binding energy. Spin–orbit splitting, satellites, lifetimes and the angle of emission are left out. Spectra are broadened to 0.6 eV at half height.

A cross-section is for a whole electron, while D(E) counts only the part of each state that lies inside the atoms' spheres. So each cross-section is divided by the share of the free atom's orbital that lies inside the same sphere. That is rough where the share is small, as for a cation's empty outer shells.

Nothing bound by more than 34 eV is shown. That limit cuts through these bands, whose peaks may be missing or too low: Ta p in F1-3, Ta p in F1-1, Ta p in TaSbF10. The line of Ta 4f is missing too, since that shell is frozen, though it would lie among these bands and could be the tallest.

Orderings of polymorph F1: F1-3, Cm, 48 atoms, standing for orderings with 36% of the polymorph's weight at 300 K; F1-1, P1, 48 atoms, standing for orderings with 28% of the polymorph's weight at 300 K.

For reference, BiF5 and TaSbF10 are relaxed in the same way and put through the same calculation. They made up the lowest mixture of competing phases at 0 K in the learned potential of the structure search. DFT may favour another mixture, so a sample that split could hold other phases, with other spectra.

The cross-sections are calculated for free atoms in their ground configurations, in the Hartree–Fock–Slater model, without relativity. For each electron of a shell l they are σ = (4π²αω/3)[l R(l − 1)² + (l + 1) R(l + 1)²]/(2l + 1), with R the radial dipole integral to the continuum. Each orbital is given the cross-section of the element's outermost shell of that kind. Where the filled s or p shell beneath is in the valence too, states within 6 eV of that deep band's peak are given the deep shell's cross-section instead. A d or f part with no such shell in the valence is mostly the neighbours' tails, and gets no weight.

| Shell | Level in the free atom (eV) | Barns per electron at 1.5 keV | Barns per electron at 6 keV | Radius set for the sphere (Å) | Share inside it |
| --- | --- | --- | --- | --- | --- |
| F 2s | -35.9 | 1400 | 29.8 | 0.85 | 0.908 |
| F 2p | -17.0 | 126 | 0.679 | 0.85 | 0.846 |
| Sb 5s | -14.9 | 737 | 50.7 | 1.39 | 0.737 |
| Sb 5p | -7.3 | 516 | 23.3 | 1.39 | 0.503 |
| Sb 4d | -43.0 | 4230 | 58.2 | 1.39 | 0.998 |
| Ta 6s | -6.4 | 252 | 19.2 | 1.45 | 0.276 |
| Ta 6p | -3.3 | 106 | 7.02 | 1.45 | 0.0776 |
| Ta 5d | -8.0 | 1380 | 42.3 | 1.45 | 0.845 |
| Bi 6s | -14.2 | 660 | 51.4 | 1.45 | 0.723 |
| Bi 6p | -7.0 | 434 | 31.8 | 1.45 | 0.48 |
| Bi 5d | -37.7 | 4270 | 174 | 1.45 | 0.995 |

### TaBi6SbF40, polymorph F1, ordering F1-3

In r²SCAN, on a 4×4×3 mesh, the highest filled level is at -2.5114 eV. The settings and the last cycles are below, and then, as a sample of VASP's projections, those of the highest filled band at the first k-point. The atoms are 40 F, 1 Sb, 1 Ta, 6 Bi, in that order.

```
ENCUT = 500
ISMEAR = 0
SIGMA = 0.03
METAGGA = R2SCAN
LORBIT = 1
RWIGS = 0.85 1.39 1.45 1.45

       N       E                     dE             d eps       ncg     rms          rms(c)
DAV:   7    -0.655874450606E+03   -0.17906E-03   -0.25017E-04 14904   0.174E-01    0.145E-01
DAV:   8    -0.655874420072E+03    0.30534E-04   -0.33139E-05  9560   0.107E-01
   1 F= -.65587442E+03 E0= -.65587442E+03  d E =-.637129E-81

band   205 # energy   -2.53476017 # occ.  2.00000000
ion      s     py     pz     px    dxy    dyz    dz2    dxz  x2-y2  fy3x2   fxyz   fyz2    fz3   fxz2   fzx2    fx3    tot
    1  0.000  0.000  0.001  0.000  0.000  0.000  0.000  0.000  0.000  0.000  0.000  0.000  0.000  0.000  0.000  0.000  0.001
    2  0.000  0.000  0.000  0.000  0.000  0.000  0.000  0.000  0.000  0.000  0.000  0.000  0.000  0.000  0.000  0.000  0.000
    3  0.000  0.001  0.008  0.021  0.000  0.000  0.000  0.000  0.000  0.000  0.000  0.000  0.000  0.000  0.000  0.000  0.030
    4  0.000  0.010  0.001  0.003  0.000  0.000  0.000  0.000  0.000  0.000  0.000  0.000  0.000  0.000  0.000  0.000  0.013
    5  0.000  0.006  0.001  0.001  0.000  0.000  0.000  0.000  0.000  0.000  0.000  0.000  0.000  0.000  0.000  0.000  0.009
    6  0.000  0.000  0.001  0.000  0.000  0.000  0.000  0.000  0.000  0.000  0.000  0.000  0.000  0.000  0.000  0.000  0.001
    7  0.000  0.007  0.016  0.014  0.000  0.000  0.000  0.000  0.000  0.000  0.000  0.000  0.000  0.000  0.000  0.000  0.037
    8  0.000  0.002  0.020  0.000  0.000  0.000  0.000  0.000  0.000  0.000  0.000  0.000  0.000  0.000  0.000  0.000  0.022
    9  0.000  0.003  0.001  0.003  0.000  0.000  0.000  0.000  0.000  0.000  0.000  0.000  0.000  0.000  0.000  0.000  0.007
   10  0.000  0.001  0.000  0.001  0.000  0.000  0.000  0.000  0.000  0.000  0.000  0.000  0.000  0.000  0.000  0.000  0.002
   11  0.000  0.005  0.003  0.001  0.000  0.000  0.000  0.000  0.000  0.000  0.000  0.000  0.000  0.000  0.000  0.000  0.009
   12  0.000  0.000  0.000  0.015  0.000  0.000  0.000  0.000  0.000  0.000  0.000  0.000  0.000  0.000  0.000  0.000  0.015
   13  0.000  0.013  0.071  0.004  0.000  0.000  0.000  0.000  0.000  0.000  0.000  0.000  0.000  0.000  0.000  0.000  0.088
   14  0.000  0.002  0.000  0.003  0.000  0.000  0.000  0.000  0.000  0.000  0.000  0.000  0.000  0.000  0.000  0.000  0.005
   15  0.000  0.002  0.000  0.004  0.000  0.000  0.000  0.000  0.000  0.000  0.000  0.000  0.000  0.000  0.000  0.000  0.005
   16  0.000  0.000  0.000  0.001  0.000  0.000  0.000  0.000  0.000  0.000  0.000  0.000  0.000  0.000  0.000  0.000  0.001
   17  0.000  0.000  0.002  0.000  0.000  0.000  0.000  0.000  0.000  0.000  0.000  0.000  0.000  0.000  0.000  0.000  0.003
   18  0.000  0.000  0.001  0.000  0.000  0.000  0.000  0.000  0.000  0.000  0.000  0.000  0.000  0.000  0.000  0.000  0.001
   19  0.000  0.018  0.010  0.001  0.000  0.000  0.000  0.000  0.000  0.000  0.000  0.000  0.000  0.000  0.000  0.000  0.029
   20  0.000  0.001  0.005  0.000  0.000  0.000  0.000  0.000  0.000  0.000  0.000  0.000  0.000  0.000  0.000  0.000  0.006
   21  0.000  0.060  0.025  0.001  0.000  0.000  0.000  0.000  0.000  0.000  0.000  0.000  0.000  0.000  0.000  0.000  0.085
   22  0.000  0.000  0.002  0.008  0.000  0.000  0.000  0.000  0.000  0.000  0.000  0.000  0.000  0.000  0.000  0.000  0.010
   23  0.000  0.000  0.004  0.001  0.000  0.000  0.000  0.000  0.000  0.000  0.000  0.000  0.000  0.000  0.000  0.000  0.006
   24  0.000  0.000  0.000  0.000  0.000  0.000  0.000  0.000  0.000  0.000  0.000  0.000  0.000  0.000  0.000  0.000  0.000
   25  0.000  0.000  0.000  0.000  0.000  0.000  0.000  0.000  0.000  0.000  0.000  0.000  0.000  0.000  0.000  0.000  0.001
   26  0.000  0.013  0.000  0.031  0.000  0.000  0.000  0.000  0.000  0.000  0.000  0.000  0.000  0.000  0.000  0.000  0.044
   27  0.000  0.001  0.001  0.001  0.000  0.000  0.000  0.000  0.000  0.000  0.000  0.000  0.000  0.000  0.000  0.000  0.002
   28  0.000  0.018  0.000  0.010  0.000  0.000  0.000  0.000  0.000  0.000  0.000  0.000  0.000  0.000  0.000  0.000  0.028
   29  0.000  0.000  0.001  0.000  0.000  0.000  0.000  0.000  0.000  0.000  0.000  0.000  0.000  0.000  0.000  0.000  0.001
   30  0.000  0.001  0.000  0.026  0.000  0.000  0.000  0.000  0.000  0.000  0.000  0.000  0.000  0.000  0.000  0.000  0.027
   31  0.000  0.002  0.020  0.040  0.000  0.000  0.000  0.000  0.000  0.000  0.000  0.000  0.000  0.000  0.000  0.000  0.063
   32  0.000  0.031  0.013  0.000  0.000  0.000  0.000  0.000  0.000  0.000  0.000  0.000  0.000  0.000  0.000  0.000  0.045
   33  0.000  0.001  0.000  0.002  0.000  0.000  0.000  0.000  0.000  0.000  0.000  0.000  0.000  0.000  0.000  0.000  0.003
   34  0.000  0.001  0.002  0.000  0.000  0.000  0.000  0.000  0.000  0.000  0.000  0.000  0.000  0.000  0.000  0.000  0.003
   35  0.000  0.031  0.000  0.076  0.000  0.000  0.000  0.000  0.000  0.000  0.000  0.000  0.000  0.000  0.000  0.000  0.107
   36  0.000  0.000  0.000  0.000  0.000  0.000  0.000  0.000  0.000  0.000  0.000  0.000  0.000  0.000  0.000  0.000  0.000
   37  0.000  0.000  0.000  0.000  0.000  0.000  0.000  0.000  0.000  0.000  0.000  0.000  0.000  0.000  0.000  0.000  0.000
   38  0.000  0.009  0.061  0.005  0.000  0.000  0.000  0.000  0.000  0.000  0.000  0.000  0.000  0.000  0.000  0.000  0.076
   39  0.000  0.000  0.000  0.000  0.000  0.000  0.000  0.000  0.000  0.000  0.000  0.000  0.000  0.000  0.000  0.000  0.000
   40  0.000  0.001  0.015  0.001  0.000  0.000  0.000  0.000  0.000  0.000  0.000  0.000  0.000  0.000  0.000  0.000  0.017
   41  0.000  0.000  0.000  0.000  0.000  0.000  0.000  0.000  0.000  0.001  0.000  0.000  0.000  0.000  0.001  0.000  0.002
   42  0.000  0.000  0.000  0.000  0.000  0.000  0.000  0.000  0.000  0.000  0.000  0.000  0.000  0.000  0.000  0.000  0.000
   43  0.000  0.000  0.000  0.000  0.000  0.000  0.000  0.000  0.000  0.000  0.000  0.000  0.000  0.000  0.000  0.000  0.001
   44  0.000  0.000  0.000  0.000  0.000  0.000  0.000  0.000  0.000  0.001  0.000  0.000  0.000  0.000  0.000  0.000  0.001
   45  0.000  0.000  0.000  0.000  0.000  0.000  0.000  0.000  0.000  0.000  0.000  0.000  0.000  0.000  0.000  0.000  0.001
   46  0.000  0.000  0.000  0.000  0.000  0.000  0.000  0.000  0.000  0.000  0.000  0.000  0.000  0.000  0.000  0.000  0.001
   47  0.000  0.000  0.000  0.000  0.001  0.000  0.000  0.000  0.000  0.001  0.000  0.000  0.000  0.000  0.000  0.000  0.003
   48  0.000  0.000  0.000  0.000  0.001  0.000  0.000  0.000  0.000  0.001  0.000  0.000  0.000  0.000  0.000  0.000  0.003
tot    0.000  0.243  0.286  0.277  0.003  0.000  0.001  0.000  0.001  0.003  0.000  0.000  0.000  0.001  0.002  0.000  0.818
```

In LAK, on a 4×4×3 mesh, the highest filled level is at -2.4732 eV. The settings and the last cycles are below, and then, as a sample of VASP's projections, those of the highest filled band at the first k-point. The atoms are 40 F, 1 Sb, 1 Ta, 6 Bi, in that order.

```
ENCUT = 500
ISMEAR = 0
SIGMA = 0.03
METAGGA = LAK
LORBIT = 1
RWIGS = 0.85 1.39 1.45 1.45

       N       E                     dE             d eps       ncg     rms          rms(c)
DAV:  13     0.233535062438E+03    0.64760E-04   -0.20924E-04 12104   0.640E-02    0.303E-02
DAV:  14     0.233535058488E+03   -0.39504E-05   -0.24019E-05  7656   0.726E-02
   1 F= 0.23353506E+03 E0= 0.23353506E+03  d E =-.444921-164

band   205 # energy   -2.49894680 # occ.  2.00000000
ion      s     py     pz     px    dxy    dyz    dz2    dxz  x2-y2  fy3x2   fxyz   fyz2    fz3   fxz2   fzx2    fx3    tot
    1  0.000  0.000  0.001  0.000  0.000  0.000  0.000  0.000  0.000  0.000  0.000  0.000  0.000  0.000  0.000  0.000  0.001
    2  0.000  0.000  0.000  0.000  0.000  0.000  0.000  0.000  0.000  0.000  0.000  0.000  0.000  0.000  0.000  0.000  0.000
    3  0.000  0.001  0.007  0.020  0.000  0.000  0.000  0.000  0.000  0.000  0.000  0.000  0.000  0.000  0.000  0.000  0.028
    4  0.000  0.009  0.001  0.003  0.000  0.000  0.000  0.000  0.000  0.000  0.000  0.000  0.000  0.000  0.000  0.000  0.013
    5  0.000  0.006  0.001  0.002  0.000  0.000  0.000  0.000  0.000  0.000  0.000  0.000  0.000  0.000  0.000  0.000  0.009
    6  0.000  0.000  0.001  0.000  0.000  0.000  0.000  0.000  0.000  0.000  0.000  0.000  0.000  0.000  0.000  0.000  0.001
    7  0.000  0.009  0.020  0.016  0.000  0.000  0.000  0.000  0.000  0.000  0.000  0.000  0.000  0.000  0.000  0.000  0.044
    8  0.000  0.002  0.023  0.000  0.000  0.000  0.000  0.000  0.000  0.000  0.000  0.000  0.000  0.000  0.000  0.000  0.025
    9  0.000  0.002  0.001  0.003  0.000  0.000  0.000  0.000  0.000  0.000  0.000  0.000  0.000  0.000  0.000  0.000  0.006
   10  0.000  0.002  0.000  0.000  0.000  0.000  0.000  0.000  0.000  0.000  0.000  0.000  0.000  0.000  0.000  0.000  0.002
   11  0.000  0.005  0.003  0.001  0.000  0.000  0.000  0.000  0.000  0.000  0.000  0.000  0.000  0.000  0.000  0.000  0.009
   12  0.000  0.000  0.000  0.017  0.000  0.000  0.000  0.000  0.000  0.000  0.000  0.000  0.000  0.000  0.000  0.000  0.017
   13  0.000  0.014  0.070  0.004  0.000  0.000  0.000  0.000  0.000  0.000  0.000  0.000  0.000  0.000  0.000  0.000  0.088
   14  0.000  0.002  0.000  0.003  0.000  0.000  0.000  0.000  0.000  0.000  0.000  0.000  0.000  0.000  0.000  0.000  0.005
   15  0.000  0.002  0.000  0.004  0.000  0.000  0.000  0.000  0.000  0.000  0.000  0.000  0.000  0.000  0.000  0.000  0.005
   16  0.000  0.000  0.000  0.001  0.000  0.000  0.000  0.000  0.000  0.000  0.000  0.000  0.000  0.000  0.000  0.000  0.001
   17  0.000  0.000  0.002  0.000  0.000  0.000  0.000  0.000  0.000  0.000  0.000  0.000  0.000  0.000  0.000  0.000  0.003
   18  0.000  0.000  0.001  0.000  0.000  0.000  0.000  0.000  0.000  0.000  0.000  0.000  0.000  0.000  0.000  0.000  0.001
   19  0.000  0.018  0.009  0.001  0.000  0.000  0.000  0.000  0.000  0.000  0.000  0.000  0.000  0.000  0.000  0.000  0.027
   20  0.000  0.001  0.004  0.000  0.000  0.000  0.000  0.000  0.000  0.000  0.000  0.000  0.000  0.000  0.000  0.000  0.005
   21  0.000  0.070  0.026  0.001  0.000  0.000  0.000  0.000  0.000  0.000  0.000  0.000  0.000  0.000  0.000  0.000  0.097
   22  0.000  0.000  0.001  0.009  0.000  0.000  0.000  0.000  0.000  0.000  0.000  0.000  0.000  0.000  0.000  0.000  0.010
   23  0.000  0.000  0.003  0.001  0.000  0.000  0.000  0.000  0.000  0.000  0.000  0.000  0.000  0.000  0.000  0.000  0.005
   24  0.000  0.000  0.000  0.000  0.000  0.000  0.000  0.000  0.000  0.000  0.000  0.000  0.000  0.000  0.000  0.000  0.000
   25  0.000  0.000  0.000  0.000  0.000  0.000  0.000  0.000  0.000  0.000  0.000  0.000  0.000  0.000  0.000  0.000  0.001
   26  0.000  0.011  0.000  0.028  0.000  0.000  0.000  0.000  0.000  0.000  0.000  0.000  0.000  0.000  0.000  0.000  0.040
   27  0.000  0.001  0.001  0.001  0.000  0.000  0.000  0.000  0.000  0.000  0.000  0.000  0.000  0.000  0.000  0.000  0.002
   28  0.000  0.017  0.000  0.011  0.000  0.000  0.000  0.000  0.000  0.000  0.000  0.000  0.000  0.000  0.000  0.000  0.029
   29  0.000  0.000  0.001  0.000  0.000  0.000  0.000  0.000  0.000  0.000  0.000  0.000  0.000  0.000  0.000  0.000  0.001
   30  0.000  0.000  0.000  0.026  0.000  0.000  0.000  0.000  0.000  0.000  0.000  0.000  0.000  0.000  0.000  0.000  0.027
   31  0.000  0.002  0.019  0.037  0.000  0.000  0.000  0.000  0.000  0.000  0.000  0.000  0.000  0.000  0.000  0.000  0.057
   32  0.000  0.036  0.016  0.000  0.000  0.000  0.000  0.000  0.000  0.000  0.000  0.000  0.000  0.000  0.000  0.000  0.052
   33  0.000  0.001  0.000  0.002  0.000  0.000  0.000  0.000  0.000  0.000  0.000  0.000  0.000  0.000  0.000  0.000  0.004
   34  0.000  0.001  0.002  0.000  0.000  0.000  0.000  0.000  0.000  0.000  0.000  0.000  0.000  0.000  0.000  0.000  0.003
   35  0.000  0.027  0.000  0.072  0.000  0.000  0.000  0.000  0.000  0.000  0.000  0.000  0.000  0.000  0.000  0.000  0.100
   36  0.000  0.000  0.000  0.000  0.000  0.000  0.000  0.000  0.000  0.000  0.000  0.000  0.000  0.000  0.000  0.000  0.000
   37  0.000  0.000  0.000  0.000  0.000  0.000  0.000  0.000  0.000  0.000  0.000  0.000  0.000  0.000  0.000  0.000  0.000
   38  0.000  0.008  0.054  0.005  0.000  0.000  0.000  0.000  0.000  0.000  0.000  0.000  0.000  0.000  0.000  0.000  0.067
   39  0.000  0.000  0.000  0.000  0.000  0.000  0.000  0.000  0.000  0.000  0.000  0.000  0.000  0.000  0.000  0.000  0.000
   40  0.000  0.001  0.014  0.001  0.000  0.000  0.000  0.000  0.000  0.000  0.000  0.000  0.000  0.000  0.000  0.000  0.016
   41  0.000  0.000  0.000  0.000  0.000  0.000  0.000  0.000  0.000  0.000  0.000  0.000  0.000  0.000  0.001  0.000  0.002
   42  0.000  0.000  0.000  0.000  0.000  0.000  0.000  0.000  0.000  0.000  0.000  0.000  0.000  0.000  0.000  0.000  0.000
   43  0.000  0.000  0.000  0.000  0.000  0.000  0.000  0.000  0.000  0.000  0.000  0.000  0.000  0.000  0.000  0.000  0.001
   44  0.000  0.000  0.000  0.000  0.000  0.000  0.000  0.000  0.000  0.001  0.000  0.000  0.000  0.000  0.000  0.000  0.001
   45  0.000  0.000  0.000  0.000  0.000  0.000  0.000  0.000  0.000  0.000  0.000  0.000  0.000  0.000  0.000  0.000  0.001
   46  0.000  0.000  0.000  0.000  0.000  0.000  0.000  0.000  0.000  0.000  0.000  0.000  0.000  0.000  0.000  0.000  0.001
   47  0.000  0.000  0.000  0.000  0.001  0.000  0.001  0.000  0.000  0.001  0.000  0.000  0.000  0.000  0.000  0.000  0.003
   48  0.000  0.000  0.000  0.000  0.001  0.000  0.000  0.000  0.000  0.001  0.000  0.000  0.000  0.000  0.000  0.000  0.003
tot    0.000  0.252  0.281  0.271  0.003  0.000  0.001  0.001  0.001  0.003  0.000  0.000  0.000  0.001  0.002  0.000  0.817
```

The filled states of r²SCAN, per eV and atom, summed from VASP's projections with a Gaussian of standard deviation 0.15 eV, and the two spectra in barns per eV and atom, are below. Rows with next to no filled states are left out.

| Binding energy (eV) | F s | F p | Sb s | Sb p | Sb d | Ta s | Ta p | Ta d | Ta f | Bi s | Bi p | Bi d | Bi f | At 1.5 keV | At 6 keV |
| --- | --- | --- | --- | --- | --- | --- | --- | --- | --- | --- | --- | --- | --- | --- | --- |
| -0.4 | 0.000 | 0.005 | 0.000 | 0.000 | 0.000 | 0.000 | 0.000 | 0.000 | 0.000 | 0.000 | 0.000 | 0.000 | 0.000 | 17.7 | 0.198 |
| -0.2 | 0.000 | 0.143 | 0.000 | 0.000 | 0.000 | 0.000 | 0.000 | 0.000 | 0.000 | 0.000 | 0.000 | 0.001 | 0.001 | 69.6 | 0.802 |
| 0.0 | 0.000 | 0.888 | 0.000 | 0.000 | 0.001 | 0.000 | 0.000 | 0.000 | 0.001 | 0.000 | 0.001 | 0.005 | 0.007 | 168 | 2.01 |
| 0.2 | 0.000 | 1.745 | 0.000 | 0.000 | 0.002 | 0.000 | 0.001 | 0.001 | 0.003 | 0.000 | 0.002 | 0.012 | 0.014 | 268 | 3.42 |
| 0.4 | 0.001 | 1.718 | 0.000 | 0.000 | 0.002 | 0.000 | 0.002 | 0.002 | 0.004 | 0.000 | 0.002 | 0.014 | 0.015 | 321 | 4.55 |
| 0.6 | 0.002 | 1.505 | 0.000 | 0.000 | 0.002 | 0.000 | 0.003 | 0.002 | 0.004 | 0.000 | 0.004 | 0.019 | 0.014 | 342 | 5.62 |
| 0.8 | 0.002 | 1.499 | 0.000 | 0.001 | 0.004 | 0.000 | 0.004 | 0.002 | 0.004 | 0.001 | 0.006 | 0.026 | 0.014 | 359 | 6.72 |
| 1.0 | 0.003 | 1.377 | 0.000 | 0.001 | 0.005 | 0.000 | 0.003 | 0.002 | 0.004 | 0.001 | 0.008 | 0.031 | 0.013 | 363 | 7.42 |
| 1.2 | 0.003 | 1.181 | 0.000 | 0.001 | 0.006 | 0.000 | 0.003 | 0.002 | 0.003 | 0.001 | 0.009 | 0.030 | 0.012 | 341 | 7.36 |
| 1.4 | 0.003 | 1.005 | 0.000 | 0.001 | 0.006 | 0.000 | 0.003 | 0.003 | 0.003 | 0.001 | 0.010 | 0.025 | 0.010 | 299 | 6.64 |
| 1.6 | 0.003 | 0.799 | 0.000 | 0.002 | 0.005 | 0.000 | 0.003 | 0.003 | 0.003 | 0.001 | 0.011 | 0.018 | 0.008 | 251 | 5.69 |
| 1.8 | 0.003 | 0.690 | 0.000 | 0.002 | 0.003 | 0.001 | 0.004 | 0.003 | 0.002 | 0.001 | 0.014 | 0.013 | 0.006 | 214 | 5.02 |
| 2.0 | 0.004 | 0.618 | 0.000 | 0.002 | 0.003 | 0.002 | 0.004 | 0.005 | 0.002 | 0.001 | 0.016 | 0.011 | 0.005 | 195 | 4.85 |
| 2.2 | 0.005 | 0.571 | 0.000 | 0.003 | 0.003 | 0.004 | 0.004 | 0.007 | 0.002 | 0.001 | 0.022 | 0.009 | 0.004 | 187 | 5 |
| 2.4 | 0.006 | 0.524 | 0.000 | 0.004 | 0.003 | 0.004 | 0.003 | 0.009 | 0.002 | 0.001 | 0.030 | 0.008 | 0.003 | 178 | 5.06 |
| 2.6 | 0.006 | 0.369 | 0.000 | 0.004 | 0.002 | 0.002 | 0.002 | 0.015 | 0.001 | 0.001 | 0.028 | 0.005 | 0.001 | 166 | 4.94 |
| 2.8 | 0.005 | 0.346 | 0.000 | 0.004 | 0.001 | 0.002 | 0.001 | 0.031 | 0.001 | 0.000 | 0.027 | 0.003 | 0.002 | 162 | 5.04 |
| 3.0 | 0.008 | 0.368 | 0.000 | 0.004 | 0.000 | 0.002 | 0.001 | 0.031 | 0.000 | 0.000 | 0.042 | 0.002 | 0.003 | 163 | 5.37 |
| 3.2 | 0.010 | 0.374 | 0.000 | 0.005 | 0.000 | 0.002 | 0.001 | 0.021 | 0.000 | 0.000 | 0.058 | 0.001 | 0.004 | 152 | 5.28 |
| 3.4 | 0.007 | 0.283 | 0.000 | 0.010 | 0.000 | 0.001 | 0.000 | 0.010 | 0.000 | 0.000 | 0.044 | 0.001 | 0.003 | 121 | 4.37 |
| 3.6 | 0.004 | 0.145 | 0.000 | 0.010 | 0.000 | 0.000 | 0.000 | 0.003 | 0.000 | 0.000 | 0.020 | 0.000 | 0.001 | 92.9 | 3.53 |
| 3.8 | 0.004 | 0.148 | 0.000 | 0.005 | 0.000 | 0.000 | 0.000 | 0.001 | 0.000 | 0.004 | 0.028 | 0.001 | 0.002 | 99.8 | 4.01 |
| 4.0 | 0.008 | 0.314 | 0.002 | 0.007 | 0.000 | 0.001 | 0.000 | 0.006 | 0.000 | 0.008 | 0.060 | 0.003 | 0.005 | 133 | 5.35 |
| 4.2 | 0.008 | 0.345 | 0.003 | 0.015 | 0.001 | 0.003 | 0.001 | 0.018 | 0.000 | 0.008 | 0.051 | 0.003 | 0.004 | 142 | 5.55 |
| 4.4 | 0.005 | 0.203 | 0.001 | 0.012 | 0.001 | 0.002 | 0.001 | 0.014 | 0.000 | 0.005 | 0.025 | 0.002 | 0.002 | 103 | 3.9 |
| 4.6 | 0.001 | 0.039 | 0.000 | 0.003 | 0.000 | 0.000 | 0.000 | 0.002 | 0.000 | 0.001 | 0.005 | 0.000 | 0.000 | 47.3 | 1.76 |
| 4.8 | 0.000 | 0.002 | 0.000 | 0.000 | 0.000 | 0.000 | 0.000 | 0.000 | 0.000 | 0.000 | 0.000 | 0.000 | 0.000 | 13.2 | 0.484 |
| 6.2 | 0.001 | 0.003 | 0.002 | 0.000 | 0.000 | 0.000 | 0.000 | 0.000 | 0.000 | 0.001 | 0.000 | 0.000 | 0.000 | 15 | 0.82 |
| 6.4 | 0.005 | 0.025 | 0.016 | 0.000 | 0.000 | 0.000 | 0.000 | 0.000 | 0.000 | 0.011 | 0.001 | 0.000 | 0.000 | 32 | 1.75 |
| 6.6 | 0.008 | 0.037 | 0.024 | 0.000 | 0.000 | 0.000 | 0.000 | 0.000 | 0.000 | 0.016 | 0.001 | 0.000 | 0.000 | 38.6 | 2.12 |
| 6.8 | 0.002 | 0.010 | 0.007 | 0.000 | 0.000 | 0.000 | 0.000 | 0.000 | 0.000 | 0.005 | 0.000 | 0.000 | 0.000 | 32.9 | 1.86 |
| 7.0 | 0.003 | 0.009 | 0.000 | 0.000 | 0.000 | 0.000 | 0.000 | 0.000 | 0.000 | 0.015 | 0.000 | 0.000 | 0.000 | 38.7 | 2.29 |
| 7.2 | 0.009 | 0.032 | 0.001 | 0.000 | 0.000 | 0.000 | 0.000 | 0.000 | 0.000 | 0.054 | 0.000 | 0.000 | 0.000 | 62.3 | 3.74 |
| 7.4 | 0.011 | 0.042 | 0.005 | 0.000 | 0.000 | 0.000 | 0.000 | 0.000 | 0.000 | 0.060 | 0.001 | 0.000 | 0.000 | 88.1 | 5.28 |
| 7.6 | 0.014 | 0.054 | 0.007 | 0.001 | 0.000 | 0.000 | 0.000 | 0.000 | 0.000 | 0.076 | 0.001 | 0.000 | 0.000 | 107 | 6.43 |
| 7.8 | 0.017 | 0.066 | 0.002 | 0.001 | 0.000 | 0.000 | 0.000 | 0.001 | 0.000 | 0.105 | 0.001 | 0.000 | 0.000 | 109 | 6.56 |
| 8.0 | 0.009 | 0.035 | 0.000 | 0.000 | 0.000 | 0.000 | 0.000 | 0.000 | 0.000 | 0.058 | 0.001 | 0.000 | 0.000 | 90.1 | 5.47 |
| 8.2 | 0.006 | 0.027 | 0.000 | 0.000 | 0.000 | 0.000 | 0.000 | 0.000 | 0.000 | 0.042 | 0.001 | 0.000 | 0.000 | 78.2 | 4.79 |
| 8.4 | 0.012 | 0.054 | 0.002 | 0.000 | 0.000 | 0.000 | 0.000 | 0.000 | 0.000 | 0.080 | 0.002 | 0.000 | 0.000 | 77.5 | 4.76 |
| 8.6 | 0.008 | 0.037 | 0.003 | 0.000 | 0.000 | 0.000 | 0.000 | 0.000 | 0.000 | 0.053 | 0.001 | 0.000 | 0.000 | 59.9 | 3.68 |
| 8.8 | 0.001 | 0.006 | 0.001 | 0.000 | 0.000 | 0.000 | 0.000 | 0.000 | 0.000 | 0.009 | 0.000 | 0.000 | 0.000 | 28.7 | 1.76 |
| 9.0 | 0.000 | 0.000 | 0.000 | 0.000 | 0.000 | 0.000 | 0.000 | 0.000 | 0.000 | 0.000 | 0.000 | 0.000 | 0.000 | 7.99 | 0.49 |
| 18.4 | 0.006 | 0.000 | 0.000 | 0.000 | 0.000 | 0.000 | 0.000 | 0.000 | 0.000 | 0.000 | 0.000 | 0.007 | 0.000 | 240 | 8.59 |
| 18.6 | 0.084 | 0.000 | 0.000 | 0.000 | 0.000 | 0.000 | 0.000 | 0.000 | 0.000 | 0.000 | 0.000 | 0.088 | 0.000 | 689 | 24.7 |
| 18.8 | 0.259 | 0.002 | 0.000 | 0.000 | 0.000 | 0.000 | 0.000 | 0.000 | 0.000 | 0.001 | 0.001 | 0.272 | 0.000 | 1200 | 43.1 |
| 19.0 | 0.265 | 0.002 | 0.000 | 0.000 | 0.000 | 0.000 | 0.000 | 0.000 | 0.000 | 0.001 | 0.002 | 0.279 | 0.000 | 1410 | 50.3 |
| 19.2 | 0.207 | 0.001 | 0.000 | 0.000 | 0.000 | 0.000 | 0.000 | 0.000 | 0.000 | 0.000 | 0.003 | 0.216 | 0.001 | 1270 | 45.6 |
| 19.4 | 0.190 | 0.002 | 0.000 | 0.000 | 0.000 | 0.000 | 0.000 | 0.000 | 0.000 | 0.000 | 0.004 | 0.193 | 0.001 | 975 | 34.9 |
| 19.6 | 0.090 | 0.001 | 0.000 | 0.000 | 0.000 | 0.000 | 0.000 | 0.000 | 0.000 | 0.000 | 0.002 | 0.090 | 0.000 | 580 | 20.7 |
| 19.8 | 0.012 | 0.000 | 0.000 | 0.000 | 0.000 | 0.000 | 0.000 | 0.000 | 0.000 | 0.000 | 0.000 | 0.011 | 0.000 | 252 | 8.7 |
| 20.0 | 0.015 | 0.000 | 0.000 | 0.000 | 0.000 | 0.000 | 0.001 | 0.000 | 0.000 | 0.000 | 0.000 | 0.000 | 0.000 | 168 | 4.89 |
| 20.2 | 0.117 | 0.000 | 0.000 | 0.000 | 0.006 | 0.000 | 0.005 | 0.000 | 0.002 | 0.000 | 0.000 | 0.002 | 0.000 | 403 | 12.3 |
| 20.4 | 0.214 | 0.001 | 0.000 | 0.002 | 0.013 | 0.000 | 0.005 | 0.000 | 0.002 | 0.000 | 0.001 | 0.051 | 0.000 | 1130 | 39.2 |
| 20.6 | 0.267 | 0.002 | 0.000 | 0.002 | 0.011 | 0.000 | 0.001 | 0.000 | 0.000 | 0.001 | 0.006 | 0.388 | 0.002 | 2490 | 93.3 |
| 20.8 | 0.305 | 0.003 | 0.000 | 0.001 | 0.003 | 0.000 | 0.001 | 0.001 | 0.000 | 0.004 | 0.008 | 1.031 | 0.003 | 3840 | 148 |
| 21.0 | 0.258 | 0.003 | 0.000 | 0.001 | 0.000 | 0.001 | 0.005 | 0.005 | 0.001 | 0.004 | 0.004 | 1.095 | 0.002 | 3950 | 152 |
| 21.2 | 0.335 | 0.003 | 0.000 | 0.003 | 0.000 | 0.003 | 0.009 | 0.010 | 0.003 | 0.002 | 0.001 | 0.396 | 0.001 | 2910 | 108 |
| 21.4 | 0.450 | 0.005 | 0.001 | 0.005 | 0.000 | 0.002 | 0.003 | 0.004 | 0.001 | 0.005 | 0.008 | 0.152 | 0.003 | 2160 | 73.2 |
| 21.6 | 0.796 | 0.010 | 0.004 | 0.004 | 0.001 | 0.001 | 0.000 | 0.001 | 0.000 | 0.016 | 0.020 | 0.295 | 0.009 | 2060 | 65.7 |
| 21.8 | 0.719 | 0.008 | 0.003 | 0.002 | 0.000 | 0.001 | 0.000 | 0.001 | 0.000 | 0.016 | 0.018 | 0.234 | 0.008 | 1800 | 56.2 |
| 22.0 | 0.366 | 0.004 | 0.001 | 0.001 | 0.000 | 0.001 | 0.000 | 0.001 | 0.000 | 0.010 | 0.008 | 0.077 | 0.003 | 1210 | 36.5 |
| 22.2 | 0.285 | 0.003 | 0.001 | 0.001 | 0.001 | 0.000 | 0.000 | 0.001 | 0.000 | 0.010 | 0.004 | 0.034 | 0.001 | 737 | 21.3 |
| 22.4 | 0.207 | 0.002 | 0.001 | 0.001 | 0.000 | 0.000 | 0.000 | 0.001 | 0.000 | 0.009 | 0.002 | 0.021 | 0.000 | 570 | 16.7 |
| 22.6 | 0.164 | 0.002 | 0.002 | 0.000 | 0.000 | 0.000 | 0.000 | 0.000 | 0.000 | 0.006 | 0.001 | 0.054 | 0.000 | 703 | 22.7 |
| 22.8 | 0.226 | 0.004 | 0.002 | 0.000 | 0.000 | 0.000 | 0.000 | 0.000 | 0.000 | 0.005 | 0.002 | 0.160 | 0.000 | 1110 | 38.5 |
| 23.0 | 0.288 | 0.007 | 0.001 | 0.000 | 0.000 | 0.000 | 0.000 | 0.000 | 0.000 | 0.003 | 0.001 | 0.288 | 0.000 | 1610 | 57.2 |
| 23.2 | 0.376 | 0.011 | 0.001 | 0.000 | 0.000 | 0.000 | 0.000 | 0.000 | 0.000 | 0.002 | 0.001 | 0.429 | 0.000 | 1750 | 62.9 |
| 23.4 | 0.198 | 0.006 | 0.000 | 0.000 | 0.000 | 0.000 | 0.000 | 0.000 | 0.000 | 0.001 | 0.000 | 0.239 | 0.000 | 1260 | 45.4 |
| 23.6 | 0.028 | 0.001 | 0.000 | 0.000 | 0.000 | 0.000 | 0.000 | 0.000 | 0.000 | 0.000 | 0.000 | 0.034 | 0.000 | 549 | 19.9 |
| 23.8 | 0.001 | 0.000 | 0.000 | 0.000 | 0.000 | 0.000 | 0.000 | 0.000 | 0.000 | 0.000 | 0.000 | 0.001 | 0.000 | 140 | 5.08 |
| 27.2 | 0.000 | 0.000 | 0.000 | 0.000 | 0.008 | 0.000 | 0.000 | 0.000 | 0.000 | 0.000 | 0.000 | 0.000 | 0.000 | 212 | 2.93 |
| 27.4 | 0.000 | 0.000 | 0.000 | 0.000 | 0.114 | 0.000 | 0.000 | 0.000 | 0.000 | 0.000 | 0.000 | 0.000 | 0.000 | 562 | 7.74 |
| 27.6 | 0.000 | 0.000 | 0.000 | 0.000 | 0.313 | 0.000 | 0.000 | 0.000 | 0.000 | 0.000 | 0.000 | 0.000 | 0.000 | 836 | 11.5 |
| 27.8 | 0.000 | 0.000 | 0.000 | 0.000 | 0.170 | 0.000 | 0.000 | 0.000 | 0.000 | 0.000 | 0.000 | 0.000 | 0.000 | 782 | 10.8 |
| 28.0 | 0.004 | 0.001 | 0.000 | 0.000 | 0.094 | 0.000 | 0.000 | 0.000 | 0.000 | 0.000 | 0.000 | 0.000 | 0.000 | 650 | 9.01 |
| 28.2 | 0.012 | 0.002 | 0.000 | 0.000 | 0.204 | 0.000 | 0.000 | 0.000 | 0.000 | 0.000 | 0.000 | 0.000 | 0.000 | 588 | 8.18 |
| 28.4 | 0.005 | 0.001 | 0.000 | 0.000 | 0.092 | 0.000 | 0.000 | 0.000 | 0.000 | 0.000 | 0.000 | 0.000 | 0.000 | 404 | 5.63 |
| 28.6 | 0.000 | 0.000 | 0.000 | 0.000 | 0.007 | 0.000 | 0.000 | 0.000 | 0.000 | 0.000 | 0.000 | 0.000 | 0.000 | 163 | 2.27 |
| 33.6 | 0.000 | 0.000 | 0.000 | 0.000 | 0.000 | 0.000 | 0.000 | 0.000 | 0.000 | 0.000 | 0.000 | 0.000 | 0.000 | 22.6 | 1.47 |
| 33.8 | 0.001 | 0.000 | 0.000 | 0.000 | 0.000 | 0.000 | 0.022 | 0.000 | 0.000 | 0.000 | 0.000 | 0.000 | 0.000 | 77.6 | 5.03 |
| 34.0 | 0.005 | 0.002 | 0.000 | 0.000 | 0.000 | 0.000 | 0.182 | 0.000 | 0.000 | 0.000 | 0.000 | 0.000 | 0.000 | 132 | 8.57 |

The peaks at 1.5 keV are below. A peak's place in LAK is the energy that has the same share of the electrons above it.

| Phase | Binding energy (eV) | In LAK (eV) | Height (b/eV per atom) | Made of |
| --- | --- | --- | --- | --- |
| F1-3 | 0.9 ± <0.1 | 0.9 | 364 | F p 58%, Bi d 32% |
| F1-3 | 4.1 ± <0.1 | 4.1 | 143 | Bi p 29%, F p 29%, Ta d 12% |
| F1-3 | 7.7 ± 0.1 | 7.6 | 111 | Bi s 66%, F s 19% |
| F1-3 | 19.0 ± 0.5 | 19.5 | 1410 | Bi d 74%, F s 25% |
| F1-3 | 20.9 ± 0.3 | 21.2 | 4100 | Bi d 88%, F s 11% |
| F1-3 | 23.1 ± 0.5 | 23.6 | 1750 | Bi d 74%, F s 26% |
| F1-3 | 27.7 ± 0.3 | 28.0 | 844 | Sb d 100% |

### TaBi6SbF40, polymorph F1, ordering F1-1

In r²SCAN, on a 4×4×3 mesh, the highest filled level is at -2.5077 eV. The settings and the last cycles are below, and then, as a sample of VASP's projections, those of the highest filled band at the first k-point. The atoms are 40 F, 1 Sb, 1 Ta, 6 Bi, in that order.

```
ENCUT = 500
ISMEAR = 0
SIGMA = 0.03
METAGGA = R2SCAN
LORBIT = 1
RWIGS = 0.85 1.39 1.45 1.45

       N       E                     dE             d eps       ncg     rms          rms(c)
DAV:   7    -0.655857472263E+03   -0.21821E-03   -0.17277E-04 13176   0.197E-01    0.163E-01
DAV:   8    -0.655857444790E+03    0.27474E-04   -0.38699E-05  9440   0.956E-02
   1 F= -.65585744E+03 E0= -.65585744E+03  d E =-.102114E-62

band   205 # energy   -2.51508062 # occ.  2.00000000
ion      s     py     pz     px    dxy    dyz    dz2    dxz  x2-y2  fy3x2   fxyz   fyz2    fz3   fxz2   fzx2    fx3    tot
    1  0.000  0.000  0.001  0.000  0.000  0.000  0.000  0.000  0.000  0.000  0.000  0.000  0.000  0.000  0.000  0.000  0.001
    2  0.000  0.000  0.000  0.000  0.000  0.000  0.000  0.000  0.000  0.000  0.000  0.000  0.000  0.000  0.000  0.000  0.000
    3  0.000  0.088  0.020  0.001  0.000  0.000  0.000  0.000  0.000  0.000  0.000  0.000  0.000  0.000  0.000  0.000  0.109
    4  0.000  0.000  0.004  0.000  0.000  0.000  0.000  0.000  0.000  0.000  0.000  0.000  0.000  0.000  0.000  0.000  0.005
    5  0.000  0.000  0.000  0.000  0.000  0.000  0.000  0.000  0.000  0.000  0.000  0.000  0.000  0.000  0.000  0.000  0.001
    6  0.000  0.013  0.000  0.013  0.000  0.000  0.000  0.000  0.000  0.000  0.000  0.000  0.000  0.000  0.000  0.000  0.027
    7  0.000  0.001  0.003  0.003  0.000  0.000  0.000  0.000  0.000  0.000  0.000  0.000  0.000  0.000  0.000  0.000  0.007
    8  0.000  0.001  0.001  0.005  0.000  0.000  0.000  0.000  0.000  0.000  0.000  0.000  0.000  0.000  0.000  0.000  0.007
    9  0.000  0.001  0.000  0.004  0.000  0.000  0.000  0.000  0.000  0.000  0.000  0.000  0.000  0.000  0.000  0.000  0.005
   10  0.000  0.000  0.000  0.006  0.000  0.000  0.000  0.000  0.000  0.000  0.000  0.000  0.000  0.000  0.000  0.000  0.007
   11  0.000  0.000  0.000  0.002  0.000  0.000  0.000  0.000  0.000  0.000  0.000  0.000  0.000  0.000  0.000  0.000  0.002
   12  0.000  0.000  0.003  0.000  0.000  0.000  0.000  0.000  0.000  0.000  0.000  0.000  0.000  0.000  0.000  0.000  0.003
   13  0.000  0.001  0.005  0.002  0.000  0.000  0.000  0.000  0.000  0.000  0.000  0.000  0.000  0.000  0.000  0.000  0.008
   14  0.000  0.000  0.001  0.002  0.000  0.000  0.000  0.000  0.000  0.000  0.000  0.000  0.000  0.000  0.000  0.000  0.003
   15  0.000  0.002  0.010  0.064  0.000  0.000  0.000  0.000  0.000  0.000  0.000  0.000  0.000  0.000  0.000  0.000  0.076
   16  0.000  0.012  0.000  0.001  0.000  0.000  0.000  0.000  0.000  0.000  0.000  0.000  0.000  0.000  0.000  0.000  0.014
   17  0.000  0.010  0.017  0.015  0.000  0.000  0.000  0.000  0.000  0.000  0.000  0.000  0.000  0.000  0.000  0.000  0.043
   18  0.000  0.002  0.007  0.000  0.000  0.000  0.000  0.000  0.000  0.000  0.000  0.000  0.000  0.000  0.000  0.000  0.010
   19  0.000  0.006  0.069  0.000  0.000  0.000  0.000  0.000  0.000  0.000  0.000  0.000  0.000  0.000  0.000  0.000  0.075
   20  0.000  0.000  0.001  0.000  0.000  0.000  0.000  0.000  0.000  0.000  0.000  0.000  0.000  0.000  0.000  0.000  0.001
   21  0.000  0.000  0.002  0.007  0.000  0.000  0.000  0.000  0.000  0.000  0.000  0.000  0.000  0.000  0.000  0.000  0.009
   22  0.000  0.001  0.002  0.001  0.000  0.000  0.000  0.000  0.000  0.000  0.000  0.000  0.000  0.000  0.000  0.000  0.003
   23  0.000  0.000  0.000  0.000  0.000  0.000  0.000  0.000  0.000  0.000  0.000  0.000  0.000  0.000  0.000  0.000  0.000
   24  0.000  0.000  0.000  0.000  0.000  0.000  0.000  0.000  0.000  0.000  0.000  0.000  0.000  0.000  0.000  0.000  0.000
   25  0.000  0.001  0.000  0.000  0.000  0.000  0.000  0.000  0.000  0.000  0.000  0.000  0.000  0.000  0.000  0.000  0.001
   26  0.000  0.007  0.000  0.003  0.000  0.000  0.000  0.000  0.000  0.000  0.000  0.000  0.000  0.000  0.000  0.000  0.010
   27  0.000  0.003  0.000  0.000  0.000  0.000  0.000  0.000  0.000  0.000  0.000  0.000  0.000  0.000  0.000  0.000  0.003
   28  0.000  0.001  0.000  0.000  0.000  0.000  0.000  0.000  0.000  0.000  0.000  0.000  0.000  0.000  0.000  0.000  0.002
   29  0.000  0.004  0.000  0.014  0.000  0.000  0.000  0.000  0.000  0.000  0.000  0.000  0.000  0.000  0.000  0.000  0.018
   30  0.000  0.001  0.000  0.000  0.000  0.000  0.000  0.000  0.000  0.000  0.000  0.000  0.000  0.000  0.000  0.000  0.001
   31  0.000  0.054  0.021  0.001  0.000  0.000  0.000  0.000  0.000  0.000  0.000  0.000  0.000  0.000  0.000  0.000  0.075
   32  0.000  0.001  0.003  0.024  0.000  0.000  0.000  0.000  0.000  0.000  0.000  0.000  0.000  0.000  0.000  0.000  0.028
   33  0.000  0.002  0.002  0.074  0.000  0.000  0.000  0.000  0.000  0.000  0.000  0.000  0.000  0.000  0.000  0.000  0.077
   34  0.000  0.006  0.002  0.000  0.000  0.000  0.000  0.000  0.000  0.000  0.000  0.000  0.000  0.000  0.000  0.000  0.008
   35  0.000  0.001  0.000  0.000  0.000  0.000  0.000  0.000  0.000  0.000  0.000  0.000  0.000  0.000  0.000  0.000  0.002
   36  0.000  0.000  0.002  0.000  0.000  0.000  0.000  0.000  0.000  0.000  0.000  0.000  0.000  0.000  0.000  0.000  0.002
   37  0.000  0.000  0.000  0.000  0.000  0.000  0.000  0.000  0.000  0.000  0.000  0.000  0.000  0.000  0.000  0.000  0.000
   38  0.000  0.000  0.014  0.000  0.000  0.000  0.000  0.000  0.000  0.000  0.000  0.000  0.000  0.000  0.000  0.000  0.014
   39  0.000  0.001  0.000  0.000  0.000  0.000  0.000  0.000  0.000  0.000  0.000  0.000  0.000  0.000  0.000  0.000  0.001
   40  0.000  0.033  0.114  0.003  0.000  0.000  0.000  0.000  0.000  0.000  0.000  0.000  0.000  0.000  0.000  0.000  0.150
   41  0.000  0.000  0.000  0.000  0.000  0.000  0.000  0.000  0.000  0.001  0.000  0.000  0.000  0.001  0.000  0.000  0.003
   42  0.000  0.000  0.000  0.000  0.000  0.000  0.000  0.000  0.000  0.000  0.000  0.000  0.000  0.000  0.000  0.000  0.001
   43  0.000  0.000  0.000  0.000  0.000  0.000  0.000  0.000  0.000  0.000  0.000  0.000  0.000  0.000  0.000  0.000  0.002
   44  0.000  0.000  0.000  0.000  0.000  0.000  0.000  0.000  0.000  0.000  0.000  0.000  0.000  0.000  0.000  0.000  0.000
   45  0.000  0.000  0.000  0.000  0.000  0.000  0.000  0.000  0.000  0.000  0.000  0.000  0.000  0.000  0.000  0.000  0.001
   46  0.000  0.000  0.000  0.000  0.000  0.000  0.000  0.000  0.000  0.000  0.000  0.000  0.000  0.000  0.000  0.000  0.001
   47  0.000  0.000  0.000  0.000  0.001  0.000  0.000  0.000  0.000  0.001  0.000  0.000  0.000  0.000  0.000  0.000  0.003
   48  0.000  0.000  0.000  0.000  0.001  0.000  0.000  0.000  0.000  0.001  0.000  0.000  0.000  0.000  0.000  0.000  0.003
tot    0.000  0.254  0.308  0.245  0.002  0.001  0.001  0.001  0.001  0.002  0.000  0.001  0.001  0.001  0.001  0.000  0.821
```

In LAK, on a 4×4×3 mesh, the highest filled level is at -2.4694 eV. The settings and the last cycles are below, and then, as a sample of VASP's projections, those of the highest filled band at the first k-point. The atoms are 40 F, 1 Sb, 1 Ta, 6 Bi, in that order.

```
ENCUT = 500
ISMEAR = 0
SIGMA = 0.03
METAGGA = LAK
LORBIT = 1
RWIGS = 0.85 1.39 1.45 1.45

       N       E                     dE             d eps       ncg     rms          rms(c)
DAV:  11     0.233557729884E+03    0.66682E-04   -0.42813E-05  8856   0.107E-01    0.994E-02
DAV:  12     0.233557757465E+03    0.27581E-04   -0.19104E-04 13696   0.165E-01
   1 F= 0.23355776E+03 E0= 0.23355776E+03  d E =-.256531E-18

band   205 # energy   -2.47877117 # occ.  2.00000000
ion      s     py     pz     px    dxy    dyz    dz2    dxz  x2-y2  fy3x2   fxyz   fyz2    fz3   fxz2   fzx2    fx3    tot
    1  0.000  0.000  0.000  0.000  0.000  0.000  0.000  0.000  0.000  0.000  0.000  0.000  0.000  0.000  0.000  0.000  0.001
    2  0.000  0.000  0.000  0.000  0.000  0.000  0.000  0.000  0.000  0.000  0.000  0.000  0.000  0.000  0.000  0.000  0.000
    3  0.000  0.094  0.021  0.001  0.000  0.000  0.000  0.000  0.000  0.000  0.000  0.000  0.000  0.000  0.000  0.000  0.116
    4  0.000  0.000  0.005  0.000  0.000  0.000  0.000  0.000  0.000  0.000  0.000  0.000  0.000  0.000  0.000  0.000  0.006
    5  0.000  0.000  0.000  0.000  0.000  0.000  0.000  0.000  0.000  0.000  0.000  0.000  0.000  0.000  0.000  0.000  0.001
    6  0.000  0.014  0.000  0.013  0.000  0.000  0.000  0.000  0.000  0.000  0.000  0.000  0.000  0.000  0.000  0.000  0.027
    7  0.000  0.001  0.003  0.003  0.000  0.000  0.000  0.000  0.000  0.000  0.000  0.000  0.000  0.000  0.000  0.000  0.007
    8  0.000  0.001  0.001  0.005  0.000  0.000  0.000  0.000  0.000  0.000  0.000  0.000  0.000  0.000  0.000  0.000  0.007
    9  0.000  0.001  0.000  0.003  0.000  0.000  0.000  0.000  0.000  0.000  0.000  0.000  0.000  0.000  0.000  0.000  0.004
   10  0.000  0.000  0.000  0.006  0.000  0.000  0.000  0.000  0.000  0.000  0.000  0.000  0.000  0.000  0.000  0.000  0.006
   11  0.000  0.000  0.000  0.002  0.000  0.000  0.000  0.000  0.000  0.000  0.000  0.000  0.000  0.000  0.000  0.000  0.002
   12  0.000  0.000  0.003  0.000  0.000  0.000  0.000  0.000  0.000  0.000  0.000  0.000  0.000  0.000  0.000  0.000  0.003
   13  0.000  0.001  0.005  0.002  0.000  0.000  0.000  0.000  0.000  0.000  0.000  0.000  0.000  0.000  0.000  0.000  0.008
   14  0.000  0.000  0.001  0.002  0.000  0.000  0.000  0.000  0.000  0.000  0.000  0.000  0.000  0.000  0.000  0.000  0.002
   15  0.000  0.002  0.009  0.059  0.000  0.000  0.000  0.000  0.000  0.000  0.000  0.000  0.000  0.000  0.000  0.000  0.070
   16  0.000  0.012  0.000  0.001  0.000  0.000  0.000  0.000  0.000  0.000  0.000  0.000  0.000  0.000  0.000  0.000  0.013
   17  0.000  0.011  0.018  0.016  0.000  0.000  0.000  0.000  0.000  0.000  0.000  0.000  0.000  0.000  0.000  0.000  0.045
   18  0.000  0.002  0.006  0.000  0.000  0.000  0.000  0.000  0.000  0.000  0.000  0.000  0.000  0.000  0.000  0.000  0.009
   19  0.000  0.006  0.070  0.000  0.000  0.000  0.000  0.000  0.000  0.000  0.000  0.000  0.000  0.000  0.000  0.000  0.076
   20  0.000  0.000  0.001  0.000  0.000  0.000  0.000  0.000  0.000  0.000  0.000  0.000  0.000  0.000  0.000  0.000  0.001
   21  0.000  0.000  0.002  0.008  0.000  0.000  0.000  0.000  0.000  0.000  0.000  0.000  0.000  0.000  0.000  0.000  0.009
   22  0.000  0.001  0.002  0.001  0.000  0.000  0.000  0.000  0.000  0.000  0.000  0.000  0.000  0.000  0.000  0.000  0.004
   23  0.000  0.000  0.000  0.000  0.000  0.000  0.000  0.000  0.000  0.000  0.000  0.000  0.000  0.000  0.000  0.000  0.000
   24  0.000  0.000  0.000  0.000  0.000  0.000  0.000  0.000  0.000  0.000  0.000  0.000  0.000  0.000  0.000  0.000  0.000
   25  0.000  0.001  0.000  0.000  0.000  0.000  0.000  0.000  0.000  0.000  0.000  0.000  0.000  0.000  0.000  0.000  0.001
   26  0.000  0.007  0.000  0.003  0.000  0.000  0.000  0.000  0.000  0.000  0.000  0.000  0.000  0.000  0.000  0.000  0.010
   27  0.000  0.003  0.000  0.000  0.000  0.000  0.000  0.000  0.000  0.000  0.000  0.000  0.000  0.000  0.000  0.000  0.003
   28  0.000  0.002  0.000  0.000  0.000  0.000  0.000  0.000  0.000  0.000  0.000  0.000  0.000  0.000  0.000  0.000  0.002
   29  0.000  0.005  0.000  0.014  0.000  0.000  0.000  0.000  0.000  0.000  0.000  0.000  0.000  0.000  0.000  0.000  0.019
   30  0.000  0.000  0.000  0.000  0.000  0.000  0.000  0.000  0.000  0.000  0.000  0.000  0.000  0.000  0.000  0.000  0.001
   31  0.000  0.058  0.022  0.001  0.000  0.000  0.000  0.000  0.000  0.000  0.000  0.000  0.000  0.000  0.000  0.000  0.081
   32  0.000  0.001  0.003  0.025  0.000  0.000  0.000  0.000  0.000  0.000  0.000  0.000  0.000  0.000  0.000  0.000  0.030
   33  0.000  0.001  0.001  0.068  0.000  0.000  0.000  0.000  0.000  0.000  0.000  0.000  0.000  0.000  0.000  0.000  0.070
   34  0.000  0.006  0.002  0.000  0.000  0.000  0.000  0.000  0.000  0.000  0.000  0.000  0.000  0.000  0.000  0.000  0.009
   35  0.000  0.001  0.000  0.000  0.000  0.000  0.000  0.000  0.000  0.000  0.000  0.000  0.000  0.000  0.000  0.000  0.001
   36  0.000  0.000  0.002  0.000  0.000  0.000  0.000  0.000  0.000  0.000  0.000  0.000  0.000  0.000  0.000  0.000  0.002
   37  0.000  0.000  0.000  0.000  0.000  0.000  0.000  0.000  0.000  0.000  0.000  0.000  0.000  0.000  0.000  0.000  0.000
   38  0.000  0.000  0.015  0.000  0.000  0.000  0.000  0.000  0.000  0.000  0.000  0.000  0.000  0.000  0.000  0.000  0.015
   39  0.000  0.001  0.000  0.000  0.000  0.000  0.000  0.000  0.000  0.000  0.000  0.000  0.000  0.000  0.000  0.000  0.001
   40  0.000  0.033  0.107  0.002  0.000  0.000  0.000  0.000  0.000  0.000  0.000  0.000  0.000  0.000  0.000  0.000  0.142
   41  0.000  0.000  0.000  0.000  0.000  0.000  0.000  0.000  0.000  0.001  0.000  0.000  0.000  0.001  0.000  0.000  0.003
   42  0.000  0.000  0.000  0.000  0.000  0.000  0.000  0.000  0.000  0.000  0.000  0.000  0.000  0.000  0.000  0.000  0.001
   43  0.000  0.000  0.000  0.000  0.000  0.000  0.000  0.000  0.000  0.000  0.000  0.000  0.000  0.000  0.000  0.000  0.002
   44  0.000  0.000  0.000  0.000  0.000  0.000  0.000  0.000  0.000  0.000  0.000  0.000  0.000  0.000  0.000  0.000  0.000
   45  0.000  0.000  0.000  0.000  0.000  0.000  0.000  0.000  0.000  0.000  0.000  0.000  0.000  0.000  0.000  0.000  0.001
   46  0.000  0.000  0.000  0.000  0.000  0.000  0.000  0.000  0.000  0.000  0.000  0.000  0.000  0.000  0.000  0.000  0.001
   47  0.000  0.000  0.000  0.000  0.001  0.000  0.000  0.000  0.000  0.001  0.000  0.000  0.000  0.000  0.000  0.000  0.003
   48  0.000  0.000  0.000  0.000  0.001  0.000  0.000  0.000  0.000  0.001  0.000  0.000  0.000  0.000  0.000  0.000  0.003
tot    0.000  0.265  0.304  0.237  0.002  0.001  0.001  0.001  0.001  0.003  0.000  0.001  0.001  0.001  0.001  0.000  0.820
```

The filled states of r²SCAN, per eV and atom, summed from VASP's projections with a Gaussian of standard deviation 0.15 eV, and the two spectra in barns per eV and atom, are below. Rows with next to no filled states are left out.

| Binding energy (eV) | F s | F p | Sb s | Sb p | Sb d | Ta p | Ta d | Bi s | Bi p | Bi d | Bi f | At 1.5 keV | At 6 keV |
| --- | --- | --- | --- | --- | --- | --- | --- | --- | --- | --- | --- | --- | --- |
| -0.4 | 0.000 | 0.005 | 0.000 | 0.000 | 0.000 | 0.000 | 0.000 | 0.000 | 0.000 | 0.000 | 0.000 | 17.3 | 0.195 |
| -0.2 | 0.000 | 0.140 | 0.000 | 0.000 | 0.000 | 0.000 | 0.000 | 0.000 | 0.000 | 0.001 | 0.001 | 67.8 | 0.785 |
| 0.0 | 0.000 | 0.861 | 0.000 | 0.000 | 0.000 | 0.000 | 0.000 | 0.000 | 0.001 | 0.005 | 0.007 | 164 | 1.98 |
| 0.2 | 0.000 | 1.705 | 0.000 | 0.000 | 0.001 | 0.001 | 0.001 | 0.000 | 0.001 | 0.012 | 0.014 | 266 | 3.42 |
| 0.4 | 0.001 | 1.732 | 0.000 | 0.000 | 0.002 | 0.002 | 0.002 | 0.000 | 0.002 | 0.015 | 0.016 | 324 | 4.64 |
| 0.6 | 0.002 | 1.548 | 0.000 | 0.000 | 0.003 | 0.002 | 0.002 | 0.000 | 0.004 | 0.020 | 0.014 | 348 | 5.73 |
| 0.8 | 0.002 | 1.508 | 0.000 | 0.001 | 0.004 | 0.003 | 0.002 | 0.001 | 0.006 | 0.027 | 0.014 | 361 | 6.75 |
| 1.0 | 0.003 | 1.356 | 0.000 | 0.001 | 0.005 | 0.003 | 0.002 | 0.001 | 0.007 | 0.031 | 0.013 | 361 | 7.37 |
| 1.2 | 0.003 | 1.171 | 0.000 | 0.001 | 0.006 | 0.003 | 0.002 | 0.001 | 0.008 | 0.030 | 0.011 | 338 | 7.3 |
| 1.4 | 0.003 | 0.988 | 0.000 | 0.002 | 0.006 | 0.003 | 0.002 | 0.001 | 0.010 | 0.025 | 0.010 | 297 | 6.59 |
| 1.6 | 0.003 | 0.806 | 0.000 | 0.002 | 0.005 | 0.003 | 0.003 | 0.001 | 0.011 | 0.017 | 0.008 | 250 | 5.63 |
| 1.8 | 0.003 | 0.682 | 0.000 | 0.002 | 0.004 | 0.003 | 0.003 | 0.001 | 0.013 | 0.012 | 0.006 | 213 | 4.93 |
| 2.0 | 0.004 | 0.613 | 0.000 | 0.002 | 0.003 | 0.004 | 0.005 | 0.001 | 0.017 | 0.010 | 0.005 | 195 | 4.77 |
| 2.2 | 0.005 | 0.611 | 0.000 | 0.003 | 0.003 | 0.004 | 0.006 | 0.001 | 0.024 | 0.010 | 0.004 | 185 | 4.88 |
| 2.4 | 0.006 | 0.509 | 0.000 | 0.003 | 0.002 | 0.003 | 0.006 | 0.001 | 0.028 | 0.008 | 0.003 | 168 | 4.76 |
| 2.6 | 0.005 | 0.317 | 0.000 | 0.003 | 0.001 | 0.003 | 0.009 | 0.000 | 0.025 | 0.004 | 0.001 | 150 | 4.57 |
| 2.8 | 0.006 | 0.310 | 0.000 | 0.005 | 0.001 | 0.002 | 0.023 | 0.000 | 0.028 | 0.002 | 0.002 | 154 | 4.94 |
| 3.0 | 0.008 | 0.417 | 0.000 | 0.006 | 0.001 | 0.001 | 0.034 | 0.000 | 0.046 | 0.002 | 0.003 | 171 | 5.65 |
| 3.2 | 0.010 | 0.407 | 0.000 | 0.006 | 0.000 | 0.001 | 0.029 | 0.000 | 0.055 | 0.001 | 0.004 | 168 | 5.7 |
| 3.4 | 0.008 | 0.302 | 0.000 | 0.009 | 0.000 | 0.001 | 0.020 | 0.000 | 0.040 | 0.001 | 0.002 | 138 | 4.82 |
| 3.6 | 0.005 | 0.172 | 0.000 | 0.010 | 0.000 | 0.000 | 0.006 | 0.001 | 0.024 | 0.001 | 0.001 | 109 | 4.07 |
| 3.8 | 0.005 | 0.206 | 0.000 | 0.004 | 0.000 | 0.000 | 0.001 | 0.005 | 0.042 | 0.002 | 0.003 | 108 | 4.43 |
| 4.0 | 0.007 | 0.306 | 0.001 | 0.004 | 0.000 | 0.000 | 0.001 | 0.008 | 0.065 | 0.003 | 0.005 | 121 | 5.05 |
| 4.2 | 0.006 | 0.243 | 0.003 | 0.010 | 0.000 | 0.000 | 0.007 | 0.006 | 0.042 | 0.002 | 0.003 | 115 | 4.64 |
| 4.4 | 0.004 | 0.156 | 0.003 | 0.010 | 0.001 | 0.000 | 0.014 | 0.003 | 0.016 | 0.001 | 0.001 | 89.6 | 3.36 |
| 4.6 | 0.002 | 0.097 | 0.002 | 0.010 | 0.001 | 0.000 | 0.009 | 0.001 | 0.005 | 0.000 | 0.000 | 56.9 | 1.98 |
| 4.8 | 0.001 | 0.029 | 0.001 | 0.004 | 0.000 | 0.000 | 0.002 | 0.000 | 0.001 | 0.000 | 0.000 | 27.1 | 0.897 |
| 5.0 | 0.000 | 0.002 | 0.000 | 0.000 | 0.000 | 0.000 | 0.000 | 0.000 | 0.000 | 0.000 | 0.000 | 8.56 | 0.275 |
| 6.4 | 0.000 | 0.001 | 0.000 | 0.000 | 0.000 | 0.000 | 0.000 | 0.000 | 0.000 | 0.000 | 0.000 | 12.4 | 0.684 |
| 6.6 | 0.003 | 0.015 | 0.009 | 0.000 | 0.000 | 0.000 | 0.000 | 0.007 | 0.000 | 0.000 | 0.000 | 39 | 2.17 |
| 6.8 | 0.013 | 0.057 | 0.028 | 0.001 | 0.000 | 0.000 | 0.001 | 0.040 | 0.001 | 0.000 | 0.000 | 69.3 | 3.92 |
| 7.0 | 0.013 | 0.051 | 0.015 | 0.000 | 0.000 | 0.000 | 0.001 | 0.057 | 0.001 | 0.000 | 0.000 | 72.6 | 4.17 |
| 7.2 | 0.004 | 0.012 | 0.002 | 0.000 | 0.000 | 0.000 | 0.000 | 0.019 | 0.000 | 0.000 | 0.000 | 57 | 3.35 |
| 7.4 | 0.004 | 0.015 | 0.002 | 0.000 | 0.000 | 0.000 | 0.000 | 0.022 | 0.000 | 0.000 | 0.000 | 68.6 | 4.11 |
| 7.6 | 0.017 | 0.066 | 0.005 | 0.000 | 0.000 | 0.000 | 0.001 | 0.100 | 0.001 | 0.001 | 0.000 | 106 | 6.42 |
| 7.8 | 0.021 | 0.077 | 0.003 | 0.000 | 0.000 | 0.000 | 0.000 | 0.123 | 0.002 | 0.001 | 0.000 | 114 | 6.92 |
| 8.0 | 0.006 | 0.023 | 0.000 | 0.000 | 0.000 | 0.000 | 0.000 | 0.037 | 0.001 | 0.000 | 0.000 | 85 | 5.17 |
| 8.2 | 0.005 | 0.024 | 0.001 | 0.000 | 0.000 | 0.000 | 0.000 | 0.035 | 0.001 | 0.000 | 0.000 | 70.6 | 4.32 |
| 8.4 | 0.012 | 0.053 | 0.002 | 0.000 | 0.000 | 0.000 | 0.000 | 0.080 | 0.002 | 0.000 | 0.000 | 74.7 | 4.59 |
| 8.6 | 0.008 | 0.037 | 0.001 | 0.000 | 0.000 | 0.000 | 0.000 | 0.057 | 0.002 | 0.000 | 0.000 | 60.2 | 3.71 |
| 8.8 | 0.001 | 0.007 | 0.000 | 0.000 | 0.000 | 0.000 | 0.000 | 0.010 | 0.000 | 0.000 | 0.000 | 29.4 | 1.82 |
| 9.0 | 0.000 | 0.000 | 0.000 | 0.000 | 0.000 | 0.000 | 0.000 | 0.000 | 0.000 | 0.000 | 0.000 | 8.3 | 0.514 |
| 18.4 | 0.009 | 0.000 | 0.000 | 0.000 | 0.000 | 0.000 | 0.000 | 0.000 | 0.000 | 0.009 | 0.000 | 271 | 9.71 |
| 18.6 | 0.099 | 0.001 | 0.000 | 0.000 | 0.000 | 0.000 | 0.000 | 0.000 | 0.000 | 0.104 | 0.000 | 741 | 26.5 |
| 18.8 | 0.272 | 0.002 | 0.000 | 0.000 | 0.000 | 0.000 | 0.000 | 0.000 | 0.001 | 0.287 | 0.000 | 1230 | 44 |
| 19.0 | 0.248 | 0.001 | 0.000 | 0.000 | 0.000 | 0.000 | 0.000 | 0.001 | 0.002 | 0.262 | 0.000 | 1370 | 49.1 |
| 19.2 | 0.191 | 0.001 | 0.000 | 0.000 | 0.000 | 0.000 | 0.000 | 0.000 | 0.003 | 0.200 | 0.001 | 1220 | 43.7 |
| 19.4 | 0.190 | 0.002 | 0.000 | 0.000 | 0.000 | 0.000 | 0.000 | 0.000 | 0.004 | 0.194 | 0.001 | 951 | 34 |
| 19.6 | 0.091 | 0.001 | 0.000 | 0.000 | 0.000 | 0.000 | 0.000 | 0.000 | 0.002 | 0.091 | 0.000 | 576 | 20.6 |
| 19.8 | 0.012 | 0.000 | 0.000 | 0.000 | 0.000 | 0.000 | 0.000 | 0.000 | 0.000 | 0.012 | 0.000 | 247 | 8.62 |
| 20.0 | 0.007 | 0.000 | 0.000 | 0.000 | 0.001 | 0.000 | 0.000 | 0.000 | 0.000 | 0.000 | 0.000 | 157 | 4.72 |
| 20.2 | 0.083 | 0.000 | 0.000 | 0.000 | 0.006 | 0.002 | 0.000 | 0.000 | 0.000 | 0.003 | 0.000 | 415 | 13 |
| 20.4 | 0.234 | 0.001 | 0.000 | 0.002 | 0.013 | 0.006 | 0.001 | 0.000 | 0.001 | 0.062 | 0.000 | 1220 | 42.6 |
| 20.6 | 0.304 | 0.002 | 0.000 | 0.002 | 0.011 | 0.003 | 0.000 | 0.001 | 0.006 | 0.430 | 0.002 | 2640 | 98.9 |
| 20.8 | 0.297 | 0.003 | 0.000 | 0.001 | 0.003 | 0.000 | 0.000 | 0.004 | 0.008 | 1.089 | 0.003 | 3890 | 150 |
| 21.0 | 0.162 | 0.003 | 0.000 | 0.000 | 0.000 | 0.001 | 0.002 | 0.004 | 0.003 | 1.049 | 0.002 | 3790 | 147 |
| 21.2 | 0.256 | 0.003 | 0.000 | 0.003 | 0.000 | 0.006 | 0.009 | 0.001 | 0.001 | 0.326 | 0.001 | 2740 | 101 |
| 21.4 | 0.577 | 0.006 | 0.001 | 0.006 | 0.000 | 0.008 | 0.009 | 0.005 | 0.008 | 0.156 | 0.004 | 2170 | 72.4 |
| 21.6 | 0.874 | 0.010 | 0.004 | 0.004 | 0.000 | 0.002 | 0.002 | 0.016 | 0.022 | 0.316 | 0.010 | 2140 | 67.6 |
| 21.8 | 0.680 | 0.008 | 0.003 | 0.002 | 0.000 | 0.000 | 0.001 | 0.016 | 0.017 | 0.218 | 0.008 | 1810 | 56.1 |
| 22.0 | 0.370 | 0.004 | 0.001 | 0.001 | 0.000 | 0.000 | 0.001 | 0.012 | 0.008 | 0.072 | 0.003 | 1160 | 35 |
| 22.2 | 0.236 | 0.002 | 0.000 | 0.001 | 0.001 | 0.000 | 0.001 | 0.008 | 0.003 | 0.026 | 0.001 | 709 | 20.5 |
| 22.4 | 0.223 | 0.002 | 0.001 | 0.001 | 0.001 | 0.000 | 0.001 | 0.008 | 0.002 | 0.030 | 0.000 | 602 | 17.8 |
| 22.6 | 0.212 | 0.003 | 0.002 | 0.001 | 0.000 | 0.000 | 0.001 | 0.007 | 0.002 | 0.077 | 0.000 | 757 | 24.4 |
| 22.8 | 0.212 | 0.004 | 0.003 | 0.000 | 0.000 | 0.000 | 0.000 | 0.004 | 0.002 | 0.137 | 0.000 | 1140 | 39.3 |
| 23.0 | 0.310 | 0.008 | 0.002 | 0.000 | 0.000 | 0.000 | 0.000 | 0.004 | 0.001 | 0.306 | 0.000 | 1630 | 57.8 |
| 23.2 | 0.377 | 0.011 | 0.001 | 0.000 | 0.000 | 0.000 | 0.000 | 0.002 | 0.001 | 0.434 | 0.000 | 1740 | 62.7 |
| 23.4 | 0.179 | 0.006 | 0.000 | 0.000 | 0.000 | 0.000 | 0.000 | 0.001 | 0.000 | 0.217 | 0.000 | 1210 | 43.8 |
| 23.6 | 0.023 | 0.001 | 0.000 | 0.000 | 0.000 | 0.000 | 0.000 | 0.000 | 0.000 | 0.029 | 0.000 | 509 | 18.5 |
| 23.8 | 0.001 | 0.000 | 0.000 | 0.000 | 0.000 | 0.000 | 0.000 | 0.000 | 0.000 | 0.001 | 0.000 | 126 | 4.56 |
| 27.2 | 0.000 | 0.000 | 0.000 | 0.000 | 0.006 | 0.000 | 0.000 | 0.000 | 0.000 | 0.000 | 0.000 | 196 | 2.71 |
| 27.4 | 0.000 | 0.000 | 0.000 | 0.000 | 0.102 | 0.000 | 0.000 | 0.000 | 0.000 | 0.000 | 0.000 | 538 | 7.42 |
| 27.6 | 0.000 | 0.000 | 0.000 | 0.000 | 0.309 | 0.000 | 0.000 | 0.000 | 0.000 | 0.000 | 0.000 | 828 | 11.4 |
| 27.8 | 0.000 | 0.000 | 0.000 | 0.000 | 0.184 | 0.000 | 0.000 | 0.000 | 0.000 | 0.000 | 0.000 | 790 | 10.9 |
| 28.0 | 0.004 | 0.001 | 0.000 | 0.000 | 0.088 | 0.000 | 0.000 | 0.000 | 0.000 | 0.000 | 0.000 | 653 | 9.04 |
| 28.2 | 0.012 | 0.002 | 0.000 | 0.000 | 0.202 | 0.000 | 0.000 | 0.000 | 0.000 | 0.000 | 0.000 | 593 | 8.25 |
| 28.4 | 0.006 | 0.001 | 0.000 | 0.000 | 0.103 | 0.000 | 0.000 | 0.000 | 0.000 | 0.000 | 0.000 | 421 | 5.86 |
| 28.6 | 0.001 | 0.000 | 0.000 | 0.000 | 0.009 | 0.000 | 0.000 | 0.000 | 0.000 | 0.000 | 0.000 | 177 | 2.46 |
| 33.8 | 0.000 | 0.000 | 0.000 | 0.000 | 0.000 | 0.003 | 0.000 | 0.000 | 0.000 | 0.000 | 0.000 | 21.1 | 1.37 |
| 34.0 | 0.002 | 0.001 | 0.000 | 0.000 | 0.000 | 0.060 | 0.000 | 0.000 | 0.000 | 0.000 | 0.000 | 38.1 | 2.47 |

The peaks at 1.5 keV are below. A peak's place in LAK is the energy that has the same share of the electrons above it.

| Phase | Binding energy (eV) | In LAK (eV) | Height (b/eV per atom) | Made of |
| --- | --- | --- | --- | --- |
| F1-1 | 0.9 ± <0.1 | 0.9 | 363 | F p 58%, Bi d 32% |
| F1-1 | 3.1 ± <0.1 | 3.1 | 174 | F p 32%, Ta d 26%, Bi p 23% |
| F1-1 | 7.7 ± 0.1 | 7.6 | 117 | Bi s 67%, F s 19% |
| F1-1 | 19.0 ± 0.5 | 19.5 | 1370 | Bi d 74%, F s 25% |
| F1-1 | 20.9 ± 0.3 | 21.2 | 4030 | Bi d 90% |
| F1-1 | 23.1 ± 0.5 | 23.6 | 1770 | Bi d 74%, F s 26% |
| F1-1 | 27.7 ± 0.3 | 28.0 | 847 | Sb d 100% |

### BiF5, a competing phase

In r²SCAN, on a 8×6×6 mesh, the highest filled level is at -2.8141 eV. The settings and the last cycles are below, and then, as a sample of VASP's projections, those of the highest filled band at the first k-point. The atoms are 5 F, 1 Bi, in that order.

```
ENCUT = 500
ISMEAR = 0
SIGMA = 0.03
METAGGA = R2SCAN
LORBIT = 1
RWIGS = 0.85 1.45

       N       E                     dE             d eps       ncg     rms          rms(c)
DAV:   6    -0.855106433696E+02   -0.79331E-05   -0.12107E-05  7792   0.102E-01    0.146E-02
DAV:   7    -0.855106449913E+02   -0.16216E-05   -0.58731E-06  7085   0.547E-02
   1 F= -.85510645E+02 E0= -.85510645E+02  d E =-.454880-121

band    26 # energy   -3.10857440 # occ.  2.00000000
ion      s     py     pz     px    dxy    dyz    dz2    dxz  x2-y2  fy3x2   fxyz   fyz2    fz3   fxz2   fzx2    fx3    tot
    1  0.000  0.006  0.021  0.234  0.000  0.000  0.000  0.000  0.000  0.000  0.000  0.000  0.000  0.000  0.000  0.000  0.260
    2  0.000  0.010  0.005  0.010  0.000  0.000  0.000  0.000  0.000  0.000  0.000  0.000  0.000  0.000  0.000  0.000  0.026
    3  0.000  0.006  0.021  0.234  0.000  0.000  0.000  0.000  0.000  0.000  0.000  0.000  0.000  0.000  0.000  0.000  0.260
    4  0.000  0.041  0.021  0.065  0.000  0.000  0.000  0.000  0.000  0.000  0.000  0.000  0.000  0.000  0.000  0.000  0.127
    5  0.000  0.041  0.021  0.065  0.000  0.000  0.000  0.000  0.000  0.000  0.000  0.000  0.000  0.000  0.000  0.000  0.127
    6  0.000  0.000  0.001  0.000  0.000  0.000  0.000  0.000  0.000  0.021  0.000  0.000  0.002  0.000  0.000  0.000  0.025
tot    0.000  0.103  0.089  0.608  0.000  0.000  0.000  0.000  0.000  0.021  0.000  0.000  0.002  0.000  0.000  0.000  0.824
```

In LAK, on a 8×6×6 mesh, the highest filled level is at -2.7806 eV. The settings and the last cycles are below, and then, as a sample of VASP's projections, those of the highest filled band at the first k-point. The atoms are 5 F, 1 Bi, in that order.

```
ENCUT = 500
ISMEAR = 0
SIGMA = 0.03
METAGGA = LAK
LORBIT = 1
RWIGS = 0.85 1.45

       N       E                     dE             d eps       ncg     rms          rms(c)
DAV:   7     0.349537259991E+02   -0.52112E-04   -0.66450E-06  7251   0.410E-02    0.781E-03
DAV:   8     0.349537248895E+02   -0.11096E-05   -0.29760E-06  7280   0.350E-02
   1 F= 0.34953725E+02 E0= 0.34953725E+02  d E =-.134590E-54

band    26 # energy   -3.06374500 # occ.  2.00000000
ion      s     py     pz     px    dxy    dyz    dz2    dxz  x2-y2  fy3x2   fxyz   fyz2    fz3   fxz2   fzx2    fx3    tot
    1  0.000  0.000  0.184  0.004  0.000  0.000  0.000  0.000  0.000  0.000  0.000  0.000  0.000  0.000  0.000  0.000  0.189
    2  0.000  0.000  0.042  0.000  0.000  0.000  0.000  0.000  0.000  0.000  0.000  0.000  0.000  0.000  0.000  0.000  0.043
    3  0.000  0.000  0.184  0.004  0.000  0.000  0.000  0.000  0.000  0.000  0.000  0.000  0.000  0.000  0.000  0.000  0.189
    4  0.000  0.002  0.184  0.002  0.000  0.000  0.000  0.000  0.000  0.000  0.000  0.000  0.000  0.000  0.000  0.000  0.188
    5  0.000  0.002  0.184  0.002  0.000  0.000  0.000  0.000  0.000  0.000  0.000  0.000  0.000  0.000  0.000  0.000  0.188
    6  0.000  0.000  0.006  0.000  0.000  0.000  0.000  0.000  0.000  0.000  0.000  0.000  0.020  0.000  0.000  0.000  0.027
tot    0.000  0.004  0.786  0.012  0.000  0.000  0.000  0.000  0.000  0.000  0.000  0.000  0.020  0.000  0.000  0.000  0.823
```

The filled states of r²SCAN, per eV and atom, summed from VASP's projections with a Gaussian of standard deviation 0.15 eV, and the two spectra in barns per eV and atom, are below. Rows with next to no filled states are left out.

| Binding energy (eV) | F s | F p | Bi s | Bi p | Bi d | Bi f | At 1.5 keV | At 6 keV |
| --- | --- | --- | --- | --- | --- | --- | --- | --- |
| -0.4 | 0.000 | 0.005 | 0.000 | 0.000 | 0.000 | 0.000 | 16.8 | 0.199 |
| -0.2 | 0.000 | 0.133 | 0.000 | 0.000 | 0.001 | 0.000 | 69.5 | 0.902 |
| 0.0 | 0.000 | 0.827 | 0.000 | 0.001 | 0.006 | 0.004 | 185 | 2.73 |
| 0.2 | 0.001 | 1.780 | 0.000 | 0.003 | 0.022 | 0.014 | 337 | 5.76 |
| 0.4 | 0.002 | 2.126 | 0.000 | 0.004 | 0.048 | 0.023 | 446 | 8.53 |
| 0.6 | 0.002 | 1.880 | 0.001 | 0.003 | 0.051 | 0.024 | 449 | 8.99 |
| 0.8 | 0.002 | 1.491 | 0.000 | 0.003 | 0.031 | 0.022 | 367 | 7.17 |
| 1.0 | 0.001 | 1.106 | 0.000 | 0.003 | 0.017 | 0.017 | 276 | 5.16 |
| 1.2 | 0.002 | 0.864 | 0.001 | 0.004 | 0.016 | 0.013 | 221 | 4.21 |
| 1.4 | 0.002 | 0.794 | 0.001 | 0.005 | 0.017 | 0.013 | 198 | 4.06 |
| 1.6 | 0.002 | 0.650 | 0.002 | 0.008 | 0.015 | 0.011 | 194 | 4.28 |
| 1.8 | 0.004 | 0.763 | 0.003 | 0.015 | 0.017 | 0.012 | 207 | 4.77 |
| 2.0 | 0.004 | 0.932 | 0.003 | 0.018 | 0.020 | 0.014 | 211 | 5.03 |
| 2.2 | 0.003 | 0.634 | 0.003 | 0.011 | 0.018 | 0.007 | 178 | 4.51 |
| 2.4 | 0.001 | 0.266 | 0.003 | 0.008 | 0.013 | 0.001 | 127 | 3.66 |
| 2.6 | 0.001 | 0.120 | 0.002 | 0.010 | 0.007 | 0.001 | 109 | 3.84 |
| 2.8 | 0.008 | 0.278 | 0.001 | 0.057 | 0.002 | 0.004 | 157 | 6.29 |
| 3.0 | 0.021 | 0.731 | 0.002 | 0.155 | 0.003 | 0.011 | 232 | 9.55 |
| 3.2 | 0.020 | 0.704 | 0.005 | 0.147 | 0.006 | 0.009 | 249 | 10.3 |
| 3.4 | 0.012 | 0.444 | 0.007 | 0.091 | 0.007 | 0.004 | 191 | 7.95 |
| 3.6 | 0.005 | 0.184 | 0.003 | 0.037 | 0.004 | 0.001 | 105 | 4.41 |
| 3.8 | 0.001 | 0.027 | 0.000 | 0.006 | 0.001 | 0.000 | 41 | 1.72 |
| 4.0 | 0.000 | 0.002 | 0.000 | 0.000 | 0.000 | 0.000 | 16.4 | 0.724 |
| 4.2 | 0.000 | 0.020 | 0.002 | 0.005 | 0.001 | 0.000 | 23.5 | 1.1 |
| 4.4 | 0.002 | 0.099 | 0.008 | 0.023 | 0.003 | 0.002 | 40.3 | 1.9 |
| 4.6 | 0.002 | 0.101 | 0.008 | 0.024 | 0.003 | 0.002 | 41.6 | 1.97 |
| 4.8 | 0.000 | 0.026 | 0.002 | 0.006 | 0.001 | 0.000 | 28.2 | 1.34 |
| 5.0 | 0.000 | 0.036 | 0.000 | 0.010 | 0.000 | 0.001 | 19.9 | 0.954 |
| 5.2 | 0.000 | 0.065 | 0.000 | 0.019 | 0.000 | 0.002 | 17.2 | 0.831 |
| 5.4 | 0.000 | 0.022 | 0.000 | 0.006 | 0.000 | 0.001 | 11 | 0.532 |
| 5.6 | 0.000 | 0.001 | 0.000 | 0.000 | 0.000 | 0.000 | 4.04 | 0.196 |
| 6.4 | 0.000 | 0.000 | 0.000 | 0.000 | 0.000 | 0.000 | 7.28 | 0.442 |
| 6.6 | 0.002 | 0.005 | 0.010 | 0.000 | 0.000 | 0.000 | 24 | 1.46 |
| 6.8 | 0.008 | 0.023 | 0.046 | 0.000 | 0.000 | 0.000 | 47.8 | 2.9 |
| 7.0 | 0.009 | 0.025 | 0.048 | 0.000 | 0.000 | 0.000 | 69.1 | 4.21 |
| 7.2 | 0.012 | 0.043 | 0.069 | 0.003 | 0.000 | 0.000 | 86.5 | 5.28 |
| 7.4 | 0.016 | 0.060 | 0.094 | 0.004 | 0.000 | 0.001 | 88.7 | 5.42 |
| 7.6 | 0.005 | 0.021 | 0.032 | 0.001 | 0.000 | 0.000 | 77.8 | 4.76 |
| 7.8 | 0.009 | 0.036 | 0.056 | 0.002 | 0.000 | 0.000 | 87.1 | 5.34 |
| 8.0 | 0.016 | 0.067 | 0.104 | 0.003 | 0.000 | 0.001 | 115 | 7.06 |
| 8.2 | 0.015 | 0.062 | 0.099 | 0.002 | 0.001 | 0.000 | 138 | 8.41 |
| 8.4 | 0.022 | 0.089 | 0.145 | 0.001 | 0.002 | 0.000 | 134 | 8.19 |
| 8.6 | 0.011 | 0.041 | 0.068 | 0.000 | 0.001 | 0.000 | 90.6 | 5.52 |
| 8.8 | 0.001 | 0.005 | 0.007 | 0.000 | 0.000 | 0.000 | 37.1 | 2.26 |
| 18.2 | 0.014 | 0.000 | 0.000 | 0.000 | 0.014 | 0.000 | 427 | 15.1 |
| 18.4 | 0.183 | 0.001 | 0.000 | 0.000 | 0.178 | 0.000 | 1050 | 37.1 |
| 18.6 | 0.408 | 0.003 | 0.000 | 0.000 | 0.397 | 0.000 | 1400 | 49.5 |
| 18.8 | 0.158 | 0.001 | 0.000 | 0.000 | 0.154 | 0.000 | 1070 | 38.2 |
| 19.0 | 0.031 | 0.000 | 0.000 | 0.000 | 0.038 | 0.000 | 668 | 24 |
| 19.2 | 0.097 | 0.000 | 0.001 | 0.000 | 0.128 | 0.000 | 640 | 23.4 |
| 19.4 | 0.118 | 0.001 | 0.002 | 0.000 | 0.156 | 0.000 | 726 | 26.7 |
| 19.6 | 0.094 | 0.001 | 0.003 | 0.001 | 0.128 | 0.000 | 711 | 26.2 |
| 19.8 | 0.081 | 0.001 | 0.004 | 0.001 | 0.112 | 0.000 | 670 | 24.8 |
| 20.0 | 0.087 | 0.002 | 0.007 | 0.000 | 0.127 | 0.000 | 657 | 24.5 |
| 20.2 | 0.092 | 0.003 | 0.009 | 0.000 | 0.137 | 0.000 | 600 | 22.5 |
| 20.4 | 0.033 | 0.001 | 0.004 | 0.000 | 0.051 | 0.000 | 671 | 26 |
| 20.6 | 0.004 | 0.000 | 0.000 | 0.000 | 0.073 | 0.000 | 1740 | 69 |
| 20.8 | 0.058 | 0.002 | 0.000 | 0.002 | 0.788 | 0.001 | 4510 | 176 |
| 21.0 | 0.603 | 0.009 | 0.000 | 0.025 | 2.217 | 0.010 | 7180 | 275 |
| 21.2 | 1.335 | 0.015 | 0.000 | 0.056 | 1.569 | 0.023 | 6670 | 248 |
| 21.4 | 0.643 | 0.006 | 0.000 | 0.027 | 0.238 | 0.011 | 3600 | 129 |
| 21.6 | 0.069 | 0.001 | 0.000 | 0.003 | 0.007 | 0.001 | 1140 | 38.7 |
| 21.8 | 0.004 | 0.000 | 0.000 | 0.000 | 0.000 | 0.000 | 299 | 9.02 |
| 22.0 | 0.077 | 0.001 | 0.006 | 0.001 | 0.005 | 0.000 | 346 | 9.18 |
| 22.2 | 0.440 | 0.005 | 0.030 | 0.005 | 0.028 | 0.002 | 653 | 17.3 |
| 22.4 | 0.554 | 0.006 | 0.037 | 0.006 | 0.036 | 0.002 | 817 | 22.6 |
| 22.6 | 0.204 | 0.003 | 0.014 | 0.002 | 0.058 | 0.001 | 847 | 26.3 |
| 22.8 | 0.156 | 0.004 | 0.006 | 0.001 | 0.142 | 0.000 | 1130 | 39.4 |
| 23.0 | 0.250 | 0.007 | 0.003 | 0.001 | 0.274 | 0.000 | 1830 | 65.9 |
| 23.2 | 0.508 | 0.017 | 0.001 | 0.001 | 0.619 | 0.000 | 2380 | 85.9 |
| 23.4 | 0.373 | 0.010 | 0.000 | 0.001 | 0.425 | 0.000 | 1980 | 71.5 |
| 23.6 | 0.083 | 0.001 | 0.000 | 0.000 | 0.080 | 0.000 | 982 | 35.3 |
| 23.8 | 0.005 | 0.000 | 0.000 | 0.000 | 0.004 | 0.000 | 285 | 10.2 |

The peaks at 1.5 keV are below. A peak's place in LAK is the energy that has the same share of the electrons above it.

| Phase | Binding energy (eV) | In LAK (eV) | Height (b/eV per atom) | Made of |
| --- | --- | --- | --- | --- |
| BiF5 | 0.5 ± <0.1 | 0.5 | 462 | F p 60%, Bi d 39% |
| BiF5 | 3.1 ± <0.1 | 3.1 | 251 | Bi p 45%, F p 35%, F s 10% |
| BiF5 | 8.3 ± 0.1 | 8.2 | 141 | Bi s 70%, F s 19% |
| BiF5 | 18.6 ± 0.5 | 19.1 | 1400 | Bi d 73%, F s 27% |
| BiF5 | 19.5 ± 0.5 | 20.0 | 730 | Bi d 79%, F s 21% |
| BiF5 | 21.1 ± 0.4 | 21.5 | 7410 | Bi d 84%, F s 16% |
| BiF5 | 23.2 ± 0.4 | 23.6 | 2380 | Bi d 76%, F s 24% |

### TaSbF10, a competing phase

In r²SCAN, on a 5×4×3 mesh, the highest filled level is at -2.5515 eV. The settings and the last cycles are below, and then, as a sample of VASP's projections, those of the highest filled band at the first k-point. The atoms are 20 F, 2 Sb, 2 Ta, in that order.

```
ENCUT = 500
ISMEAR = 0
SIGMA = 0.03
METAGGA = R2SCAN
LORBIT = 1
RWIGS = 0.85 1.39 1.45

       N       E                     dE             d eps       ncg     rms          rms(c)
DAV:   7    -0.286103948754E+03    0.10528E-03   -0.40107E-05  6024   0.215E-01    0.517E-02
DAV:   8    -0.286103929407E+03    0.19347E-04   -0.13395E-04  9368   0.144E-01
   1 F= -.28610393E+03 E0= -.28610393E+03  d E =-.233993E-51

band    98 # energy   -2.55399545 # occ.  2.00000000
ion      s     py     pz     px    dxy    dyz    dz2    dxz  x2-y2  fy3x2   fxyz   fyz2    fz3   fxz2   fzx2    fx3    tot
    1  0.000  0.000  0.000  0.002  0.000  0.000  0.000  0.000  0.000  0.000  0.000  0.000  0.000  0.000  0.000  0.000  0.002
    2  0.000  0.000  0.000  0.002  0.000  0.000  0.000  0.000  0.000  0.000  0.000  0.000  0.000  0.000  0.000  0.000  0.002
    3  0.000  0.002  0.000  0.000  0.000  0.000  0.000  0.000  0.000  0.000  0.000  0.000  0.000  0.000  0.000  0.000  0.003
    4  0.000  0.002  0.000  0.000  0.000  0.000  0.000  0.000  0.000  0.000  0.000  0.000  0.000  0.000  0.000  0.000  0.003
    5  0.000  0.009  0.000  0.000  0.000  0.000  0.000  0.000  0.000  0.000  0.000  0.000  0.000  0.000  0.000  0.000  0.010
    6  0.000  0.009  0.000  0.000  0.000  0.000  0.000  0.000  0.000  0.000  0.000  0.000  0.000  0.000  0.000  0.000  0.010
    7  0.000  0.076  0.004  0.007  0.000  0.000  0.000  0.000  0.000  0.000  0.000  0.000  0.000  0.000  0.000  0.000  0.087
    8  0.000  0.076  0.004  0.007  0.000  0.000  0.000  0.000  0.000  0.000  0.000  0.000  0.000  0.000  0.000  0.000  0.087
    9  0.000  0.024  0.018  0.069  0.000  0.000  0.000  0.000  0.000  0.000  0.000  0.000  0.000  0.000  0.000  0.000  0.111
   10  0.000  0.024  0.018  0.069  0.000  0.000  0.000  0.000  0.000  0.000  0.000  0.000  0.000  0.000  0.000  0.000  0.111
   11  0.000  0.085  0.005  0.074  0.000  0.000  0.000  0.000  0.000  0.000  0.000  0.000  0.000  0.000  0.000  0.000  0.164
   12  0.000  0.085  0.005  0.074  0.000  0.000  0.000  0.000  0.000  0.000  0.000  0.000  0.000  0.000  0.000  0.000  0.164
   13  0.000  0.005  0.001  0.003  0.000  0.000  0.000  0.000  0.000  0.000  0.000  0.000  0.000  0.000  0.000  0.000  0.009
   14  0.000  0.005  0.001  0.003  0.000  0.000  0.000  0.000  0.000  0.000  0.000  0.000  0.000  0.000  0.000  0.000  0.009
   15  0.000  0.003  0.003  0.002  0.000  0.000  0.000  0.000  0.000  0.000  0.000  0.000  0.000  0.000  0.000  0.000  0.008
   16  0.000  0.003  0.003  0.002  0.000  0.000  0.000  0.000  0.000  0.000  0.000  0.000  0.000  0.000  0.000  0.000  0.008
   17  0.000  0.000  0.000  0.001  0.000  0.000  0.000  0.000  0.000  0.000  0.000  0.000  0.000  0.000  0.000  0.000  0.001
   18  0.000  0.000  0.000  0.001  0.000  0.000  0.000  0.000  0.000  0.000  0.000  0.000  0.000  0.000  0.000  0.000  0.001
   19  0.000  0.008  0.001  0.000  0.000  0.000  0.000  0.000  0.000  0.000  0.000  0.000  0.000  0.000  0.000  0.000  0.009
   20  0.000  0.008  0.001  0.000  0.000  0.000  0.000  0.000  0.000  0.000  0.000  0.000  0.000  0.000  0.000  0.000  0.009
   21  0.000  0.000  0.000  0.000  0.001  0.000  0.000  0.000  0.000  0.000  0.000  0.000  0.001  0.000  0.000  0.004  0.006
   22  0.000  0.000  0.000  0.000  0.001  0.000  0.000  0.000  0.000  0.000  0.000  0.000  0.001  0.000  0.000  0.004  0.006
   23  0.000  0.000  0.000  0.000  0.000  0.000  0.000  0.000  0.000  0.000  0.000  0.000  0.000  0.000  0.000  0.000  0.000
   24  0.000  0.000  0.000  0.000  0.000  0.000  0.000  0.000  0.000  0.000  0.000  0.000  0.000  0.000  0.000  0.000  0.000
tot    0.000  0.426  0.065  0.318  0.001  0.001  0.001  0.000  0.001  0.001  0.000  0.000  0.002  0.000  0.000  0.007  0.824
```

In LAK, on a 5×4×3 mesh, the highest filled level is at -2.5272 eV. The settings and the last cycles are below, and then, as a sample of VASP's projections, those of the highest filled band at the first k-point. The atoms are 20 F, 2 Sb, 2 Ta, in that order.

```
ENCUT = 500
ISMEAR = 0
SIGMA = 0.03
METAGGA = LAK
LORBIT = 1
RWIGS = 0.85 1.39 1.45

       N       E                     dE             d eps       ncg     rms          rms(c)
DAV:  30     0.474099867336E+02    0.19371E-03   -0.36171E-04 10240   0.198E-01    0.658E-02
DAV:  31     0.474099741726E+02   -0.12561E-04   -0.77669E-05  7168   0.708E-02
   1 F= 0.47409974E+02 E0= 0.47409974E+02  d E =-.542407E-77

band    98 # energy   -2.52959815 # occ.  2.00000000
ion      s     py     pz     px    dxy    dyz    dz2    dxz  x2-y2  fy3x2   fxyz   fyz2    fz3   fxz2   fzx2    fx3    tot
    1  0.000  0.000  0.000  0.002  0.000  0.000  0.000  0.000  0.000  0.000  0.000  0.000  0.000  0.000  0.000  0.000  0.002
    2  0.000  0.000  0.000  0.002  0.000  0.000  0.000  0.000  0.000  0.000  0.000  0.000  0.000  0.000  0.000  0.000  0.002
    3  0.000  0.003  0.000  0.000  0.000  0.000  0.000  0.000  0.000  0.000  0.000  0.000  0.000  0.000  0.000  0.000  0.003
    4  0.000  0.003  0.000  0.000  0.000  0.000  0.000  0.000  0.000  0.000  0.000  0.000  0.000  0.000  0.000  0.000  0.003
    5  0.000  0.009  0.000  0.000  0.000  0.000  0.000  0.000  0.000  0.000  0.000  0.000  0.000  0.000  0.000  0.000  0.010
    6  0.000  0.009  0.000  0.000  0.000  0.000  0.000  0.000  0.000  0.000  0.000  0.000  0.000  0.000  0.000  0.000  0.010
    7  0.000  0.076  0.004  0.006  0.000  0.000  0.000  0.000  0.000  0.000  0.000  0.000  0.000  0.000  0.000  0.000  0.086
    8  0.000  0.076  0.004  0.006  0.000  0.000  0.000  0.000  0.000  0.000  0.000  0.000  0.000  0.000  0.000  0.000  0.086
    9  0.000  0.024  0.019  0.069  0.000  0.000  0.000  0.000  0.000  0.000  0.000  0.000  0.000  0.000  0.000  0.000  0.112
   10  0.000  0.024  0.019  0.069  0.000  0.000  0.000  0.000  0.000  0.000  0.000  0.000  0.000  0.000  0.000  0.000  0.112
   11  0.000  0.085  0.004  0.075  0.000  0.000  0.000  0.000  0.000  0.000  0.000  0.000  0.000  0.000  0.000  0.000  0.164
   12  0.000  0.085  0.004  0.075  0.000  0.000  0.000  0.000  0.000  0.000  0.000  0.000  0.000  0.000  0.000  0.000  0.164
   13  0.000  0.005  0.001  0.003  0.000  0.000  0.000  0.000  0.000  0.000  0.000  0.000  0.000  0.000  0.000  0.000  0.009
   14  0.000  0.005  0.001  0.003  0.000  0.000  0.000  0.000  0.000  0.000  0.000  0.000  0.000  0.000  0.000  0.000  0.009
   15  0.000  0.003  0.003  0.002  0.000  0.000  0.000  0.000  0.000  0.000  0.000  0.000  0.000  0.000  0.000  0.000  0.008
   16  0.000  0.003  0.003  0.002  0.000  0.000  0.000  0.000  0.000  0.000  0.000  0.000  0.000  0.000  0.000  0.000  0.008
   17  0.000  0.000  0.000  0.001  0.000  0.000  0.000  0.000  0.000  0.000  0.000  0.000  0.000  0.000  0.000  0.000  0.001
   18  0.000  0.000  0.000  0.001  0.000  0.000  0.000  0.000  0.000  0.000  0.000  0.000  0.000  0.000  0.000  0.000  0.001
   19  0.000  0.008  0.001  0.000  0.000  0.000  0.000  0.000  0.000  0.000  0.000  0.000  0.000  0.000  0.000  0.000  0.009
   20  0.000  0.008  0.001  0.000  0.000  0.000  0.000  0.000  0.000  0.000  0.000  0.000  0.000  0.000  0.000  0.000  0.009
   21  0.000  0.000  0.000  0.000  0.001  0.000  0.000  0.000  0.000  0.000  0.000  0.000  0.001  0.000  0.000  0.004  0.006
   22  0.000  0.000  0.000  0.000  0.001  0.000  0.000  0.000  0.000  0.000  0.000  0.000  0.001  0.000  0.000  0.004  0.006
   23  0.000  0.000  0.000  0.000  0.000  0.000  0.000  0.000  0.000  0.000  0.000  0.000  0.000  0.000  0.000  0.000  0.000
   24  0.000  0.000  0.000  0.000  0.000  0.000  0.000  0.000  0.000  0.000  0.000  0.000  0.000  0.000  0.000  0.000  0.000
tot    0.000  0.426  0.065  0.317  0.001  0.001  0.001  0.000  0.001  0.001  0.000  0.000  0.002  0.000  0.000  0.007  0.823
```

The filled states of r²SCAN, per eV and atom, summed from VASP's projections with a Gaussian of standard deviation 0.15 eV, and the two spectra in barns per eV and atom, are below. Rows with next to no filled states are left out.

| Binding energy (eV) | F s | F p | Sb s | Sb p | Sb d | Sb f | Ta s | Ta p | Ta d | Ta f | At 1.5 keV | At 6 keV |
| --- | --- | --- | --- | --- | --- | --- | --- | --- | --- | --- | --- | --- |
| -0.4 | 0.000 | 0.003 | 0.000 | 0.000 | 0.000 | 0.000 | 0.000 | 0.000 | 0.000 | 0.000 | 11 | 0.0727 |
| -0.2 | 0.000 | 0.098 | 0.000 | 0.000 | 0.000 | 0.001 | 0.000 | 0.000 | 0.000 | 0.000 | 43.2 | 0.294 |
| 0.0 | 0.000 | 0.630 | 0.000 | 0.000 | 0.001 | 0.006 | 0.000 | 0.000 | 0.001 | 0.001 | 105 | 0.755 |
| 0.2 | 0.000 | 1.136 | 0.000 | 0.001 | 0.004 | 0.012 | 0.000 | 0.001 | 0.002 | 0.003 | 175 | 1.39 |
| 0.4 | 0.001 | 1.255 | 0.000 | 0.001 | 0.009 | 0.015 | 0.000 | 0.003 | 0.004 | 0.008 | 234 | 2.09 |
| 0.6 | 0.001 | 1.433 | 0.000 | 0.001 | 0.013 | 0.016 | 0.000 | 0.006 | 0.006 | 0.011 | 278 | 2.81 |
| 0.8 | 0.002 | 1.449 | 0.000 | 0.002 | 0.016 | 0.014 | 0.000 | 0.010 | 0.006 | 0.015 | 309 | 3.54 |
| 1.0 | 0.003 | 1.382 | 0.000 | 0.004 | 0.021 | 0.010 | 0.000 | 0.014 | 0.008 | 0.018 | 326 | 4.21 |
| 1.2 | 0.004 | 1.242 | 0.001 | 0.006 | 0.026 | 0.008 | 0.001 | 0.017 | 0.010 | 0.015 | 323 | 4.62 |
| 1.4 | 0.004 | 0.958 | 0.001 | 0.007 | 0.024 | 0.006 | 0.001 | 0.016 | 0.010 | 0.011 | 295 | 4.59 |
| 1.6 | 0.004 | 0.756 | 0.001 | 0.009 | 0.019 | 0.004 | 0.002 | 0.012 | 0.012 | 0.009 | 266 | 4.47 |
| 1.8 | 0.004 | 0.787 | 0.000 | 0.008 | 0.016 | 0.004 | 0.004 | 0.015 | 0.017 | 0.009 | 253 | 4.57 |
| 2.0 | 0.004 | 0.814 | 0.000 | 0.007 | 0.013 | 0.003 | 0.006 | 0.015 | 0.024 | 0.010 | 244 | 4.75 |
| 2.2 | 0.005 | 0.681 | 0.001 | 0.009 | 0.010 | 0.003 | 0.011 | 0.011 | 0.025 | 0.009 | 231 | 4.97 |
| 2.4 | 0.007 | 0.519 | 0.000 | 0.014 | 0.007 | 0.002 | 0.018 | 0.009 | 0.027 | 0.008 | 228 | 5.53 |
| 2.6 | 0.009 | 0.484 | 0.000 | 0.020 | 0.004 | 0.001 | 0.014 | 0.010 | 0.053 | 0.007 | 254 | 6.57 |
| 2.8 | 0.010 | 0.602 | 0.000 | 0.022 | 0.003 | 0.002 | 0.010 | 0.011 | 0.094 | 0.006 | 294 | 7.64 |
| 3.0 | 0.009 | 0.609 | 0.001 | 0.016 | 0.003 | 0.002 | 0.006 | 0.006 | 0.111 | 0.004 | 314 | 8.02 |
| 3.2 | 0.008 | 0.576 | 0.001 | 0.017 | 0.003 | 0.002 | 0.005 | 0.003 | 0.112 | 0.002 | 300 | 7.61 |
| 3.4 | 0.009 | 0.463 | 0.000 | 0.022 | 0.002 | 0.002 | 0.006 | 0.002 | 0.089 | 0.002 | 253 | 6.5 |
| 3.6 | 0.008 | 0.345 | 0.000 | 0.038 | 0.001 | 0.002 | 0.004 | 0.001 | 0.045 | 0.001 | 183 | 4.83 |
| 3.8 | 0.005 | 0.184 | 0.000 | 0.030 | 0.001 | 0.001 | 0.001 | 0.000 | 0.014 | 0.000 | 115 | 3.18 |
| 4.0 | 0.002 | 0.061 | 0.003 | 0.010 | 0.000 | 0.001 | 0.000 | 0.000 | 0.005 | 0.000 | 85.9 | 2.6 |
| 4.2 | 0.008 | 0.171 | 0.016 | 0.027 | 0.001 | 0.002 | 0.002 | 0.001 | 0.016 | 0.000 | 102 | 3.3 |
| 4.4 | 0.010 | 0.223 | 0.019 | 0.036 | 0.002 | 0.003 | 0.004 | 0.001 | 0.018 | 0.000 | 123 | 3.94 |
| 4.6 | 0.005 | 0.172 | 0.006 | 0.025 | 0.002 | 0.002 | 0.004 | 0.001 | 0.017 | 0.000 | 130 | 3.95 |
| 4.8 | 0.005 | 0.281 | 0.001 | 0.037 | 0.004 | 0.003 | 0.007 | 0.002 | 0.035 | 0.000 | 122 | 3.51 |
| 5.0 | 0.002 | 0.130 | 0.000 | 0.017 | 0.002 | 0.001 | 0.003 | 0.001 | 0.017 | 0.000 | 82.1 | 2.31 |
| 5.2 | 0.000 | 0.011 | 0.000 | 0.001 | 0.000 | 0.000 | 0.000 | 0.000 | 0.001 | 0.000 | 33 | 0.918 |
| 6.6 | 0.000 | 0.000 | 0.000 | 0.000 | 0.000 | 0.000 | 0.000 | 0.000 | 0.000 | 0.000 | 14.5 | 0.715 |
| 6.8 | 0.002 | 0.014 | 0.011 | 0.000 | 0.000 | 0.000 | 0.000 | 0.000 | 0.001 | 0.000 | 56 | 2.77 |
| 7.0 | 0.018 | 0.119 | 0.087 | 0.003 | 0.000 | 0.000 | 0.001 | 0.001 | 0.006 | 0.000 | 118 | 5.82 |
| 7.2 | 0.026 | 0.173 | 0.127 | 0.004 | 0.000 | 0.000 | 0.002 | 0.002 | 0.008 | 0.001 | 134 | 6.64 |
| 7.4 | 0.007 | 0.044 | 0.033 | 0.001 | 0.000 | 0.000 | 0.001 | 0.001 | 0.002 | 0.000 | 83 | 4.11 |
| 7.6 | 0.000 | 0.002 | 0.001 | 0.000 | 0.000 | 0.000 | 0.000 | 0.000 | 0.000 | 0.000 | 27.9 | 1.38 |
| 20.0 | 0.018 | 0.000 | 0.000 | 0.000 | 0.002 | 0.000 | 0.000 | 0.000 | 0.000 | 0.000 | 204 | 4.1 |
| 20.2 | 0.215 | 0.001 | 0.000 | 0.002 | 0.024 | 0.000 | 0.000 | 0.001 | 0.000 | 0.000 | 576 | 11.8 |
| 20.4 | 0.657 | 0.002 | 0.000 | 0.007 | 0.056 | 0.002 | 0.000 | 0.012 | 0.002 | 0.003 | 986 | 20.6 |
| 20.6 | 0.785 | 0.003 | 0.000 | 0.009 | 0.045 | 0.002 | 0.000 | 0.025 | 0.004 | 0.006 | 1040 | 22.1 |
| 20.8 | 0.278 | 0.001 | 0.000 | 0.003 | 0.013 | 0.001 | 0.000 | 0.011 | 0.002 | 0.003 | 764 | 16.7 |
| 21.0 | 0.124 | 0.001 | 0.000 | 0.002 | 0.001 | 0.001 | 0.000 | 0.005 | 0.004 | 0.001 | 738 | 16.8 |
| 21.2 | 0.759 | 0.006 | 0.001 | 0.012 | 0.001 | 0.004 | 0.004 | 0.027 | 0.029 | 0.008 | 1180 | 27.2 |
| 21.4 | 1.274 | 0.012 | 0.004 | 0.023 | 0.002 | 0.008 | 0.011 | 0.034 | 0.040 | 0.013 | 1490 | 34.5 |
| 21.6 | 0.778 | 0.008 | 0.014 | 0.014 | 0.002 | 0.006 | 0.011 | 0.010 | 0.014 | 0.007 | 1240 | 28.6 |
| 21.8 | 0.344 | 0.005 | 0.014 | 0.007 | 0.001 | 0.004 | 0.004 | 0.001 | 0.002 | 0.002 | 737 | 17 |
| 22.0 | 0.112 | 0.001 | 0.003 | 0.002 | 0.001 | 0.001 | 0.001 | 0.000 | 0.001 | 0.000 | 436 | 9.85 |
| 22.2 | 0.269 | 0.001 | 0.000 | 0.005 | 0.003 | 0.002 | 0.002 | 0.000 | 0.004 | 0.000 | 405 | 8.92 |
| 22.4 | 0.310 | 0.001 | 0.001 | 0.006 | 0.004 | 0.002 | 0.003 | 0.000 | 0.004 | 0.000 | 435 | 9.61 |
| 22.6 | 0.204 | 0.001 | 0.008 | 0.002 | 0.001 | 0.001 | 0.001 | 0.000 | 0.002 | 0.000 | 428 | 9.68 |
| 22.8 | 0.336 | 0.002 | 0.019 | 0.002 | 0.000 | 0.000 | 0.002 | 0.001 | 0.003 | 0.000 | 386 | 8.92 |
| 23.0 | 0.149 | 0.001 | 0.009 | 0.001 | 0.000 | 0.000 | 0.001 | 0.000 | 0.001 | 0.000 | 255 | 5.94 |
| 23.2 | 0.013 | 0.000 | 0.001 | 0.000 | 0.000 | 0.000 | 0.000 | 0.000 | 0.000 | 0.000 | 101 | 2.37 |
| 27.0 | 0.000 | 0.000 | 0.000 | 0.000 | 0.001 | 0.000 | 0.000 | 0.000 | 0.000 | 0.000 | 203 | 2.8 |
| 27.2 | 0.000 | 0.000 | 0.000 | 0.000 | 0.041 | 0.000 | 0.000 | 0.000 | 0.000 | 0.000 | 936 | 12.9 |
| 27.4 | 0.000 | 0.001 | 0.000 | 0.000 | 0.524 | 0.000 | 0.000 | 0.000 | 0.000 | 0.000 | 2370 | 32.6 |
| 27.6 | 0.001 | 0.001 | 0.000 | 0.000 | 1.270 | 0.000 | 0.000 | 0.000 | 0.000 | 0.000 | 3360 | 46.4 |
| 27.8 | 0.002 | 0.001 | 0.000 | 0.000 | 0.604 | 0.000 | 0.000 | 0.000 | 0.000 | 0.000 | 3030 | 41.8 |
| 28.0 | 0.019 | 0.003 | 0.000 | 0.000 | 0.369 | 0.000 | 0.000 | 0.000 | 0.000 | 0.000 | 2510 | 34.9 |
| 28.2 | 0.048 | 0.009 | 0.000 | 0.000 | 0.817 | 0.000 | 0.000 | 0.000 | 0.000 | 0.000 | 2310 | 32.2 |
| 28.4 | 0.021 | 0.004 | 0.000 | 0.000 | 0.357 | 0.000 | 0.000 | 0.000 | 0.000 | 0.000 | 1590 | 22.2 |
| 28.6 | 0.002 | 0.000 | 0.000 | 0.000 | 0.027 | 0.000 | 0.000 | 0.000 | 0.000 | 0.000 | 637 | 8.87 |
| 33.8 | 0.000 | 0.000 | 0.000 | 0.000 | 0.000 | 0.000 | 0.000 | 0.003 | 0.000 | 0.000 | 40.7 | 2.64 |
| 34.0 | 0.003 | 0.001 | 0.000 | 0.000 | 0.000 | 0.000 | 0.000 | 0.123 | 0.000 | 0.000 | 74.7 | 4.83 |

The peaks at 1.5 keV are below. A peak's place in LAK is the energy that has the same share of the electrons above it.

| Phase | Binding energy (eV) | In LAK (eV) | Height (b/eV per atom) | Made of |
| --- | --- | --- | --- | --- |
| TaSbF10 | 1.1 ± <0.1 | 1.1 | 328 | F p 58%, Sb d 28% |
| TaSbF10 | 3.0 ± <0.1 | 3.0 | 314 | Ta d 53%, F p 27% |
| TaSbF10 | 4.6 ± <0.1 | 4.6 | 130 | Ta d 27%, Sb p 24%, F p 24% |
| TaSbF10 | 7.1 ± 0.1 | 7.0 | 136 | Sb s 59%, F s 18%, F p 12% |
| TaSbF10 | 20.5 ± 0.6 | 21.1 | 1070 | F s 81%, Sb d 16% |
| TaSbF10 | 21.4 ± 0.6 | 22.0 | 1490 | F s 93% |
| TaSbF10 | 22.4 ± 0.7 | 23.1 | 435 | F s 94% |
| TaSbF10 | 27.6 ± 0.3 | 27.9 | 3360 | Sb d 100% |

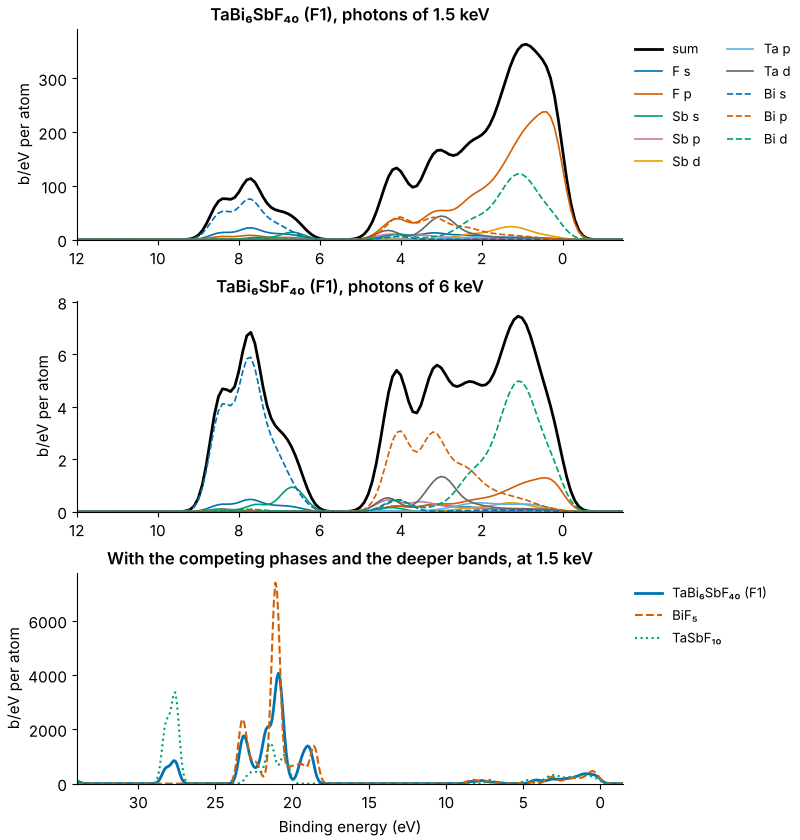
The valence photoemission of TaBi6SbF40 (F1) in r²SCAN without spin–orbit coupling, by orbital at two photon energies, and beside its competing phases. Each crystal's energies are counted from its own valence top, or Fermi level if it has no gap, and lines are drawn 0.6 eV wide. The first two panels are scaled to the upper band, so a deeper peak may run off them.

### Wall times

Each is the whole time from the start to the converged result. Like runs can differ several times over from one machine to another.

```
VASP, r²SCAN, valence states, TaBi6SbF40 (F1-3), 48 atoms, 500 eV, 4×4×3 k-points: 32.1 min on 16 virtual CPU cores (AMD EPYC)
VASP, LAK, valence states, TaBi6SbF40 (F1-3), 48 atoms, 500 eV, 4×4×3 k-points: 39.9 min on 16 virtual CPU cores (AMD EPYC)
VASP, r²SCAN, valence states, TaBi6SbF40 (F1-1), 48 atoms, 500 eV, 4×4×3 k-points: 25.2 min on 16 virtual CPU cores (AMD EPYC)
VASP, LAK, valence states, TaBi6SbF40 (F1-1), 48 atoms, 500 eV, 4×4×3 k-points: 29.6 min on 16 virtual CPU cores (AMD EPYC)
VASP, r²SCAN, valence states, BiF5, 6 atoms, 500 eV, 8×6×6 k-points: 0.90 min on 16 virtual CPU cores (AMD EPYC)
VASP, LAK, valence states, BiF5, 6 atoms, 500 eV, 8×6×6 k-points: 1.4 min on 16 virtual CPU cores (AMD EPYC)
VASP, r²SCAN, valence states, TaSbF10, 24 atoms, 500 eV, 5×4×3 k-points: 4.9 min on 16 virtual CPU cores (AMD EPYC)
VASP, LAK, valence states, TaSbF10, 24 atoms, 500 eV, 5×4×3 k-points: 19.1 min on 16 virtual CPU cores (AMD EPYC)
```

Further known sources of error: a numerical error that none of the above covers.

## X-ray absorption at the K edges of TaBi6SbF40, polymorph F1

At a K edge an X-ray lifts a 1s electron into the empty states that have p character at the same atom. The edge's place follows the atom's charge, and its shape the neighbours' arrangement, so it is a fingerprint of the site that needs no long-range order. An electron-loss spectrum at small angles has the same shape.

The hole pulls those states down, so it is put in. For each absorbing site a supercell is converged in r²SCAN at a cutoff of 450 eV, with the atoms held and one electron taken from that atom's 1s shell. With that density held, many more bands are found on a mesh at least as fine, and VASP sums the dipole transitions into the imaginary permittivity ε₂. It prints that multiplied by the factor CH_AMPLIFICATION, and the cross-section is σ = ωε₂V/c, with V the supercell's volume.

A transition's energy is the cost of making the hole, plus the empty level's own energy, which in a metal is counted from the Fermi level. That holds a constant of the absorber's PAW file, so only differences between crystals have meaning. The absorbing atom can have a fuller PAW file than the others, with its hole or without, so one supercell's energy and count of electrons can differ from one absorbing element to the next. The holes are made on sites that are picked to differ in the ground state's core levels and in neighbours, and each stands for the sites that are most like it in both. Quadrupole transitions, spin–orbit coupling, vibrations, multiplets and the hole's lifetime are left out.

Orderings of polymorph F1: F1-3, Cm, 48 atoms, standing for orderings with 36% of the polymorph's weight at 300 K; F1-1, P1, 48 atoms, standing for orderings with 28% of the polymorph's weight at 300 K.

For reference, BiF5 and TaSbF10 are relaxed in the same way and put through the same calculation. They made up the lowest mixture of competing phases at 0 K in the learned potential of the structure search. DFT may favour another mixture, so a sample that split could hold other phases, with other spectra.

### TaBi6SbF40, polymorph F1, ordering F1-3

Within 0.02 Å its space group is Cm, and its cell of 48 atoms has these vectors in Å, which fix x, y and z: a₁ = (8.5631, -0.0176, -0.0531); a₂ = (-3.2880, 7.9064, -0.0488); a₃ = (-0.9222, -1.3818, 9.7136). Each atom's number in VASP's tables for this cell (a supercell has its own), its site and its fractional coordinates are:

(This output is printed above, under “Field gradients at the nuclei of TaBi6SbF40, polymorph F1”.)

(This table is printed above, under “NMR shieldings of TaBi6SbF40, polymorph F1”.)

Its holes are made in a supercell of 48 atoms, in which a hole's images lie at least 8.6 Å away. The electron leaves the cell, whose charge a uniform background cancels.

With this electronic permittivity, from r²SCAN for independent particles, the images' energy is 0.814 eV.

```
  frequency dependent      REAL DIELECTRIC FUNCTION (independent particle, no local field effects) density-density
     E(ev)        X           Y           Z
  ------------------------------------------------
    0.000000    2.812928    2.839401    3.038320
```

Only the diagonal is shown and used.

A hole in F2's 1s shell, on a 2×2×2 mesh. The settings with the hole are below, and then the last cycles without it and with it.

(This output is printed above, under “Core-level photoemission of TaBi6SbF40, polymorph F1”.)

The transitions use 544 bands on a 3×3×3 mesh, and are amplified 20000 times. These are VASP's rows round the strongest, with the energy in eV on its own scale and ε₂ along xx, yy and zz, cut of the off-diagonal columns, which aren't used:

```
    663.447742394153      0.001880301668      0.027154389258      0.002518781241
    663.471457777157      0.014635166971      0.210335091872      0.019525286663
    663.495173160160      0.073843624040      1.056075913394      0.098128895246
    663.518888543164      0.242372207115      3.450396963446      0.321029810395
    663.542603926168      0.522285847415      7.410447847309      0.691013644266
    663.566319309172      0.758244979624     10.761225532080      1.007995522799
    663.590034692175      0.790629446992     11.315569389748      1.069669560665
    663.613750075179      0.660965524607      9.642992819053      0.924570122025
    663.637465458183      0.477377564537      7.115269437170      0.691261058492
    663.661180841187      0.280691340066      4.238465615576      0.414697834172
    663.684896224190      0.119617388344      1.815206658955      0.178024363538
    663.708611607194      0.034275331740      0.520657231526      0.051077657332
    663.732326990198      0.006395059949      0.097098028907      0.009521330783
```

In the strongest row the mean of xx, yy and zz is 4.39, so before any further broadening σ = 663.6 eV × (4.39/20000) × 656 Å³/(ħc = 1973.3 eV Å) = 4.84 Mb, as 1 Å² is 100 Mb. The table's scale differs from the bands' by a constant, and on theirs that row is at 0.21 eV.

With the PAW file's arbitrary constant, the hole changes the energy by (-828.285) − (-651.866) = -176.419 eV, and the lowest empty level is at -0.358 eV. So on the scale with that constant, which isn't the photon's energy, the transitions begin at -176.777 eV. This site stands for F1, F2.

A hole in F5's 1s shell, on a 2×2×2 mesh. The settings with the hole are below, and then the last cycles without it and with it.

(This output is printed above, under “Core-level photoemission of TaBi6SbF40, polymorph F1”.)

The transitions use 544 bands on a 3×3×3 mesh, and are amplified 20000 times. These are VASP's rows round the strongest, with the energy in eV on its own scale and ε₂ along xx, yy and zz, cut of the off-diagonal columns, which aren't used:

```
    662.255105853680      0.008878061511      0.006252499409      0.064107930858
    662.278784298077      0.040662776473      0.028584326187      0.293056107830
    662.302462742474      0.142979292041      0.100221844470      1.025787442650
    662.326141186871      0.411697405619      0.287595856467      2.933962001351
    662.349819631269      0.964217527561      0.671523423230      6.827680421030
    662.373498075666      1.715057233859      1.191773346401     12.090090118750
    662.397176520063      2.164592417603      1.501726952585     15.216480058809
    662.420854964460      1.861207796573      1.289640034429     13.059631446834
    662.444533408858      1.068882406186      0.739867432137      7.489365582961
    662.468211853255      0.406229002577      0.280934352933      2.842708750491
    662.491890297652      0.101682042290      0.070264162071      0.710686226321
    662.515568742049      0.016709302795      0.011538340167      0.116650120801
    662.539247186447      0.001797548537      0.001240502099      0.012535212660
```

In the strongest row the mean of xx, yy and zz is 6.29, so before any further broadening σ = 662.4 eV × (6.29/20000) × 656 Å³/(ħc = 1973.3 eV Å) = 6.93 Mb, as 1 Å² is 100 Mb. The table's scale differs from the bands' by a constant, and on theirs that row is at -0.99 eV.

With the PAW file's arbitrary constant, the hole changes the energy by (-829.225) − (-651.890) = -177.335 eV, and the lowest empty level is at -1.048 eV. So on the scale with that constant, which isn't the photon's energy, the transitions begin at -178.383 eV. This site stands for F5, F9, F13, F22.

A hole in F14's 1s shell, on a 2×2×2 mesh. The settings with the hole are below, and then the last cycles without it and with it.

(This output is printed above, under “Core-level photoemission of TaBi6SbF40, polymorph F1”.)

The transitions use 544 bands on a 3×3×3 mesh, and are amplified 20000 times. These are VASP's rows round the strongest, with the energy in eV on its own scale and ε₂ along xx, yy and zz, cut of the off-diagonal columns, which aren't used:

```
    665.840909387223      0.004479080305      0.001982783422      0.000520824551
    665.865090842198      0.050458045087      0.022952474767      0.008346435629
    665.889272297173      0.357086430754      0.168754984875      0.084577241972
    665.913453752148      1.589321178170      0.791707451504      0.540537867331
    665.937635207123      4.455994353388      2.382709652110      2.174705625666
    665.961816662098      7.887578275959      4.625640941702      5.500399674576
    665.985998117073      8.841426443352      5.820503044306      8.737761550059
    666.010179572047      6.300691703458      4.761886933178      8.712387073183
    666.034361027022      2.868397228986      2.534409490472      5.450207957268
    666.058542481997      0.838786360209      0.875676244538      2.138443891738
    666.082723936972      0.158420711835      0.195593671658      0.526143557913
    666.106905391947      0.019413755737      0.028093116027      0.081166033898
    666.131086846922      0.001547697056      0.002580520322      0.007850008147
```

In the strongest row the mean of xx, yy and zz is 7.8, so before any further broadening σ = 666.0 eV × (7.8/20000) × 656 Å³/(ħc = 1973.3 eV Å) = 8.63 Mb, as 1 Å² is 100 Mb. The table's scale differs from the bands' by a constant, and on theirs that row is at 2.60 eV.

With the PAW file's arbitrary constant, the hole changes the energy by (-829.202) − (-651.894) = -177.307 eV, and the lowest empty level is at 0.315 eV. So on the scale with that constant, which isn't the photon's energy, the transitions begin at -176.992 eV. This site stands for F14, F19.

A hole in F15's 1s shell, on a 2×2×2 mesh. The settings with the hole are below, and then the last cycles without it and with it.

(This output is printed above, under “Core-level photoemission of TaBi6SbF40, polymorph F1”.)

The transitions use 544 bands on a 3×3×3 mesh, and are amplified 20000 times. These are VASP's rows round the strongest, with the energy in eV on its own scale and ε₂ along xx, yy and zz, cut of the off-diagonal columns, which aren't used:

```
    668.732059626534      0.003291776265      0.000001340135      0.000271437823
    668.756302910147      0.044087915379      0.000017893291      0.003635691274
    668.780546193760      0.369945539554      0.000149676043      0.030509014578
    668.804789477373      1.944955306962      0.000784559997      0.160401351456
    668.829032760985      6.408750311030      0.002580008888      0.528449710424
    668.853276044598     13.260039897615      0.005359037880      1.092132848619
    668.877519328211     17.415656766740      0.007302904013      1.424658516923
    668.901762611824     15.398425479358      0.007769889899      1.214286624560
    668.926005895436     11.623389498168      0.009450212295      0.794261932681
    668.950249179049     10.704654448541      0.013153867624      0.580253058124
    668.974492462662     10.189902668429      0.014295653643      0.492368594157
    668.998735746275      7.060296748509      0.010176569141      0.332139183770
    669.022979029887      3.151012673951      0.004565871576      0.147506746332
```

In the strongest row the mean of xx, yy and zz is 6.28, so before any further broadening σ = 668.9 eV × (6.28/20000) × 656 Å³/(ħc = 1973.3 eV Å) = 6.98 Mb, as 1 Å² is 100 Mb. The table's scale differs from the bands' by a constant, and on theirs that row is at 5.49 eV.

With the PAW file's arbitrary constant, the hole changes the energy by (-828.614) − (-651.902) = -176.712 eV, and the lowest empty level is at 0.348 eV. So on the scale with that constant, which isn't the photon's energy, the transitions begin at -176.365 eV. This site stands for F15.

A hole in F16's 1s shell, on a 2×2×2 mesh. The settings with the hole are below, and then the last cycles without it and with it.

(This output is printed above, under “Core-level photoemission of TaBi6SbF40, polymorph F1”.)

The transitions use 544 bands on a 3×3×3 mesh, and are amplified 20000 times. These are VASP's rows round the strongest, with the energy in eV on its own scale and ε₂ along xx, yy and zz, cut of the off-diagonal columns, which aren't used:

```
    665.574276553461      0.052321154417      0.003031244152      0.005296410648
    665.597989220095      0.324461732530      0.017475125627      0.032764529135
    665.621701886728      1.334915573496      0.071096868523      0.134760892833
    665.645414553361      3.706096057877      0.194526992773      0.374118718721
    665.669127219994      7.141744311482      0.366982786959      0.721748846657
    665.692839886627      9.976934269544      0.496275708943      1.013557297733
    665.716552553260     10.823702881330      0.510825270679      1.116492740675
    665.740265219893      9.949273977876      0.434795225289      1.056170872162
    665.763977886527      8.046199353918      0.324434197773      0.882042910003
    665.787690553160      5.346179696671      0.204039331514      0.599337428531
    665.811403219793      2.620820300625      0.097415792553      0.297202215697
    665.835115886426      0.880682546935      0.032424798851      0.100376394408
    665.858828553059      0.195715256248      0.007193153054      0.022353051686
```

In the strongest row the mean of xx, yy and zz is 4.15, so before any further broadening σ = 665.7 eV × (4.15/20000) × 656 Å³/(ħc = 1973.3 eV Å) = 4.59 Mb, as 1 Å² is 100 Mb. The table's scale differs from the bands' by a constant, and on theirs that row is at 2.33 eV.

With the PAW file's arbitrary constant, the hole changes the energy by (-827.890) − (-651.868) = -176.023 eV, and the lowest empty level is at -0.263 eV. So on the scale with that constant, which isn't the photon's energy, the transitions begin at -176.286 eV. This site stands for F16.

A hole in F18's 1s shell, on a 2×2×2 mesh. The settings with the hole are below, and then the last cycles without it and with it.

(This output is printed above, under “Core-level photoemission of TaBi6SbF40, polymorph F1”.)

The transitions use 544 bands on a 3×3×3 mesh, and are amplified 20000 times. These are VASP's rows round the strongest, with the energy in eV on its own scale and ε₂ along xx, yy and zz, cut of the off-diagonal columns, which aren't used:

```
    670.089343348329      1.139380690361      0.537774518644      0.287213421401
    670.113323871430      1.268354579929      0.596891529857      0.318794305380
    670.137304394530      1.126824616689      0.526476508305      0.280097786632
    670.161284917631      1.547959552632      0.687726123264      0.374768654790
    670.185265440732      3.200350426176      1.326865508329      0.763687582281
    670.209245963832      5.203577581593      2.036782741419      1.233091899337
    670.233226486933      5.637174521019      2.067072627164      1.315699123486
    670.257207010034      4.484939306783      1.394298623691      0.969738704945
    670.281187533134      4.120545480176      0.758205505686      0.693663607460
    670.305168056235      5.618739687096      0.592824375390      0.768684601879
    670.329148579336      6.898546052036      0.763132832388      0.918404065428
    670.353129102436      5.967458096794      1.177490763010      0.839643691341
    670.377109625537      3.974444754069      1.909420190209      0.648999517081
```

In the strongest row the mean of xx, yy and zz is 3.01, so before any further broadening σ = 670.2 eV × (3.01/20000) × 656 Å³/(ħc = 1973.3 eV Å) = 3.35 Mb, as 1 Å² is 100 Mb. The table's scale differs from the bands' by a constant, and on theirs that row is at 6.85 eV.

With the PAW file's arbitrary constant, the hole changes the energy by (-828.181) − (-651.865) = -176.316 eV, and the lowest empty level is at -0.207 eV. So on the scale with that constant, which isn't the photon's energy, the transitions begin at -176.523 eV. This site stands for F18.

A hole in F20's 1s shell, on a 2×2×2 mesh. The settings with the hole are below, and then the last cycles without it and with it.

(This output is printed above, under “Core-level photoemission of TaBi6SbF40, polymorph F1”.)

The transitions use 544 bands on a 3×3×3 mesh, and are amplified 20000 times. These are VASP's rows round the strongest, with the energy in eV on its own scale and ε₂ along xx, yy and zz, cut of the off-diagonal columns, which aren't used:

```
    665.254386144755      0.023466187570      0.050233247649      0.761855952929
    665.278136045926      0.067793466496      0.145710501107      2.173241311546
    665.301885947096      0.134026651584      0.289687309161      4.213996629140
    665.325635848266      0.191358715886      0.416274841887      5.857365633770
    665.349385749436      0.220970589183      0.482774278541      6.558531600770
    665.373135650607      0.245404042970      0.535597597530      7.135072011005
    665.396885551777      0.274283160159      0.596880176040      7.991384552771
    665.420635452947      0.262466596462      0.571217939113      7.790831659600
    665.444385354118      0.186910054405      0.408035392278      5.710965707716
    665.468135255288      0.095476763506      0.209451731777      3.019931824325
    665.491885156458      0.037840066886      0.083461021550      1.210471128771
    665.515635057629      0.018044716807      0.039845848283      0.510511153280
    665.539384958799      0.016077199172      0.035318237572      0.381602156960
```

In the strongest row the mean of xx, yy and zz is 2.95, so before any further broadening σ = 665.4 eV × (2.95/20000) × 656 Å³/(ħc = 1973.3 eV Å) = 3.27 Mb, as 1 Å² is 100 Mb. The table's scale differs from the bands' by a constant, and on theirs that row is at 2.01 eV.

With the PAW file's arbitrary constant, the hole changes the energy by (-828.834) − (-651.901) = -176.933 eV, and the lowest empty level is at 0.069 eV. So on the scale with that constant, which isn't the photon's energy, the transitions begin at -176.864 eV. This site stands for F11, F20, F23.

A hole in F21's 1s shell, on a 2×2×2 mesh. The settings with the hole are below, and then the last cycles without it and with it.

(This output is printed above, under “Core-level photoemission of TaBi6SbF40, polymorph F1”.)

The transitions use 544 bands on a 3×3×3 mesh, and are amplified 20000 times. These are VASP's rows round the strongest, with the energy in eV on its own scale and ε₂ along xx, yy and zz, cut of the off-diagonal columns, which aren't used:

```
    662.438504037772      0.023289784088      0.016659981705      0.165056126805
    662.462249075554      0.088434466479      0.063526326771      0.626248532634
    662.485994113337      0.264690957737      0.191209263663      1.869555603211
    662.509739151120      0.654277660445      0.475160101296      4.604221402814
    662.533484188903      1.302831858869      0.949484340105      9.139666814440
    662.557229226686      1.955939243191      1.428051457548     13.696331198570
    662.580974264469      2.091347752805      1.528351080162     14.631365027974
    662.604719302252      1.538483309491      1.125036248647     10.758194954631
    662.628464340035      0.763463700838      0.558618111270      5.336632491225
    662.652209377818      0.252390148216      0.184780793065      1.763501611667
    662.675954415600      0.055076412456      0.040346927564      0.384660736192
    662.699699453383      0.007876129982      0.005773120538      0.054982753508
    662.723444491166      0.000733779135      0.000538145727      0.005120166618
```

In the strongest row the mean of xx, yy and zz is 6.08, so before any further broadening σ = 662.6 eV × (6.08/20000) × 656 Å³/(ħc = 1973.3 eV Å) = 6.7 Mb, as 1 Å² is 100 Mb. The table's scale differs from the bands' by a constant, and on theirs that row is at -0.80 eV.

With the PAW file's arbitrary constant, the hole changes the energy by (-829.334) − (-651.890) = -177.444 eV, and the lowest empty level is at -0.879 eV. So on the scale with that constant, which isn't the photon's energy, the transitions begin at -178.323 eV. This site stands for F3, F4, F6, F7, F8, F10, F12, F17, F21, F24.

A hole in Sb1's 1s shell, on a 2×2×2 mesh. The settings with the hole are below, and then the last cycles without it and with it.

```
ENCUT = 450
LREAL = Auto
NBANDS = 176
ISMEAR = 0
SIGMA = 0.03
NELECT = 336.0
METAGGA = R2SCAN
ICORELEVEL = 2
CLNT = 2
CLN = 1
CLL = 0
CLZ = 1

       N       E                     dE             d eps       ncg     rms          rms(c)
DAV:   6    -0.651687837985E+03    0.27828E-03   -0.19562E-03  4344   0.298E-01    0.591E-02
DAV:   7    -0.651687822984E+03    0.15001E-04   -0.12880E-04  2112   0.692E-02
   1 F= -.65168782E+03 E0= -.65168782E+03  d E =-.165102E-13
the core state eigenenergies are
  41-  1s -30415.4516  2s  -4650.7115  2p  -4181.0341  3s   -919.7123  3p   -765.4007
       3d   -530.0341  4s   -152.9197  4p   -105.1734

       N       E                     dE             d eps       ncg     rms          rms(c)
DAV:  15    -0.413641363753E+03    0.84477E-04   -0.77964E-04  3632   0.140E-01    0.312E-02
DAV:  16    -0.413641340090E+03    0.23663E-04   -0.50618E-05  1640   0.506E-02
   1 F= -.41364134E+03 E0= -.41364134E+03  d E =-.729726E-25
```

The transitions use 544 bands on a 3×3×3 mesh, and are amplified 4e+07 times. These are VASP's rows round the strongest, with the energy in eV on its own scale and ε₂ along xx, yy and zz, cut of the off-diagonal columns, which aren't used:

```
  30304.523350871863      0.002415463124      0.005381073675      0.027300365551
  30304.548267072121      0.029790260641      0.066364600535      0.337671860758
  30304.573183272380      0.226267459943      0.504056743517      2.573167141555
  30304.598099472638      1.060358078253      2.362145982308     12.103176786644
  30304.623015672896      3.071760479846      6.842900423315     35.204742921798
  30304.647931873154      5.510597969737     12.275864625968     63.433866788800
  30304.672848073413      6.131037148870     13.658072052875     70.903403554300
  30304.697764273671      4.234860386133      9.434042987197     49.207726024201
  30304.722680473929      1.816765717192      4.047265237075     21.210315103298
  30304.747596674188      0.483958800184      1.078140125633      5.676078714370
  30304.772512874446      0.079980494247      0.178178171031      0.942125389099
  30304.797429074704      0.008188652287      0.018242547361      0.096846644898
  30304.822345274963      0.000518467751      0.001155037703      0.006154477063
```

In the strongest row the mean of xx, yy and zz is 30.2, so before any further broadening σ = 30304.7 eV × (30.2/4e+07) × 656 Å³/(ħc = 1973.3 eV Å) = 0.761 Mb, as 1 Å² is 100 Mb. The table's scale differs from the bands' by a constant, and on theirs that row is at 6.25 eV.

With the PAW file's arbitrary constant, the hole changes the energy by (-413.641) − (-651.688) = 238.046 eV, and the lowest empty level is at -0.413 eV. So on the scale with that constant, which isn't the photon's energy, the transitions begin at 237.634 eV. This site stands for Sb1.

### TaBi6SbF40, polymorph F1, ordering F1-1

Within 0.02 Å its space group is P1, and its cell of 48 atoms has these vectors in Å, which fix x, y and z: a₁ = (8.5633, -0.0124, -0.0488); a₂ = (-3.2836, 7.9124, -0.0477); a₃ = (-0.9191, -1.3719, 9.7061). Each atom's number in VASP's tables for this cell (a supercell has its own), its site and its fractional coordinates are:

(This output is printed above, under “Field gradients at the nuclei of TaBi6SbF40, polymorph F1”.)

(This table is printed above, under “NMR shieldings of TaBi6SbF40, polymorph F1”.)

Its holes are made in a supercell of 48 atoms, in which a hole's images lie at least 8.6 Å away. The electron leaves the cell, whose charge a uniform background cancels.

With this electronic permittivity, from r²SCAN for independent particles, the images' energy is 0.814 eV.

```
  frequency dependent      REAL DIELECTRIC FUNCTION (independent particle, no local field effects) density-density
     E(ev)        X           Y           Z
  ------------------------------------------------
    0.000000    2.809294    2.841885    3.029972
```

Only the diagonal is shown and used.

A hole in F1's 1s shell, on a 2×2×2 mesh. The settings with the hole are below, and then the last cycles without it and with it.

(This output is printed above, under “Core-level photoemission of TaBi6SbF40, polymorph F1”.)

The transitions use 544 bands on a 3×3×3 mesh, and are amplified 20000 times. These are VASP's rows round the strongest, with the energy in eV on its own scale and ε₂ along xx, yy and zz, cut of the off-diagonal columns, which aren't used:

```
    665.327426862936      0.000620205684      0.013700720964      0.001261250058
    665.351193920673      0.005615668995      0.123172707374      0.011381808917
    665.374960978410      0.033467014737      0.728979629339      0.067640407027
    665.398728036148      0.132211951138      2.860910565612      0.266633569929
    665.422495093885      0.349590673171      7.517237594104      0.703858683381
    665.446262151622      0.626845754000     13.393285874810      1.260119338028
    665.470029209359      0.774679993673     16.433458058057      1.553942007332
    665.493796267097      0.670798032193     14.107260127671      1.341119774007
    665.517563324834      0.411751906770      8.577100190065      0.820984734462
    665.541330382571      0.181245687199      3.759878304075      0.366500882273
    665.565097440309      0.062788248174      1.342651644322      0.142764759200
    665.588864498046      0.029181747968      0.650815099915      0.085595591704
    665.612631555783      0.030416968451      0.560678959505      0.083427983915
```

In the strongest row the mean of xx, yy and zz is 6.25, so before any further broadening σ = 665.5 eV × (6.25/20000) × 656 Å³/(ħc = 1973.3 eV Å) = 6.92 Mb, as 1 Å² is 100 Mb. The table's scale differs from the bands' by a constant, and on theirs that row is at 2.09 eV.

With the PAW file's arbitrary constant, the hole changes the energy by (-827.873) − (-651.890) = -175.983 eV, and the lowest empty level is at -0.216 eV. So on the scale with that constant, which isn't the photon's energy, the transitions begin at -176.199 eV. This site stands for F1.

A hole in F9's 1s shell, on a 2×2×2 mesh. The settings with the hole are below, and then the last cycles without it and with it.

(This output is printed above, under “Core-level photoemission of TaBi6SbF40, polymorph F1”.)

The transitions use 544 bands on a 3×3×3 mesh, and are amplified 20000 times. These are VASP's rows round the strongest, with the energy in eV on its own scale and ε₂ along xx, yy and zz, cut of the off-diagonal columns, which aren't used:

```
    669.610206443989      0.004093314017      0.000037607645      0.006082782152
    669.634427250551      0.040133412060      0.000438429639      0.059169391359
    669.658648057114      0.259533574285      0.003383446946      0.378995997870
    669.682868863676      1.113884583018      0.017226405672      1.609033372235
    669.707089670238      3.182903011430      0.057596483164      4.544862743860
    669.731310476800      6.053024805370      0.125874757362      8.543514272860
    669.755531283362      7.635312540428      0.179818069068     10.659980172477
    669.779752089924      6.369391737632      0.173644103923      8.815018267335
    669.803972896487      3.582887331155      0.139973704597      4.990007185028
    669.828193703049      1.644591483041      0.154851868845      2.577476743087
    669.852414509611      1.157607933421      0.216373741430      2.424219937992
    669.876635316173      1.217277079326      0.238232162958      2.958233673745
    669.900856122735      1.018774517160      0.176807622635      2.619119012322
```

In the strongest row the mean of xx, yy and zz is 6.16, so before any further broadening σ = 669.8 eV × (6.16/20000) × 656 Å³/(ħc = 1973.3 eV Å) = 6.86 Mb, as 1 Å² is 100 Mb. The table's scale differs from the bands' by a constant, and on theirs that row is at 6.37 eV.

With the PAW file's arbitrary constant, the hole changes the energy by (-829.135) − (-651.918) = -177.217 eV, and the lowest empty level is at 0.320 eV. So on the scale with that constant, which isn't the photon's energy, the transitions begin at -176.897 eV. This site stands for F9, F10.

A hole in F12's 1s shell, on a 2×2×2 mesh. The settings with the hole are below, and then the last cycles without it and with it.

(This output is printed above, under “Core-level photoemission of TaBi6SbF40, polymorph F1”.)

The transitions use 544 bands on a 3×3×3 mesh, and are amplified 20000 times. These are VASP's rows round the strongest, with the energy in eV on its own scale and ε₂ along xx, yy and zz, cut of the off-diagonal columns, which aren't used:

```
    668.598431006875      0.008302094715      0.001041333915      0.001580673961
    668.622711210819      0.085633782509      0.010679415640      0.016319102565
    668.646991414763      0.562409367166      0.069669271849      0.107287414831
    668.671271618707      2.363628794977      0.290560295238      0.451383645772
    668.695551822651      6.396063614307      0.779482950265      1.222563651353
    668.719832026595     11.255968113194      1.357773386022      2.150688463511
    668.744112230539     13.243114091832      1.573079091125      2.513586077252
    668.768392434483     11.495425975061      1.320267365351      2.115575412069
    668.792672638427      9.382256018240      1.008745999122      1.597151756302
    668.816952842371      8.322355317361      0.843190170845      1.309403328430
    668.841233046315      6.385448217935      0.632273576833      0.971529025002
    668.865513250259      3.393110714157      0.334170716134      0.511413237043
    668.889793454204      1.154905464824      0.113669519611      0.173632310360
```

In the strongest row the mean of xx, yy and zz is 5.78, so before any further broadening σ = 668.7 eV × (5.78/20000) × 656 Å³/(ħc = 1973.3 eV Å) = 6.42 Mb, as 1 Å² is 100 Mb. The table's scale differs from the bands' by a constant, and on theirs that row is at 5.36 eV.

With the PAW file's arbitrary constant, the hole changes the energy by (-828.423) − (-651.924) = -176.498 eV, and the lowest empty level is at 0.340 eV. So on the scale with that constant, which isn't the photon's energy, the transitions begin at -176.159 eV. This site stands for F11, F12, F20.

A hole in F18's 1s shell, on a 2×2×2 mesh. The settings with the hole are below, and then the last cycles without it and with it.

(This output is printed above, under “Core-level photoemission of TaBi6SbF40, polymorph F1”.)

The transitions use 544 bands on a 3×3×3 mesh, and are amplified 20000 times. These are VASP's rows round the strongest, with the energy in eV on its own scale and ε₂ along xx, yy and zz, cut of the off-diagonal columns, which aren't used:

```
    669.249277495176      0.028712134943      0.000218744267      0.001185072980
    669.273249808427      0.219997656208      0.001599005146      0.009116195104
    669.297222121678      1.103726986426      0.007550940877      0.046010573179
    669.321194434929      3.666434322261      0.023258989540      0.154336589860
    669.345166748180      8.197668572381      0.047421600088      0.350921787389
    669.369139061430     12.673123376951      0.065489245830      0.558467377534
    669.393111374681     14.127963239721      0.063474339349      0.651364540360
    669.417083687932     11.913165377557      0.045212966199      0.581101996095
    669.441056001183      7.755184992473      0.024567256771      0.398367242412
    669.465028314434      3.782918894232      0.010181519139      0.201248861391
    669.489000627685      1.306828754298      0.003095024966      0.070846549313
    669.512972940935      0.304596747104      0.000656844311      0.016658987689
    669.536945254186      0.046487955998      0.000093692751      0.002552125042
```

In the strongest row the mean of xx, yy and zz is 4.95, so before any further broadening σ = 669.4 eV × (4.95/20000) × 656 Å³/(ħc = 1973.3 eV Å) = 5.51 Mb, as 1 Å² is 100 Mb. The table's scale differs from the bands' by a constant, and on theirs that row is at 6.01 eV.

With the PAW file's arbitrary constant, the hole changes the energy by (-827.715) − (-651.889) = -175.826 eV, and the lowest empty level is at 0.313 eV. So on the scale with that constant, which isn't the photon's energy, the transitions begin at -175.513 eV. This site stands for F18.

A hole in F24's 1s shell, on a 2×2×2 mesh. The settings with the hole are below, and then the last cycles without it and with it.

(This output is printed above, under “Core-level photoemission of TaBi6SbF40, polymorph F1”.)

The transitions use 544 bands on a 3×3×3 mesh, and are amplified 20000 times. These are VASP's rows round the strongest, with the energy in eV on its own scale and ε₂ along xx, yy and zz, cut of the off-diagonal columns, which aren't used:

```
    663.415800448835      0.000611980349      0.009305167030      0.000890157748
    663.439504424002      0.005661116798      0.085714062751      0.008201944374
    663.463208399168      0.034081526183      0.513389499595      0.049146811867
    663.486912374334      0.134295456634      2.010748230970      0.192616186717
    663.510616349500      0.349493226587      5.197518374733      0.498452352802
    663.534320324666      0.611542568271      9.037225635182      0.868659152117
    663.558024299832      0.750454534749     11.064025825168      1.068878266987
    663.581728274998      0.707280825023     10.515975128356      1.026328197441
    663.605432250164      0.576256786673      8.750691695291      0.865835772436
    663.629136225331      0.413184241593      6.409104209143      0.640829068396
    663.652840200497      0.232507851544      3.650967157153      0.366881317503
    663.676544175663      0.091706596369      1.447740564677      0.145747150915
    663.700248150829      0.023954879219      0.378974597405      0.038172697564
```

In the strongest row the mean of xx, yy and zz is 4.29, so before any further broadening σ = 663.6 eV × (4.29/20000) × 656 Å³/(ħc = 1973.3 eV Å) = 4.74 Mb, as 1 Å² is 100 Mb. The table's scale differs from the bands' by a constant, and on theirs that row is at 0.18 eV.

With the PAW file's arbitrary constant, the hole changes the energy by (-828.353) − (-651.889) = -176.464 eV, and the lowest empty level is at -0.421 eV. So on the scale with that constant, which isn't the photon's energy, the transitions begin at -176.886 eV. This site stands for F2, F23, F24, F37, F39.

A hole in F27's 1s shell, on a 2×2×2 mesh. The settings with the hole are below, and then the last cycles without it and with it.

(This output is printed above, under “Core-level photoemission of TaBi6SbF40, polymorph F1”.)

The transitions use 544 bands on a 3×3×3 mesh, and are amplified 20000 times. These are VASP's rows round the strongest, with the energy in eV on its own scale and ε₂ along xx, yy and zz, cut of the off-diagonal columns, which aren't used:

```
    662.254635439340      0.007368463328      0.006092856358      0.050768986428
    662.278391346610      0.037060265728      0.030613235512      0.255049222355
    662.302147253880      0.142867751843      0.117802419189      0.980269714942
    662.325903161150      0.439780263530      0.361809848244      3.004381010464
    662.349659068420      1.055347230181      0.866482549056      7.179926021646
    662.373414975689      1.855025105936      1.520773358358     12.582936697544
    662.397170882959      2.263171953982      1.853429244705     15.322121255532
    662.420926790229      1.856682652463      1.519351725329     12.554251513139
    662.444682697499      1.008009592680      0.824350717494      6.809412430080
    662.468438604769      0.359309057120      0.293681781089      2.425288985184
    662.492194512039      0.083733937702      0.068405729965      0.564766034570
    662.515950419308      0.012722096765      0.010388359560      0.085744800134
    662.539706326578      0.001257328117      0.001026238488      0.008468222191
```

In the strongest row the mean of xx, yy and zz is 6.48, so before any further broadening σ = 662.4 eV × (6.48/20000) × 656 Å³/(ħc = 1973.3 eV Å) = 7.14 Mb, as 1 Å² is 100 Mb. The table's scale differs from the bands' by a constant, and on theirs that row is at -0.99 eV.

With the PAW file's arbitrary constant, the hole changes the energy by (-829.229) − (-651.913) = -177.316 eV, and the lowest empty level is at -1.045 eV. So on the scale with that constant, which isn't the photon's energy, the transitions begin at -178.361 eV. This site stands for F5, F26, F27, F35.

A hole in F36's 1s shell, on a 2×2×2 mesh. The settings with the hole are below, and then the last cycles without it and with it.

(This output is printed above, under “Core-level photoemission of TaBi6SbF40, polymorph F1”.)

The transitions use 544 bands on a 3×3×3 mesh, and are amplified 20000 times. These are VASP's rows round the strongest, with the energy in eV on its own scale and ε₂ along xx, yy and zz, cut of the off-diagonal columns, which aren't used:

```
    662.417529722097      0.007835480191      0.018224776951      0.188556905353
    662.441232716926      0.023885160388      0.055621868644      0.575941206337
    662.464935711755      0.056210430989      0.131090639927      1.354883737207
    662.488638706584      0.117797529613      0.275040336054      2.824132704256
    662.512341701413      0.238309775597      0.556619167968      5.672009631620
    662.536044696242      0.424352154791      0.991097624453     10.060961244431
    662.559747691071      0.579963171357      1.354530293125     13.740598693019
    662.583450685900      0.565222773665      1.320329223041     13.396165539564
    662.607153680729      0.382734033546      0.894332998553      9.073140956620
    662.630856675558      0.178367700996      0.416963862520      4.227296608719
    662.654559670387      0.056761731724      0.132748663930      1.344323946638
    662.678262665216      0.012207820811      0.028562322507      0.288869537647
    662.701965660045      0.001753548917      0.004104201833      0.041457403595
```

In the strongest row the mean of xx, yy and zz is 5.23, so before any further broadening σ = 662.6 eV × (5.23/20000) × 656 Å³/(ħc = 1973.3 eV Å) = 5.76 Mb, as 1 Å² is 100 Mb. The table's scale differs from the bands' by a constant, and on theirs that row is at -0.82 eV.

With the PAW file's arbitrary constant, the hole changes the energy by (-829.349) − (-651.913) = -177.437 eV, and the lowest empty level is at -0.906 eV. So on the scale with that constant, which isn't the photon's energy, the transitions begin at -178.343 eV. This site stands for F3, F4, F6, F7, F13, F14, F16, F17, F19, F21, F22, F25, F28, F29, F30, F31, F32, F34, F36, F38.

A hole in F40's 1s shell, on a 2×2×2 mesh. The settings with the hole are below, and then the last cycles without it and with it.

(This output is printed above, under “Core-level photoemission of TaBi6SbF40, polymorph F1”.)

The transitions use 544 bands on a 3×3×3 mesh, and are amplified 20000 times. These are VASP's rows round the strongest, with the energy in eV on its own scale and ε₂ along xx, yy and zz, cut of the off-diagonal columns, which aren't used:

```
    669.690898093239      0.002842565366      0.000188656445      0.000122497428
    669.714685332306      0.032609701198      0.002209230732      0.001390728044
    669.738472571372      0.240163159979      0.016688466287      0.010078567110
    669.762259810439      1.140736856309      0.081794899650      0.046672062226
    669.786047049506      3.521360983749      0.262390317398      0.138366508641
    669.809834288572      7.152119211493      0.557763493517      0.263513967982
    669.833621527639      9.733509493633      0.798213096966      0.324402379242
    669.857408766705      9.080778710860      0.782118932111      0.261025277355
    669.881196005772      5.930530839757      0.531302615470      0.139808170611
    669.904983244839      2.735523554363      0.250844259714      0.051159066102
    669.928770483905      0.883494872361      0.081581618256      0.013153010675
    669.952557722972      0.195648815237      0.017986404561      0.002415723946
    669.976344962039      0.029029691715      0.002642597560      0.000315058757
```

In the strongest row the mean of xx, yy and zz is 3.62, so before any further broadening σ = 669.8 eV × (3.62/20000) × 656 Å³/(ħc = 1973.3 eV Å) = 4.03 Mb, as 1 Å² is 100 Mb. The table's scale differs from the bands' by a constant, and on theirs that row is at 6.45 eV.

With the PAW file's arbitrary constant, the hole changes the energy by (-829.009) − (-651.925) = -177.084 eV, and the lowest empty level is at 0.306 eV. So on the scale with that constant, which isn't the photon's energy, the transitions begin at -176.777 eV. This site stands for F8, F15, F33, F40.

A hole in Sb1's 1s shell, on a 2×2×2 mesh. The settings with the hole are below, and then the last cycles without it and with it.

```
ENCUT = 450
LREAL = Auto
NBANDS = 176
ISMEAR = 0
SIGMA = 0.03
NELECT = 336.0
METAGGA = R2SCAN
ICORELEVEL = 2
CLNT = 2
CLN = 1
CLL = 0
CLZ = 1

       N       E                     dE             d eps       ncg     rms          rms(c)
DAV:   7    -0.651707354341E+03    0.10417E-03   -0.51776E-04  3848   0.113E-01    0.631E-02
DAV:   8    -0.651707316853E+03    0.37488E-04   -0.13036E-04  2080   0.103E-01
   1 F= -.65170732E+03 E0= -.65170732E+03  d E =-.316960E-29
the core state eigenenergies are
  41-  1s -30415.4487  2s  -4650.7081  2p  -4181.0307  3s   -919.7095  3p   -765.3978
       3d   -530.0311  4s   -152.9182  4p   -105.1719

       N       E                     dE             d eps       ncg     rms          rms(c)
DAV:  16    -0.413625105707E+03   -0.76835E-05   -0.49035E-04  3120   0.780E-02    0.236E-02
DAV:  17    -0.413625089154E+03    0.16553E-04   -0.14833E-05  1600   0.348E-02
   1 F= -.41362509E+03 E0= -.41362509E+03  d E =-.740554E-17
```

The transitions use 544 bands on a 3×3×3 mesh, and are amplified 4e+07 times. These are VASP's rows round the strongest, with the energy in eV on its own scale and ε₂ along xx, yy and zz, cut of the off-diagonal columns, which aren't used:

```
  30304.481830327913      0.001826173690      0.004243910945      0.023031996663
  30304.506747823409      0.023238667869      0.053781229523      0.291868462367
  30304.531665318904      0.182861240171      0.420851825616      2.285154613485
  30304.556582814399      0.891090908163      2.035956920995     11.067831132653
  30304.581500309894      2.693011158133      6.095791609997     33.200859475237
  30304.606417805389      5.054062043766     11.307168542048     61.752461990989
  30304.631335300885      5.896669539883     13.005349804883     71.283923669289
  30304.656252796380      4.280383155424      9.282001736701     51.108012569698
  30304.681170291875      1.933962147369      4.112703335667     22.770120198917
  30304.706087787370      0.543867441086      1.131581907585      6.305374093562
  30304.731005282865      0.095150534607      0.193332162286      1.085108803643
  30304.755922778360      0.010346890910      0.020504150401      0.115998542588
  30304.780840273856      0.000698455210      0.001349067473      0.007696733053
```

In the strongest row the mean of xx, yy and zz is 30.1, so before any further broadening σ = 30304.6 eV × (30.1/4e+07) × 656 Å³/(ħc = 1973.3 eV Å) = 0.757 Mb, as 1 Å² is 100 Mb. The table's scale differs from the bands' by a constant, and on theirs that row is at 6.20 eV.

With the PAW file's arbitrary constant, the hole changes the energy by (-413.625) − (-651.707) = 238.082 eV, and the lowest empty level is at -0.285 eV. So on the scale with that constant, which isn't the photon's energy, the transitions begin at 237.797 eV. This site stands for Sb1.

### BiF5, a competing phase

Within 0.02 Å its space group is I4/m, and its cell of 6 atoms has these vectors in Å, which fix x, y and z: a₁ = (0.0000, 0.0000, -4.2659); a₂ = (3.1471, -3.1471, -2.1329); a₃ = (-3.1471, -3.1471, 2.1329). Each atom's number in VASP's tables for this cell (a supercell has its own), its site and its fractional coordinates are:

```
  1 F1    0.89821 0.39747 0.19388
  2 F2    0.50000 0.00000 0.00000
  3 F1    0.10179 0.60253 0.80612
  4 F1    0.29567 0.80612 0.39747
  5 F1    0.70433 0.19388 0.60253
  6 Bi1   0.00000 0.00000 0.00000
```

(This table is printed above, under “NMR shieldings of TaBi6SbF40, polymorph F1”.)

Its holes are made in a supercell of 48 atoms, in which a hole's images lie at least 8.9 Å away. The electron leaves the cell, whose charge a uniform background cancels.

With this electronic permittivity, from r²SCAN for independent particles, the images' energy is 0.805 eV.

(This output is printed above, under “Core-level photoemission of TaBi6SbF40, polymorph F1”.)

A hole in F1's 1s shell, on a 2×2×2 mesh. The settings with the hole are below, and then the last cycles without it and with it.

(This output is printed above, under “Core-level photoemission of TaBi6SbF40, polymorph F1”.)

The transitions use 544 bands on a 3×3×3 mesh, and are amplified 20000 times. These are VASP's rows round the strongest, with the energy in eV on its own scale and ε₂ along xx, yy and zz, cut of the off-diagonal columns, which aren't used:

```
    662.476483138200      0.006775751375      0.059357331440      0.000000403162
    662.499555004616      0.029817545156      0.260318463006      0.000003425930
    662.522626871031      0.105804864625      0.919670422461      0.000019146173
    662.545698737447      0.315901853369      2.735849691929      0.000070522649
    662.568770603862      0.762654494525      6.591720828322      0.000171823308
    662.591842470278      1.388318107461     11.988369009780      0.000278480392
    662.614914336693      1.814556660751     15.659996393917      0.000302759423
    662.637986203109      1.658967965000     14.309348435810      0.000223316636
    662.661058069525      1.044845762144      9.007151555544      0.000113259717
    662.684129935940      0.448183037391      3.861514850114      0.000039990427
    662.707201802356      0.129687070331      1.116860385856      0.000009899457
    662.730273668771      0.025115991590      0.216218368005      0.000001715300
    662.753345535187      0.003235406201      0.027845097786      0.000000206050
```

In the strongest row the mean of xx, yy and zz is 5.82, so before any further broadening σ = 662.6 eV × (5.82/20000) × 676 Å³/(ħc = 1973.3 eV Å) = 6.61 Mb, as 1 Å² is 100 Mb. The table's scale differs from the bands' by a constant, and on theirs that row is at -0.77 eV.

With the PAW file's arbitrary constant, the hole changes the energy by (-859.926) − (-682.477) = -177.449 eV, and the lowest empty level is at -0.827 eV. So on the scale with that constant, which isn't the photon's energy, the transitions begin at -178.276 eV. This site stands for F1.

A hole in F2's 1s shell, on a 2×2×2 mesh. The settings with the hole are below, and then the last cycles without it and with it.

(This output is printed above, under “Core-level photoemission of TaBi6SbF40, polymorph F1”.)

The transitions use 544 bands on a 3×3×3 mesh, and are amplified 20000 times. These are VASP's rows round the strongest, with the energy in eV on its own scale and ε₂ along xx, yy and zz, cut of the off-diagonal columns, which aren't used:

```
    669.254474802678      0.000000091629      0.000000091629      0.010570269372
    669.277813459698      0.000000925264      0.000000925264      0.107483865295
    669.301152116718      0.000006043023      0.000006043023      0.708578975903
    669.324490773738      0.000025526968      0.000025526968      3.031128309665
    669.347829430757      0.000069743032      0.000069743032      8.423726506732
    669.371168087777      0.000123242188      0.000123242188     15.232213089151
    669.394506744797      0.000140856038      0.000140856038     17.957635405788
    669.417845401816      0.000104123731      0.000104123731     13.837170783127
    669.441184058836      0.000049783244      0.000049783244      6.990051419341
    669.464522715856      0.000015394990      0.000015394990      2.327429721183
    669.487861372876      0.000003079769      0.000003079769      0.545582377372
    669.511200029895      0.000000401168      0.000000401168      0.243450559535
    669.534538686915      0.000000042086      0.000000042086      0.532368622248
```

In the strongest row the mean of xx, yy and zz is 5.99, so before any further broadening σ = 669.4 eV × (5.99/20000) × 676 Å³/(ħc = 1973.3 eV Å) = 6.86 Mb, as 1 Å² is 100 Mb. The table's scale differs from the bands' by a constant, and on theirs that row is at 6.01 eV.

With the PAW file's arbitrary constant, the hole changes the energy by (-858.628) − (-682.454) = -176.174 eV, and the lowest empty level is at -0.133 eV. So on the scale with that constant, which isn't the photon's energy, the transitions begin at -176.307 eV. This site stands for F2.

### TaSbF10, a competing phase

Within 0.02 Å its space group is P-1, and its cell of 24 atoms has these vectors in Å, which fix x, y and z: a₁ = (5.5610, 0.0183, 0.0042); a₂ = (1.3281, 7.1496, -0.0066); a₃ = (2.7542, -0.0374, 8.5980). Each atom's number in VASP's tables for this cell (a supercell has its own), its site and its fractional coordinates are:

(This output is printed above, under “NMR shieldings of TaBi6SbF40, polymorph F1”.)

(This table is printed above, under “NMR shieldings of TaBi6SbF40, polymorph F1”.)

Its holes are made in a supercell of 72 atoms, in which a hole's images lie at least 9.9 Å away. The electron leaves the cell, whose charge a uniform background cancels.

With this electronic permittivity, from r²SCAN for independent particles, the images' energy is 0.875 eV.

(This output is printed above, under “Core-level photoemission of TaBi6SbF40, polymorph F1”.)

A hole in F1's 1s shell, on a 2×2×2 mesh. The settings with the hole are below, and then the last cycles without it and with it.

(This output is printed above, under “Core-level photoemission of TaBi6SbF40, polymorph F1”.)

The transitions use 848 bands on a 3×3×3 mesh, and are amplified 20000 times. These are VASP's rows round the strongest, with the energy in eV on its own scale and ε₂ along xx, yy and zz, cut of the off-diagonal columns, which aren't used:

```
    667.660596944522      0.918938465526      0.374356002130      0.056589670869
    667.685006183015      0.608943259154      0.247453532159      0.038049397072
    667.709415421509      0.528663767601      0.213824102591      0.035738351964
    667.733824660002      1.290727851517      0.523383057327      0.091573235041
    667.758233898495      3.554104253183      1.446098916650      0.252854685774
    667.782643136988      6.926546167462      2.822860101212      0.492275491962
    667.807052375481      8.792268414685      3.586034718659      0.624331510259
    667.831461613975      7.108189621193      2.900629732527      0.504378267108
    667.855870852468      3.634388256832      1.483746699881      0.257710447603
    667.880280090961      1.172961800546      0.479090966144      0.083118363631
    667.904689329454      0.238882983230      0.097621923797      0.016916946318
    667.929098567947      0.030701566198      0.012553820589      0.002172897729
    667.953507806441      0.002489994469      0.001018804902      0.000176135005
```

In the strongest row the mean of xx, yy and zz is 4.33, so before any further broadening σ = 667.8 eV × (4.33/20000) × 1025 Å³/(ħc = 1973.3 eV Å) = 7.52 Mb, as 1 Å² is 100 Mb. The table's scale differs from the bands' by a constant, and on theirs that row is at 4.42 eV.

With the PAW file's arbitrary constant, the hole changes the energy by (-1017.166) − (-841.718) = -175.448 eV, and the lowest empty level is at 0.575 eV. So on the scale with that constant, which isn't the photon's energy, the transitions begin at -174.874 eV. This site stands for F1, F2.

A hole in F6's 1s shell, on a 2×2×2 mesh. The settings with the hole are below, and then the last cycles without it and with it.

(This output is printed above, under “Core-level photoemission of TaBi6SbF40, polymorph F1”.)

The transitions use 848 bands on a 3×3×3 mesh, and are amplified 20000 times. These are VASP's rows round the strongest, with the energy in eV on its own scale and ε₂ along xx, yy and zz, cut of the off-diagonal columns, which aren't used:

```
    663.625103687738      0.007543771136      0.005790002268      0.000376341498
    663.648976198926      0.075471840651      0.057946293105      0.003756025288
    663.672848710114      0.483913442522      0.371670819851      0.024024620155
    663.696721221303      1.987671164381      1.527153044476      0.098444617902
    663.720593732491      5.227341193655      4.017548784620      0.258295419128
    663.744466243679      8.796487273017      6.762777901503      0.433688112959
    663.768338754867      9.465427856809      7.279197428730      0.465689121200
    663.792211266056      6.508369603493      5.006494858733      0.319579562832
    663.816083777244      2.857597074191      2.198726686745      0.140064195226
    663.839956288432      0.800622520369      0.616164873989      0.039178152248
    663.863828799620      0.143042638926      0.110109259144      0.006989437392
    663.887701310809      0.016287082868      0.012539536811      0.000794783990
    663.911573821997      0.001181162639      0.000909534017      0.000057571790
```

In the strongest row the mean of xx, yy and zz is 5.74, so before any further broadening σ = 663.8 eV × (5.74/20000) × 1025 Å³/(ħc = 1973.3 eV Å) = 9.89 Mb, as 1 Å² is 100 Mb. The table's scale differs from the bands' by a constant, and on theirs that row is at 0.39 eV.

With the PAW file's arbitrary constant, the hole changes the energy by (-1017.712) − (-841.716) = -175.996 eV, and the lowest empty level is at 0.364 eV. So on the scale with that constant, which isn't the photon's energy, the transitions begin at -175.632 eV. This site stands for F3, F4, F5, F6.

A hole in F7's 1s shell, on a 2×2×2 mesh. The settings with the hole are below, and then the last cycles without it and with it.

(This output is printed above, under “Core-level photoemission of TaBi6SbF40, polymorph F1”.)

The transitions use 848 bands on a 3×3×3 mesh, and are amplified 20000 times. These are VASP's rows round the strongest, with the energy in eV on its own scale and ε₂ along xx, yy and zz, cut of the off-diagonal columns, which aren't used:

```
    668.170172790710      0.000344024068      0.000465413134      0.000102413143
    668.194274960417      0.005214245614      0.007053641096      0.001552190102
    668.218377130125      0.049869616595      0.067457567438      0.014844744784
    668.242479299833      0.301051107462      0.407200827542      0.089610083041
    668.266581469540      1.147405189770      1.551887843126      0.341515230824
    668.290683639248      2.761660880304      3.735000187045      0.821934086597
    668.314785808955      4.198499078629      5.677970168828      1.249484910988
    668.338887978663      4.032428544058      5.453142367246      1.199972079592
    668.362990148370      2.447087985910      3.309127671089      0.728147059178
    668.387092318078      0.938392306274      1.268922572767      0.279201008530
    668.411194487786      0.227400529844      0.307490792683      0.067652759318
    668.435296657493      0.034823192019      0.047087169824      0.010359126286
    668.459398827201      0.003369700298      0.004556403670      0.001002318877
```

In the strongest row the mean of xx, yy and zz is 3.71, so before any further broadening σ = 668.3 eV × (3.71/20000) × 1025 Å³/(ħc = 1973.3 eV Å) = 6.44 Mb, as 1 Å² is 100 Mb. The table's scale differs from the bands' by a constant, and on theirs that row is at 4.93 eV.

With the PAW file's arbitrary constant, the hole changes the energy by (-1016.392) − (-841.677) = -174.715 eV, and the lowest empty level is at 0.863 eV. So on the scale with that constant, which isn't the photon's energy, the transitions begin at -173.852 eV. This site stands for F7, F8.

A hole in F9's 1s shell, on a 2×2×2 mesh. The settings with the hole are below, and then the last cycles without it and with it.

(This output is printed above, under “Core-level photoemission of TaBi6SbF40, polymorph F1”.)

The transitions use 848 bands on a 3×3×3 mesh, and are amplified 20000 times. These are VASP's rows round the strongest, with the energy in eV on its own scale and ε₂ along xx, yy and zz, cut of the off-diagonal columns, which aren't used:

```
    668.089661083604      0.000000446086      0.000618947231      0.000204008753
    668.114016582781      0.000007462311      0.010349284813      0.003411383337
    668.138372081959      0.000077783787      0.107825294187      0.035544080653
    668.162727581136      0.000505225509      0.700011035496      0.230770026741
    668.187083080313      0.002044939960      2.831932854202      0.933655706899
    668.211438579490      0.005158137467      7.139605046590      2.354011942303
    668.235794078667      0.008108480002     11.217529175136      3.698824174549
    668.260149577845      0.007943946727     10.984232977414      3.622175611275
    668.284505077022      0.004850634489      6.703605426507      2.210765661568
    668.308860576199      0.001846034765      2.549933122198      0.841005219645
    668.333216075376      0.000437897664      0.604567592501      0.199412070261
    668.357571574554      0.000064745203      0.089344790294      0.029472259479
    668.381927073731      0.000005966971      0.008230246022      0.002715160235
```

In the strongest row the mean of xx, yy and zz is 4.97, so before any further broadening σ = 668.2 eV × (4.97/20000) × 1025 Å³/(ħc = 1973.3 eV Å) = 8.63 Mb, as 1 Å² is 100 Mb. The table's scale differs from the bands' by a constant, and on theirs that row is at 4.85 eV.

With the PAW file's arbitrary constant, the hole changes the energy by (-1017.646) − (-841.707) = -175.939 eV, and the lowest empty level is at 1.149 eV. So on the scale with that constant, which isn't the photon's energy, the transitions begin at -174.790 eV. This site stands for F9, F10.

A hole in Sb1's 1s shell, on a 2×2×2 mesh. The settings with the hole are below, and then the last cycles without it and with it.

```
ENCUT = 450
LREAL = Auto
NBANDS = 274
ISMEAR = 0
SIGMA = 0.03
NELECT = 526.0
METAGGA = R2SCAN
ICORELEVEL = 2
CLNT = 2
CLN = 1
CLL = 0
CLZ = 1

       N       E                     dE             d eps       ncg     rms          rms(c)
DAV:   6    -0.841488543768E+03    0.10566E-03   -0.29654E-03  6704   0.182E-01    0.908E-02
DAV:   7    -0.841488522015E+03    0.21753E-04   -0.12691E-04  2792   0.626E-02
   1 F= -.84148852E+03 E0= -.84148852E+03  d E =-.384394E-27
the core state eigenenergies are
  61-  1s -30416.2780  2s  -4651.5386  2p  -4181.8608  3s   -920.5457  3p   -766.2340
       3d   -530.8667  4s   -153.7646  4p   -106.0196

       N       E                     dE             d eps       ncg     rms          rms(c)
DAV:  14    -0.602398004321E+03    0.36482E-04   -0.87002E-04  5800   0.149E-01    0.427E-02
DAV:  15    -0.602398009408E+03   -0.50877E-05   -0.13823E-04  2968   0.605E-02
   1 F= -.60239801E+03 E0= -.60239801E+03  d E =-.118781E-22
```

The transitions use 848 bands on a 3×3×3 mesh, and are amplified 4e+07 times. These are VASP's rows round the strongest, with the energy in eV on its own scale and ε₂ along xx, yy and zz, cut of the off-diagonal columns, which aren't used:

```
  30303.307639424245      0.000001991315      0.000210948286      0.003839677778
  30303.332563238513      0.000034005757      0.003590862755      0.065337357123
  30303.357487052781      0.000353790179      0.037239005401      0.677342660054
  30303.382410867049      0.002242372449      0.235268862563      4.277857378629
  30303.407334681317      0.008658152733      0.905498109746     16.459059770209
  30303.432258495584      0.020364993378      2.123029395541     38.577443682480
  30303.457182309852      0.029178981419      3.032198484276     55.080711026826
  30303.482106124120      0.025466395526      2.638028296742     47.906062782667
  30303.507029938388      0.013538187100      1.398002272390     25.380067475512
  30303.531953752656      0.004383621278      0.451262004776      8.190159240987
  30303.556877566924      0.000864507091      0.088721228119      1.609810144260
  30303.581801381191      0.000103836607      0.010624030075      0.192719121815
  30303.606725195459      0.000007595601      0.000774816485      0.014051659462
```

In the strongest row the mean of xx, yy and zz is 19.4, so before any further broadening σ = 30303.5 eV × (19.4/4e+07) × 1025 Å³/(ħc = 1973.3 eV Å) = 0.762 Mb, as 1 Å² is 100 Mb. The table's scale differs from the bands' by a constant, and on theirs that row is at 5.03 eV.

With the PAW file's arbitrary constant, the hole changes the energy by (-602.398) − (-841.489) = 239.091 eV, and the lowest empty level is at -1.114 eV. So on the scale with that constant, which isn't the photon's energy, the transitions begin at 237.976 eV. This site stands for Sb1.

### The spectra

Each is the mean over directions and sites, broadened by a Gaussian of 0.7 eV and a Lorentzian of 0.4 eV. Energies are counted from where the reference's curve first reaches half its greatest height. Two crystals' maxima need not be the same features. So the reference's whole curve is moved, in steps of 0.01 eV up to 4 either way, and scaled, until it fits the other best by least squares, leaving out the last 4 eV. The misfit is the root mean square of what is left, as a share of the curve's own, and the shift is given only where that is under 15%. Transitions are kept up to 20 eV above the lowest empty level, or until bands run out, so an edge with weak low states ends soon after its main peak. A charged cell's images would raise a tightly bound final state by their energy and lower a free one by as much, so they aren't corrected for. The error bar is the largest of the difference between two crystals' image energies, the fit's own uncertainty, taken as half the range of shifts whose misfit is within a tenth of the best, and the spectra's step of 0.05 eV. Ta's edge in TaBi6SbF40 wasn't calculated. Bi's edge in TaBi6SbF40 wasn't calculated. In F1-3 these sites' edges stand in for their element's other sites: F2, F5, F14, F15, F16, F18, F20 and F21 (of 24 sites). In F1-1 these sites' edges stand in for their element's other sites: F1, F9, F12, F18, F24, F27, F36 and F40 (of 40 sites).

#### F

The curves' zero, the half height of BiF5's, lies at -178.36 eV on the scale with the file's constant. The cross-sections are in Mb per atom.

| Energy (eV) | TaBi6SbF40 (F1) | BiF5 | TaSbF10 |
| --- | --- | --- | --- |
| -3.00 | 0.00315 | 0.00377 | 0.000612 |
| -2.75 | 0.00376 | 0.00447 | 0.000764 |
| -2.50 | 0.00456 | 0.00535 | 0.000951 |
| -2.25 | 0.00567 | 0.00654 | 0.0013 |
| -2.00 | 0.00713 | 0.00818 | 0.00166 |
| -1.75 | 0.00925 | 0.0106 | 0.00196 |
| -1.50 | 0.0125 | 0.0142 | 0.00224 |
| -1.25 | 0.0181 | 0.0205 | 0.00266 |
| -1.00 | 0.0296 | 0.0327 | 0.00303 |
| -0.75 | 0.057 | 0.0613 | 0.00346 |
| -0.50 | 0.122 | 0.132 | 0.00398 |
| -0.25 | 0.235 | 0.267 | 0.00472 |
| +0.00 | 0.333 | 0.413 | 0.00557 |
| +0.25 | 0.318 | 0.434 | 0.00666 |
| +0.50 | 0.208 | 0.306 | 0.00807 |
| +0.75 | 0.108 | 0.16 | 0.01 |
| +1.00 | 0.0626 | 0.0784 | 0.0128 |
| +1.25 | 0.0563 | 0.0477 | 0.0173 |
| +1.50 | 0.072 | 0.0407 | 0.0254 |
| +1.75 | 0.0963 | 0.0457 | 0.0417 |
| +2.00 | 0.113 | 0.0627 | 0.0803 |
| +2.25 | 0.112 | 0.0924 | 0.163 |
| +2.50 | 0.0995 | 0.116 | 0.282 |
| +2.75 | 0.0946 | 0.109 | 0.359 |
| +3.00 | 0.102 | 0.0781 | 0.348 |
| +3.25 | 0.118 | 0.0502 | 0.322 |
| +3.50 | 0.128 | 0.0354 | 0.332 |
| +3.75 | 0.121 | 0.0295 | 0.334 |
| +4.00 | 0.1 | 0.027 | 0.295 |
| +4.25 | 0.081 | 0.0243 | 0.238 |
| +4.50 | 0.0683 | 0.0208 | 0.189 |
| +4.75 | 0.0591 | 0.0186 | 0.147 |
| +5.00 | 0.0506 | 0.0189 | 0.118 |
| +5.25 | 0.0444 | 0.0222 | 0.115 |
| +5.50 | 0.0411 | 0.0299 | 0.127 |
| +5.75 | 0.0395 | 0.0477 | 0.126 |
| +6.00 | 0.041 | 0.0861 | 0.109 |
| +6.25 | 0.0507 | 0.145 | 0.0962 |
| +6.50 | 0.0795 | 0.192 | 0.107 |
| +6.75 | 0.145 | 0.198 | 0.163 |
| +7.00 | 0.259 | 0.199 | 0.268 |
| +7.25 | 0.398 | 0.265 | 0.375 |
| +7.50 | 0.508 | 0.413 | 0.418 |
| +7.75 | 0.539 | 0.577 | 0.409 |
| +8.00 | 0.476 | 0.662 | 0.397 |
| +8.25 | 0.386 | 0.611 | 0.403 |
| +8.50 | 0.344 | 0.459 | 0.415 |
| +8.75 | 0.353 | 0.323 | 0.408 |
| +9.00 | 0.377 | 0.281 | 0.365 |
| +9.25 | 0.383 | 0.316 | 0.304 |
| +9.50 | 0.363 | 0.37 | 0.275 |
| +9.75 | 0.328 | 0.377 | 0.297 |
| +10.00 | 0.292 | 0.314 | 0.354 |
| +10.25 | 0.258 | 0.225 | 0.403 |
| +10.50 | 0.228 | 0.159 | 0.411 |
| +10.75 | 0.202 | 0.126 | 0.385 |
| +11.00 | 0.179 | 0.116 | 0.353 |
| +11.25 | 0.161 | 0.124 | 0.326 |
| +11.50 | 0.153 | 0.148 | 0.307 |
| +11.75 | 0.158 | 0.189 | 0.3 |
| +12.00 | 0.18 | 0.25 | 0.305 |
| +12.25 | 0.224 | 0.34 | 0.313 |
| +12.50 | 0.299 | 0.474 | 0.319 |
| +12.75 | 0.422 | 0.64 | 0.332 |
| +13.00 | 0.595 | 0.774 | 0.363 |
| +13.25 | 0.776 | 0.813 | 0.417 |
| +13.50 | 0.892 | 0.768 | 0.483 |
| +13.75 | 0.903 | 0.711 | 0.537 |
| +14.00 | 0.831 | 0.674 | 0.564 |
| +14.25 | 0.725 | 0.631 | 0.559 |
| +14.50 | 0.62 | 0.558 | 0.528 |
| +14.75 | 0.528 | 0.46 | 0.487 |
| +15.00 | 0.448 | 0.363 | 0.451 |
| +15.25 | 0.383 | 0.293 | 0.428 |
| +15.50 | 0.332 | 0.25 | 0.415 |
| +15.75 | 0.293 | 0.222 | 0.404 |
| +16.00 | 0.263 | 0.203 | 0.386 |
| +16.25 | 0.242 | 0.191 | 0.36 |
| +16.50 | 0.229 | 0.183 | 0.333 |
| +16.75 | 0.22 | 0.177 | 0.312 |
| +17.00 | 0.213 | 0.176 | 0.296 |
| +17.25 | 0.206 | 0.178 | 0.284 |
| +17.50 | 0.198 | 0.182 | 0.274 |
| +17.75 | 0.191 | 0.183 | 0.264 |
| +18.00 | 0.188 | 0.18 | 0.253 |
| +18.25 | 0.188 | 0.169 | 0.245 |
| +18.50 | 0.191 | 0.158 | 0.245 |
| +18.75 | 0.196 | 0.156 | 0.253 |
| +19.00 |  |  | 0.265 |
| +19.25 |  |  | 0.28 |
| +19.50 |  |  | 0.303 |
| +19.75 |  |  | 0.332 |
| +20.00 |  |  | 0.355 |
| +20.25 |  |  | 0.356 |
| +20.50 |  |  | 0.331 |
| +20.75 |  |  | 0.291 |
| +21.00 |  |  | 0.256 |
| +21.25 |  |  | 0.237 |
| +21.50 |  |  | 0.233 |

#### Sb

The curves' zero, the half height of TaSbF10's, lies at 242.77 eV on the scale with the file's constant. The cross-sections are in Mb per atom.

| Energy (eV) | TaBi6SbF40 (F1) | TaSbF10 |
| --- | --- | --- |
| -8.15 | 0 | 0 |
| -7.90 | 0 | 0 |
| -7.65 | 0 | 0 |
| -7.40 | 0 | 0 |
| -7.15 | 0 | 0 |
| -6.90 | 0 | 0 |
| -6.65 | 0 | 0 |
| -6.40 | 0 | 0 |
| -6.15 | 0.000121 | 0 |
| -5.90 | 0.000213 | 0 |
| -5.65 | 0.000436 | 0.000245 |
| -5.40 | 0.00098 | 0.000587 |
| -5.15 | 0.00168 | 0.00111 |
| -4.90 | 0.00201 | 0.00154 |
| -4.65 | 0.00179 | 0.00159 |
| -4.40 | 0.00149 | 0.00129 |
| -4.15 | 0.00139 | 0.000977 |
| -3.90 | 0.00143 | 0.000847 |
| -3.65 | 0.00141 | 0.000848 |
| -3.40 | 0.00136 | 0.000913 |
| -3.15 | 0.00134 | 0.00102 |
| -2.90 | 0.00135 | 0.00116 |
| -2.65 | 0.00138 | 0.00135 |
| -2.40 | 0.00149 | 0.0016 |
| -2.15 | 0.00169 | 0.00194 |
| -1.90 | 0.00201 | 0.00242 |
| -1.65 | 0.00247 | 0.00318 |
| -1.40 | 0.00318 | 0.00451 |
| -1.15 | 0.00428 | 0.00683 |
| -0.90 | 0.006 | 0.0103 |
| -0.65 | 0.00885 | 0.0152 |
| -0.40 | 0.0147 | 0.0239 |
| -0.15 | 0.0284 | 0.0428 |
| +0.10 | 0.0558 | 0.0764 |
| +0.35 | 0.0924 | 0.111 |
| +0.60 | 0.117 | 0.122 |
| +0.85 | 0.114 | 0.107 |
| +1.10 | 0.098 | 0.0908 |
| +1.35 | 0.0873 | 0.0795 |
| +1.60 | 0.0741 | 0.0593 |
| +1.85 | 0.0505 | 0.0346 |
| +2.10 | 0.0286 | 0.0178 |
| +2.35 | 0.0174 | 0.0101 |
| +2.60 | 0.014 | 0.00754 |
| +2.85 | 0.0135 | 0.00747 |
| +3.10 | 0.0134 | 0.00872 |
| +3.35 | 0.0126 | 0.0101 |
| +3.60 | 0.0109 | 0.0106 |
| +3.85 | 0.00866 | 0.0101 |
| +4.10 | 0.00678 | 0.00898 |
| +4.35 | 0.00539 | 0.00781 |
| +4.60 | 0.00435 | 0.00695 |
| +4.85 | 0.00354 | 0.00636 |
| +5.10 | 0.00296 | 0.00588 |
| +5.35 | 0.00264 | 0.00551 |
| +5.60 | 0.00251 | 0.00539 |
| +5.85 | 0.00249 | 0.00548 |
| +6.10 | 0.00265 | 0.00545 |
| +6.35 | 0.00309 | 0.00511 |
| +6.60 | 0.00372 | 0.00472 |
| +6.85 | 0.00463 | 0.00467 |
| +7.10 | 0.00585 | 0.00494 |
| +7.35 | 0.00712 | 0.0053 |
| +7.60 | 0.008 | 0.00568 |
| +7.85 | 0.00855 | 0.00605 |
| +8.10 | 0.00893 | 0.00639 |
| +8.35 | 0.00933 | 0.00671 |
| +8.60 | 0.00949 | 0.00709 |
| +8.85 | 0.00902 | 0.00763 |
| +9.10 | 0.008 | 0.00826 |
| +9.35 | 0.00692 | 0.00873 |
| +9.60 | 0.00611 | 0.00881 |
| +9.85 | 0.00559 | 0.00845 |
| +10.10 | 0.00524 | 0.00775 |
| +10.35 | 0.00504 | 0.00703 |
| +10.60 | 0.00503 | 0.0065 |
| +10.85 | 0.00519 | 0.00618 |
| +11.10 | 0.00539 | 0.0059 |
| +11.35 | 0.00551 | 0.0055 |
| +11.60 | 0.00555 | 0.00501 |
| +11.85 | 0.00563 | 0.00456 |
| +12.10 | 0.00583 | 0.00431 |
| +12.35 | 0.00607 | 0.00434 |
| +12.60 | 0.0063 | 0.00463 |
| +12.85 | 0.00653 | 0.00515 |
| +13.10 | 0.00686 | 0.00585 |
| +13.35 | 0.0074 | 0.0066 |
| +13.60 | 0.00826 | 0.00726 |
| +13.85 |  | 0.00779 |

| Element | Phase | Fitted shift (eV) | The fit's uncertainty (eV) | Difference of image energies (eV) |
| --- | --- | --- | --- | --- |
| Sb | TaBi6SbF40 (F1) | +0.16 | 0.02 | 0.06 |

| Element | Phase | Reference | Up to five most prominent maxima, in eV (height in Mb) | Misfit to the reference (%) | Shift that aligns them (eV) |
| --- | --- | --- | --- | --- | --- |
| F | TaBi6SbF40 (F1) | BiF5 | +0.1 (0.343), +3.5 (0.128), +7.7 (0.541), +9.2 (0.384), +13.6 (0.911) | 24.5 | shapes differ |
| F | BiF5 | BiF5 | +0.1 (0.447), +2.5 (0.117), +8.0 (0.663), +9.6 (0.383), +13.2 (0.814) | the reference |  |
| F | TaSbF10 | BiF5 | +2.8 (0.363), +7.5 (0.419), +10.4 (0.413), +14.1 (0.566), +20.1 (0.359) | 51.0 | shapes differ |
| Sb | TaBi6SbF40 (F1) | TaSbF10 | +0.7 (0.119), +8.5 (0.0095) | 7.1 | +0.16 ± 0.06 |
| Sb | TaSbF10 | TaSbF10 | +0.5 (0.122), +9.5 (0.00883) | the reference |  |

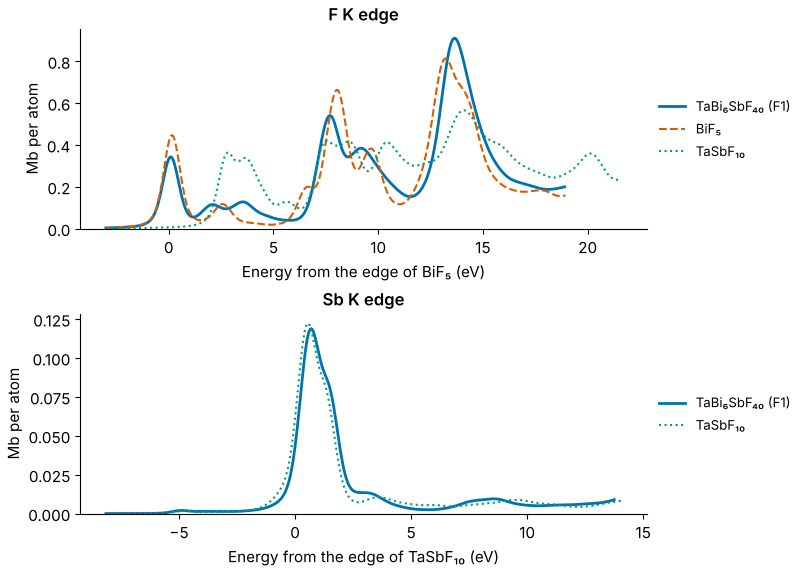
The K edges of a powder of TaBi6SbF40 (F1) and of its competing phases, with a whole core hole, in r²SCAN. Lines are broadened by a Gaussian of 0.7 eV and a Lorentzian of 0.4 eV. The hole's lifetime isn't included, and would blur a heavy element's edge much more.

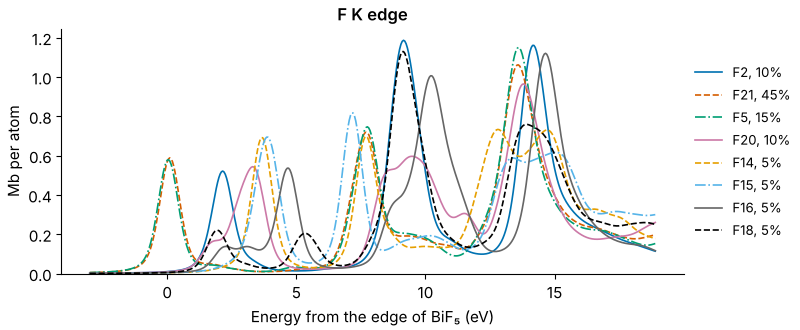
The K edges of single sites of TaBi6SbF40 (F1-3), each with the share of the element's atoms that it stands for.

### Wall times

Each is the whole time from the start to the converged result. Like runs can differ several times over from one machine to another.

```
VASP, r²SCAN, ground state, a hole in F2's 1s and its K edge, TaBi6SbF40 (F1-3), 48 atoms, 450 eV, 2×2×2 k-points, then 544 bands on 3×3×3: 12.5 min on 16 virtual CPU cores (AMD EPYC)
VASP, r²SCAN, ground state, a hole in F5's 1s and its K edge, TaBi6SbF40 (F1-3), 48 atoms, 450 eV, 2×2×2 k-points, then 544 bands on 3×3×3: 6.4 min on 16 virtual CPU cores (AMD EPYC)
VASP, r²SCAN, ground state, a hole in F14's 1s and its K edge, TaBi6SbF40 (F1-3), 48 atoms, 450 eV, 2×2×2 k-points, then 544 bands on 3×3×3: 10.6 min on 16 virtual CPU cores (Intel(R) Xeon(R) Processor @ 2.80GHz)
VASP, r²SCAN, ground state, a hole in F15's 1s and its K edge, TaBi6SbF40 (F1-3), 48 atoms, 450 eV, 2×2×2 k-points, then 544 bands on 3×3×3: 10.6 min on 16 virtual CPU cores (Intel(R) Xeon(R) Processor)
VASP, r²SCAN, ground state, a hole in F16's 1s and its K edge, TaBi6SbF40 (F1-3), 48 atoms, 450 eV, 2×2×2 k-points, then 544 bands on 3×3×3: 11.7 min on 16 virtual CPU cores (AMD EPYC)
VASP, r²SCAN, ground state, a hole in F18's 1s and its K edge, TaBi6SbF40 (F1-3), 48 atoms, 450 eV, 2×2×2 k-points, then 544 bands on 3×3×3: 9.3 min on 16 virtual CPU cores (AMD EPYC)
VASP, r²SCAN, ground state, a hole in F20's 1s and its K edge, TaBi6SbF40 (F1-3), 48 atoms, 450 eV, 2×2×2 k-points, then 544 bands on 3×3×3: 10.8 min on 16 virtual CPU cores (AMD EPYC)
VASP, r²SCAN, ground state, a hole in F21's 1s and its K edge, TaBi6SbF40 (F1-3), 48 atoms, 450 eV, 2×2×2 k-points, then 544 bands on 3×3×3: 10.5 min on 16 virtual CPU cores (Intel(R) Xeon(R) Processor)
VASP, r²SCAN, ground state, a hole in Sb1's 1s and its K edge, TaBi6SbF40 (F1-3), 48 atoms, 450 eV, 2×2×2 k-points, then 544 bands on 3×3×3: 16.3 min on 16 virtual CPU cores (Intel(R) Xeon(R) Processor)
VASP, r²SCAN, ground state, a hole in F1's 1s and its K edge, TaBi6SbF40 (F1-1), 48 atoms, 450 eV, 2×2×2 k-points, then 544 bands on 3×3×3: 10.2 min on 16 virtual CPU cores (AMD EPYC)
VASP, r²SCAN, ground state, a hole in F9's 1s and its K edge, TaBi6SbF40 (F1-1), 48 atoms, 450 eV, 2×2×2 k-points, then 544 bands on 3×3×3: 10.3 min on 16 virtual CPU cores (AMD EPYC)
VASP, r²SCAN, ground state, a hole in F12's 1s and its K edge, TaBi6SbF40 (F1-1), 48 atoms, 450 eV, 2×2×2 k-points, then 544 bands on 3×3×3: 10.5 min on 16 virtual CPU cores (AMD EPYC)
VASP, r²SCAN, ground state, a hole in F18's 1s and its K edge, TaBi6SbF40 (F1-1), 48 atoms, 450 eV, 2×2×2 k-points, then 544 bands on 3×3×3: 9.8 min on 16 virtual CPU cores (AMD EPYC)
VASP, r²SCAN, ground state, a hole in F24's 1s and its K edge, TaBi6SbF40 (F1-1), 48 atoms, 450 eV, 2×2×2 k-points, then 544 bands on 3×3×3: 10.5 min on 16 virtual CPU cores (AMD EPYC)
VASP, r²SCAN, ground state, a hole in F27's 1s and its K edge, TaBi6SbF40 (F1-1), 48 atoms, 450 eV, 2×2×2 k-points, then 544 bands on 3×3×3: 8.6 min on 16 virtual CPU cores (AMD EPYC)
VASP, r²SCAN, ground state, a hole in F36's 1s and its K edge, TaBi6SbF40 (F1-1), 48 atoms, 450 eV, 2×2×2 k-points, then 544 bands on 3×3×3: 9.0 min on 16 virtual CPU cores (AMD EPYC)
VASP, r²SCAN, ground state, a hole in F40's 1s and its K edge, TaBi6SbF40 (F1-1), 48 atoms, 450 eV, 2×2×2 k-points, then 544 bands on 3×3×3: 8.6 min on 16 virtual CPU cores (Intel(R) Xeon(R) Processor)
VASP, r²SCAN, ground state, a hole in Sb1's 1s and its K edge, TaBi6SbF40 (F1-1), 48 atoms, 450 eV, 2×2×2 k-points, then 544 bands on 3×3×3: 15.5 min on 16 virtual CPU cores (AMD EPYC)
VASP, r²SCAN, ground state, a hole in F1's 1s and its K edge, BiF5, 48 atoms, 450 eV, 2×2×2 k-points, then 544 bands on 3×3×3: 8.3 min on 16 virtual CPU cores (Intel(R) Xeon(R) Processor @ 2.80GHz)
VASP, r²SCAN, ground state, a hole in F2's 1s and its K edge, BiF5, 48 atoms, 450 eV, 2×2×2 k-points, then 544 bands on 3×3×3: 5.9 min on 16 virtual CPU cores (Intel(R) Xeon(R) Processor @ 2.80GHz)
VASP, r²SCAN, ground state, a hole in F1's 1s and its K edge, TaSbF10, 72 atoms, 450 eV, 2×2×2 k-points, then 848 bands on 3×3×3: 29.4 min on 16 virtual CPU cores (AMD EPYC)
VASP, r²SCAN, ground state, a hole in F6's 1s and its K edge, TaSbF10, 72 atoms, 450 eV, 2×2×2 k-points, then 848 bands on 3×3×3: 31.2 min on 16 virtual CPU cores (AMD EPYC)
VASP, r²SCAN, ground state, a hole in F7's 1s and its K edge, TaSbF10, 72 atoms, 450 eV, 2×2×2 k-points, then 848 bands on 3×3×3: 26.1 min on 16 virtual CPU cores (AMD EPYC)
VASP, r²SCAN, ground state, a hole in F9's 1s and its K edge, TaSbF10, 72 atoms, 450 eV, 2×2×2 k-points, then 848 bands on 3×3×3: 30.2 min on 16 virtual CPU cores (AMD EPYC)
VASP, r²SCAN, ground state, a hole in Sb1's 1s and its K edge, TaSbF10, 72 atoms, 450 eV, 2×2×2 k-points, then 848 bands on 3×3×3: 49.4 min on 16 virtual CPU cores (AMD EPYC)
```

## Surface energies, cleavage and equilibrium shape of TaBi₆SbF₄₀, polymorph F1

### Set-up

The slabs are cut from F1-3, the ordering of polymorph F1 that stands for the most weight at 300 K, 36%. Miller indices refer to the conventional Cm cell with a = 9.491, b = 14.256 and c = 9.855 Å, α = 90.0°, β = 100.3° and γ = 90.0°.

A face's energy γ is what it costs to make a unit of its area, found from a slab with two faces: γ = (E_slab − N e_crystal)/2A, where the slab has N atoms and A is the area of one side. It sets which faces a crystal shows, where it cleaves, and how much small particles or thin films pay for their surface.

The many faces and cuts are ranked first in PET-MAD, an open machine-learned potential trained on r²SCAN, with the D3 dispersion correction added. The faces tried are the lattice's densest planes and those whose planes of atoms lie furthest apart. Each is cut between every two planes of atoms, through a plane whose atoms can be shared between the two sides, and along the path that breaks the weakest bonds, which needn't be flat. Every slab has the crystal's own composition. The lowest cuts are relaxed with their middle held, first in their own symmetry and then after a random shake of 0.1 Å.

### The ranking in PET-MAD

| Face | Spacing of lattice planes (Å) | Widest empty space between planes of atoms (Å) | Faces of its kind, with their opposites |
| --- | --- | --- | --- |
| (001) | 9.70 | 0.89 | 2 |
| (110) | 7.81 | 0.61 | 4 |
| (010) | 7.13 | 1.32 | 2 |
| (1 1 −1) | 6.58 | 0.43 | 4 |
| (021) | 5.74 | 0.31 | 4 |
| (111) | 5.68 | 0.34 | 4 |
| (100) | 4.67 | 1.09 | 2 |
| (2 0 −1) | 4.54 | 0.49 | 2 |
| (1 1 −2) | 4.43 | 0.42 | 4 |
| (130) | 4.24 | 0.34 | 4 |
| (3 5 −2) | 2.02 | 1.76 | 4 |
| (102) | 2.01 | 1.69 | 2 |
| (552) | 1.43 | 1.13 | 4 |
| (3 0 −2) | 1.43 | 1.13 | 2 |

(3 5 −2), (102), (552) and (3 0 −2) gave no usable slab, being too large or rejected as below.

For the cuts that were relaxed the program returned the following, with energies in J/m². Each relaxation has at most 90 steps, and a shake is kept only if it gains over 0.02 J/m² and 4%. A result is rejected if an atom moves over 3 Å, atoms come too close, the slab swells by 2.4 Å or its surface energy falls below −0.03 J/m², which may also drop a real reconstruction. Broken bonds are counted for one surface cell, whose area is given. A bond's cutoff is put in the widest gap among that pair's distances in the crystal, between 1.15 and 1.4 times the shortest, which gives 2.50 Å for Bi–F, 2.38 Å for Sb–F and 2.34 Å for Ta–F.

| Face | Atoms | Area (Å²) | Like sides | Broken bonds | Largest move (Å) | As cut | Relaxed | Shaken |
| --- | --- | --- | --- | --- | --- | --- | --- | --- |
| (001) | 48 | 67.6 | no | none | 0.16 | 0.145 | 0.136 | 0.136 |
| (110) | 96 | 84.0 | no | none | 0.15 | 0.158 | 0.148 | 0.148 |
| (111) | 96 | 115.5 | no | none | 0.36 | 0.184 | 0.170 | 0.170 |
| (111) | 96 | 115.5 | no | none | 0.41 | 0.185 | 0.171 | 0.171 |
| (100) | 96 | 140.5 | no | none | 0.13 | 0.182 | 0.174 | 0.174 |
| (1 1 −2) | 144 | 148.2 | no | none | 0.88 | 0.197 | 0.177 | 0.177 |
| (010) | 96 | 92.0 | yes | none | 0.16 | 0.195 | 0.180 | 0.180 |
| (130) | 144 | 154.9 | no | none | 0.16 | 0.202 | 0.192 | 0.192 |
| (021) | 96 | 114.2 | no | none | 0.92 | 0.218 | 0.205 | 0.205 |
| (021) | 96 | 114.2 | no | none | 0.92 | 0.222 | 0.206 | 0.206 |
| (1 1 −2) | 144 | 148.2 | no | 4 Bi–F | 1.12 | 0.483 | 0.238 | 0.237 |
| (1 1 −1) | 96 | 99.6 | no | 2 Bi–F | 0.58 | 0.430 | 0.287 | 0.287 |
| (110) | 96 | 84.0 | no | 1 Bi–F | 2.64 | 0.537 | 0.333 | 0.332 |
| (110) | 192 | 167.9 | no | 2 Bi–F | 2.60 | 0.537 | 0.333 | 0.332 |
| (021) | 96 | 114.2 | no | 2 Bi–F | 1.83 | 0.432 | 0.339 | 0.339 |
| (110) | 192 | 167.9 | no | 2 Bi–F | 2.08 | 0.539 | 0.357 | 0.350 |
| (1 1 −2) | 144 | 148.2 | no | 8 Bi–F | 1.29 | 0.990 | 0.407 | 0.404 |
| (2 0 −1) | 96 | 144.6 | no | 4 Bi–F | 2.64 | 0.578 | 0.411 | 0.405 |
| (1 1 −2) | 144 | 148.2 | no | 8 Bi–F | 0.96 | 0.984 | 0.413 | 0.409 |
| (1 1 −1) | 96 | 99.6 | no | 5 Bi–F, 1 Sb–F | 1.96 | 1.220 | 0.465 | 0.439 |
| (1 1 −1) | 192 | 199.2 | no | 10 Bi–F, 2 Sb–F | 2.01 | 1.220 | 0.465 | 0.442 |
| (1 1 −1) | 96 | 99.6 | no | 3 Bi–F, 1 Sb–F | 2.25 | 1.147 | 0.466 | rejected |
| (1 1 −1) | 192 | 199.2 | no | 6 Bi–F, 2 Sb–F | 2.27 | 1.147 | 0.471 | rejected |
| (2 0 −1) | 192 | 289.2 | no | 13 Bi–F, 4 Sb–F | 2.87 | 1.238 | 0.606 | 0.540 |
| (2 0 −1) | 192 | 289.2 | no | 13 Bi–F, 4 Sb–F | 2.64 | 1.238 | 0.620 | 0.547 |
| (010) | 96 | 92.0 | no | 4 Bi–F | 0.83 | 0.804 | 0.553 | 0.553 |
| (010) | 96 | 92.0 | no | 4 Bi–F | 0.82 | 0.806 | 0.553 | 0.553 |
| (001) | 48 | 67.6 | no | 1 Bi–F | 0.48 | 0.604 | 0.553 | 0.553 |
| (001) | 48 | 67.6 | no | 1 Bi–F | 0.35 | 0.610 | 0.557 | 0.557 |
| (010) | 96 | 92.0 | no | 8 Bi–F | 1.17 | 2.441 | 2.094 (cut to 15 steps, as more were rejected) | rejected |

A face's best cut is its lowest, though a tie within 5% goes to one with like sides, and then to the one with fewest atoms. The whole ranking took 40 minutes on a machine with 16 CPU cores.

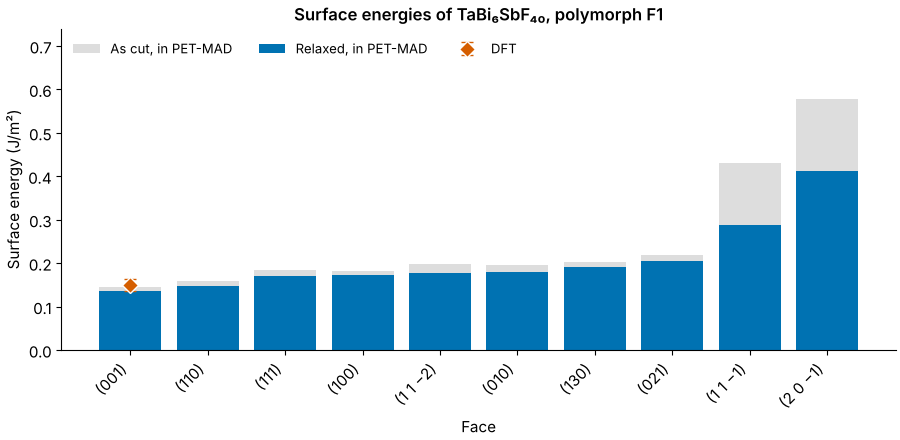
The energy of each face's best cut, before and after relaxing in PET-MAD, and in DFT for the faces that were run there, with their numerical errors where those are larger than the markers.

### The equilibrium shape

By Wulff's construction, the shape of least surface energy for its volume has each face at a distance from the centre in proportion to its γ. A face whose plane lies outside the others' doesn't appear. Where a slab's sides differ, both get their mean energy.

| Face | γ (J/m²) | Share of the area |
| --- | --- | --- |
| (001) | 0.136 | 23% |
| (110) | 0.148 | 42% |
| (111) | 0.170 | 8% |
| (100) | 0.174 | 1% |
| (1 1 −2) | 0.177 | 11% |
| (010) | 0.180 | 11% |
| (130) | 0.192 | none |
| (021) | 0.205 | 4% |
| (1 1 −1) | 0.287 | none |
| (2 0 −1) | 0.411 | none |

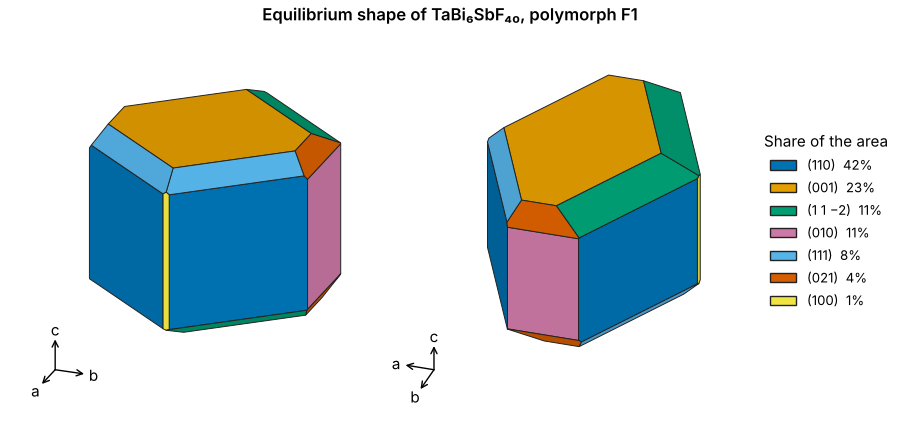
The equilibrium shape by Wulff's construction from PET-MAD's surface energies, seen from two directions. Faces that symmetry makes equal share a colour with their opposites, and the arrows are the cell's edges. It lacks (3 5 −2), (102), (552), (3 0 −2), which gave no usable slab.

The mean over the area is Σ share × γ = 0.156 J/m², and the faces' spread about it is 12% of that. With the distances in units of γ, the shape has an area of 0.4276 and a volume of 0.02227, so its shape factor A/V^(2/3) is 5.40, against (36π)^(1/3) = 4.84 for a sphere. The crystal has 13.66 Å³ an atom, so a particle whose volume is that of a cube of side L has a surface energy per atom of 9.75 meV/Å² × 5.40 × 13.66 Å³/L, which is 14 meV for 5 nm, 4 meV for 20 nm and 1 meV for 100 nm.

### Slabs in DFT

The face (001) is calculated in r²SCAN+rVV10, in VASP with a 600 eV cutoff. Each run starts from PET-MAD's slab. After each DFT point, the next geometry is the least of PET-MAD's energy with its slope corrected to DFT's forces, within 0.2 Å.

#### The (001) face

The slab has 48 atoms in 1 repeat of the crystal, and as cut is 10.6 Å thick between its outermost atoms, with 14.9 Å of vacuum. Its surface cell is 8.563 by 8.563 Å at 67.3°, with an area of 67.65 Å², and its k-mesh is 3×3×1. The cut breaks no bond of the crystal's first shells. For speed the projectors are applied in real space, here and in the crystal's run. Its two sides differ, so a dipole correction is applied, and the energy is the mean of the two. The 22 atoms nearest the middle are held.

The crystal itself is calculated first, in a cell with the same surface vectors and a 3×3×2 mesh, so that errors of the mesh cancel. VASP printed:

```
  FREE ENERGIE OF THE ION-ELECTRON SYSTEM (eV)
  ---------------------------------------------------
  free  energy   TOTEN  =      -641.64230401 eV

  energy  without entropy=     -641.64230401  energy(sigma->0) =     -641.64230401

 POSITION                                       TOTAL-FORCE (eV/Angst)
 -----------------------------------------------------------------------------------
      8.71287      3.72258      2.93667        -0.003035      0.001796     -0.002587
      1.93500      5.96432      7.78698        -0.002865      0.005808      0.000904
      5.80969      5.39709      6.53615        -0.004984     -0.005628      0.001391
     11.07928      7.83784      1.68723        -0.001837     -0.003854      0.003323
      7.79887      2.57985      0.60119         0.016327     -0.002761     -0.005069
      3.35365      6.36567      5.44821        -0.002533     -0.010475     -0.004191
      6.62511      6.58842      8.93571         0.006508      0.000309      0.005261
      9.63496      7.54783      4.07553         0.000898     -0.007547      0.001508
      3.84035      5.64207      0.59958        -0.005006     -0.011195     -0.003589
      4.73003      4.26038      4.11089        -0.005908      0.010056      0.009414
      4.74925      6.95190      3.05441         0.002079      0.000736     -0.010906
      6.28651      4.64955      1.68973         0.001861     -0.003252      0.001591
      6.20642      7.42206      0.70458         0.001741      0.007606      0.003798
     10.05901      4.17646      0.44495         0.002338     -0.008277     -0.008339
      8.68596      6.23559      1.71638         0.002572     -0.001802     -0.003340
      2.42957      2.77247      4.42594        -0.002551      0.003540     -0.004400
      5.75413      8.13387      5.50050        -0.001457      0.002495     -0.001713
      2.43132      5.24283      2.93548         0.000434      0.001651     -0.001815
      9.15202      8.27552      8.93439         0.002414     -0.007973      0.004589
      3.78594      3.12244      1.78522         0.002532     -0.001167      0.003847
      4.26617      7.66022      7.86072         0.010837     -0.008228     -0.015067
      6.24141      2.24242      3.05411         0.001074     -0.000023     -0.012035
      1.58356      1.65733      1.78558        -0.000930     -0.004434      0.003318
      3.33672      3.85904      6.63263        -0.001011      0.003554      0.003551
      3.28475      1.48674      7.78513         0.000643     -0.001536      0.002225
      3.77923      0.74544      2.95027        -0.001311     -0.000749      0.001777
      0.16738      1.22312      4.11175        -0.004931      0.008290      0.007918
      4.24828      5.00200      8.97950        -0.006676      0.008107      0.005272
      7.31875      3.30529      5.44911         0.014303     -0.001027     -0.004732
     -0.32649      1.95696      8.98026        -0.008325      0.006403      0.005317
      5.77471      2.96138      7.86076         0.004335     -0.007935     -0.014202
     10.57351      8.56519      6.53806         0.005012      0.002531     -0.000434
      9.56108      4.92264      5.28661         0.002911     -0.004407     -0.002042
      4.76427      1.77303      5.50038        -0.002822      0.002473     -0.001202
      1.96745      3.46991      9.25022        -0.002263      0.001550      0.002723
      8.18528      6.98661      6.57576         0.005631     -0.004361     -0.005913
      8.23812      4.45960      7.78815        -0.003492      0.005214     -0.000892
      5.24596      1.08044      0.70409        -0.006365      0.001002      0.004565
      1.07728      2.35634      6.63165        -0.004515      0.000345      0.005889
      7.10924      5.86439      4.07610         0.007112      0.000032      0.003537
      3.45096      1.23845      1.17840        -0.001158      0.003003      0.009739
      3.00031      1.91575      5.98882         0.000861     -0.000770      0.005123
      9.01355      5.74360      3.59020        -0.005680      0.004008     -0.003896
      8.52744      6.47466      8.44643        -0.007211      0.008978     -0.002654
      4.50443      5.12746      2.36921         0.000673     -0.003158      0.000923
      8.01953      1.76561      2.36915        -0.001184      0.001888      0.001505
      7.57466      2.48756      7.21496        -0.003302      0.004295      0.005901
      4.01065      5.81675      7.21447        -0.001742      0.004889      0.004109
 -----------------------------------------------------------------------------------
    total drift:                                0.001523     -0.000436      0.016863
```

Its 48 atoms have −641.6423 eV, or −13.36755 eV each, and its largest force is 0.020 eV/Å. Those leftover forces are taken off the slab's, and the work that they do is added back to its energy, so that only the face moves the atoms.

The slab's point 1:

```
       N       E                     dE             d eps       ncg     rms          rms(c)
DAV:   1    -0.640531051033E+03   -0.64053E+03   -0.72840E+00  4328   0.292E+01    0.310E+01
DAV:   2    -0.640438672795E+03    0.92378E-01   -0.11138E+00  5024   0.807E+00    0.271E+01
DAV:   3    -0.640896872601E+03   -0.45820E+00   -0.32499E+00  5040   0.253E+01    0.129E+01
DAV:   4    -0.640391694310E+03    0.50518E+00   -0.98661E-01  5144   0.138E+01    0.295E+00
DAV:   5    -0.640369834965E+03    0.21859E-01   -0.22527E-01  5128   0.278E+00    0.181E+00
DAV:   6    -0.640358256314E+03    0.11579E-01   -0.42059E-02  5176   0.229E+00    0.488E-01
DAV:   7    -0.640358970774E+03   -0.71446E-03   -0.13486E-02  5152   0.710E-01    0.431E-01
DAV:   8    -0.640358901460E+03    0.69313E-04   -0.13983E-03  5048   0.315E-01    0.131E-01
DAV:   9    -0.640358999997E+03   -0.98537E-04   -0.46401E-04  4768   0.175E-01    0.668E-02
DAV:  10    -0.640359199442E+03   -0.19945E-03   -0.63973E-05  2864   0.746E-02    0.753E-02
DAV:  11    -0.640359521205E+03   -0.32176E-03   -0.90639E-05  3120   0.752E-02    0.550E-02
DAV:  12    -0.640359849738E+03   -0.32853E-03   -0.10270E-04  3120   0.585E-02    0.190E-02
DAV:  13    -0.640360288250E+03   -0.43851E-03   -0.79519E-05  3056   0.763E-02    0.173E-02
DAV:  14    -0.640360486430E+03   -0.19818E-03   -0.10034E-04  3144   0.537E-02    0.124E-02
DAV:  15    -0.640360654675E+03   -0.16824E-03   -0.15509E-05  2016   0.460E-02    0.166E-02
DAV:  16    -0.640360843684E+03   -0.18901E-03   -0.33623E-05  2280   0.456E-02    0.469E-03
DAV:  17    -0.640360879082E+03   -0.35398E-04   -0.14826E-05  2064   0.416E-02    0.318E-03
DAV:  18    -0.640360911965E+03   -0.32883E-04   -0.95078E-06  1944   0.363E-02    0.295E-03
DAV:  19    -0.640360939725E+03   -0.27759E-04   -0.74547E-06  2064   0.327E-02    0.226E-03
DAV:  20    -0.640360932127E+03    0.75976E-05   -0.72804E-06  2000   0.288E-02
   1 F= -.64036093E+03 E0= -.64036093E+03  d E =-.106231E-48

  FREE ENERGIE OF THE ION-ELECTRON SYSTEM (eV)
  ---------------------------------------------------
  free  energy   TOTEN  =      -640.36093213 eV

  energy  without entropy=     -640.36093213  energy(sigma->0) =     -640.36093213

 dipolmoment           0.000000      0.000000     -0.057086 electrons x Angstroem

 POSITION                                       TOTAL-FORCE (eV/Angst)
 -----------------------------------------------------------------------------------
      2.89859      2.06723      7.49269         0.005298     -0.014895      0.041955
      3.76262      5.54548      8.50038         0.034813      0.024233     -0.003057
      7.91940      2.61214      8.50038        -0.036781     -0.024059     -0.002583
      5.22211      1.12908      8.55423        -0.040121     -0.014151      0.059397
      6.17151      7.46178      8.55423         0.029783      0.032122      0.059377
     11.09813      7.86602      9.52944        -0.008368     -0.035361      0.027965
      6.25225      4.63996      9.52944         0.036537     -0.005531      0.026702
      8.70884      6.20244      9.60819        -0.006043      0.008301     -0.055061
      3.77623      3.12447      9.72558        -0.007334     -0.058039     -0.011297
      1.58463      1.66545      9.72558         0.054642     -0.017601     -0.011353
      2.43169      5.24235     10.83102        -0.106850     -0.002433      0.067511
      8.71258      3.72310     10.83102         0.041132      0.098204      0.067876
      3.77871      0.74509     10.84522         0.032250     -0.048374     -0.193992
      6.24133      2.24347     10.94921        -0.002160     -0.004185     -0.053650
      4.75020      6.95142     10.94921         0.005444     -0.000650     -0.054379
      9.63643      7.54782     11.97077         0.021909      0.020374     -0.014089
      7.10979      5.86575     11.97077        -0.029212     -0.012493     -0.014991
      4.73058      4.26087     12.00627         0.028069      0.060664     -0.012007
      8.73100      1.22344     12.00627        -0.069035     -0.002895     -0.011045
      2.42926      2.77226     12.32089        -0.009809      0.013780      0.024592
      9.56087      4.92250     13.18156        -0.000659      0.001330     -0.039739
      3.35429      6.36638     13.34361         0.066873      0.007402      0.001679
      7.31965      3.30560     13.34361        -0.031383     -0.058828      0.002320
      4.76370      1.77325     13.39539         0.022377      0.008325      0.022351
      2.45014      0.23304     13.39539        -0.014857     -0.014458      0.021674
      5.80969      5.39542     14.43205         0.019343     -0.008442      0.070377
      7.26798      0.66561     14.43205         0.001982     -0.018892      0.069984
      8.18636      6.98733     14.47071        -0.058125      0.087833      0.135202
      1.07691      2.35535     14.52709         0.092657     -0.011981     -0.055946
      3.33567      3.85908     14.52709        -0.025030     -0.091090     -0.055990
      3.27761      1.49785     15.67907        -0.001563      0.002380      0.076995
     10.48713      5.96710     15.61111         0.045775     -0.014570     -0.012178
      8.23980      4.47098     15.61111        -0.004578     -0.048255     -0.012784
      4.26206      7.63639     15.79700         0.009400      0.028323     -0.021348
      5.79778      2.95812     15.79700        -0.032014      0.002319     -0.021154
      5.92148      0.29545     16.91559        -0.024331      0.081048     -0.042894
      6.67071      6.49489     16.91559        -0.067963      0.053159     -0.042862
      4.09620      4.98947     16.87935         0.074273     -0.015438      0.021328
      8.30362      2.08985     16.87935        -0.011853     -0.074515      0.020291
      9.15549      5.53147     17.95531        -0.007910      0.019248     -0.009170
      3.43483      1.26167      9.07707         0.009440     -0.012088      0.087493
      2.99970      1.91534     13.88377         0.019963     -0.031204     -0.122797
      8.02329      1.77724     10.26394        -0.043883     -0.021663     -0.012245
      4.49275      5.12749     10.26394         0.035494      0.032531     -0.011566
      9.01406      5.74393     11.48515         0.003461     -0.001893      0.023524
      4.00828      5.80665     15.10758        -0.007788      0.043743     -0.039151
      7.58367      2.48626     15.10758        -0.036126      0.022853     -0.042963
      8.55026      6.44067     16.32946        -0.007137      0.015811      0.051702
 -----------------------------------------------------------------------------------
    total drift:                               -0.002343      0.005711      0.035321
```

The slab's point 2, which is its lowest:

```
       N       E                     dE             d eps       ncg     rms          rms(c)
DAV:   1    -0.628895345185E+03   -0.62890E+03   -0.87898E+02  3228   0.141E+02    0.524E+00
DAV:   2    -0.640077959724E+03   -0.11183E+02   -0.11475E+02  4764   0.700E+01    0.261E+00
DAV:   3    -0.640365813900E+03   -0.28785E+00   -0.31087E+00  3696   0.104E+01    0.231E+00
DAV:   4    -0.640381337491E+03   -0.15524E-01   -0.46486E-01  4960   0.393E+00    0.201E+00
DAV:   5    -0.640373984500E+03    0.73530E-02   -0.11047E-01  4636   0.211E+00    0.833E-01
DAV:   6    -0.640385439539E+03   -0.11455E-01   -0.45597E-02  4456   0.814E-01    0.694E-01
DAV:   7    -0.640380323679E+03    0.51159E-02   -0.17057E-02  4932   0.131E+00    0.311E-01
DAV:   8    -0.640380607127E+03   -0.28345E-03   -0.47596E-03  4352   0.340E-01    0.240E-01
DAV:   9    -0.640380674834E+03   -0.67707E-04   -0.34680E-04  4920   0.102E-01    0.191E-01
DAV:  10    -0.640380703108E+03   -0.28274E-04   -0.41105E-04  4296   0.187E-01    0.108E-01
DAV:  11    -0.640380862653E+03   -0.15955E-03   -0.40063E-04  4704   0.113E-01    0.319E-02
DAV:  12    -0.640380884475E+03   -0.21822E-04   -0.61534E-05  3144   0.378E-02    0.215E-02
DAV:  13    -0.640380911961E+03   -0.27486E-04   -0.11096E-05  1912   0.329E-02    0.970E-03
DAV:  14    -0.640380951074E+03   -0.39114E-04   -0.26997E-05  2216   0.315E-02    0.483E-03
DAV:  15    -0.640380986901E+03   -0.35827E-04   -0.10717E-05  1936   0.346E-02    0.581E-03
DAV:  16    -0.640381019611E+03   -0.32710E-04   -0.12852E-05  2008   0.298E-02    0.479E-03
DAV:  17    -0.640381032024E+03   -0.12412E-04   -0.12813E-05  2032   0.367E-02
   1 F= -.64038103E+03 E0= -.64038103E+03  d E =-.255730E-36

  FREE ENERGIE OF THE ION-ELECTRON SYSTEM (eV)
  ---------------------------------------------------
  free  energy   TOTEN  =      -640.38103202 eV

  energy  without entropy=     -640.38103202  energy(sigma->0) =     -640.38103202

 dipolmoment           0.000000      0.000000     -0.060848 electrons x Angstroem

 POSITION                                       TOTAL-FORCE (eV/Angst)
 -----------------------------------------------------------------------------------
      2.92086      2.03377      7.48141        -0.004941      0.003434     -0.021930
      3.80545      5.57020      8.49401         0.005648     -0.005249     -0.003979
      7.88007      2.58216      8.49401         0.002197     -0.009699     -0.003253
      5.23318      1.10840      8.58422        -0.007766     -0.005779      0.009175
      6.18632      7.44358      8.58422         0.007752      0.006528      0.011330
     11.09641      7.84554      9.55770        -0.001540     -0.003569      0.005885
      6.27181      4.63365      9.55770         0.004727      0.000397      0.005464
      8.71000      6.20070      9.60516        -0.000015     -0.000596      0.002067
      3.77725      3.12407      9.70690         0.008686     -0.000955     -0.001102
      1.58459      1.66435      9.70690        -0.003750     -0.010432      0.000489
      2.43169      5.24235     10.83102        -0.026432     -0.013966      0.025009
      8.71258      3.72310     10.83102         0.020580      0.019601      0.025242
      3.77871      0.74509     10.84522         0.037478     -0.056312      0.018171
      6.24133      2.24347     10.94921        -0.035605     -0.003764     -0.010895
      4.75020      6.95142     10.94921         0.017892      0.030370     -0.011681
      9.63643      7.54782     11.97077         0.009888      0.022565     -0.000371
      7.10979      5.86575     11.97077        -0.026698     -0.000687     -0.001354
      4.73058      4.26087     12.00627         0.016383      0.039927      0.003176
      8.73100      1.22344     12.00627        -0.045425     -0.000174      0.004280
      2.42926      2.77226     12.32089        -0.007647      0.010473      0.026611
      9.56087      4.92250     13.18156        -0.001090      0.001836     -0.001090
      3.35429      6.36638     13.34361         0.026072      0.001195      0.020231
      7.31965      3.30560     13.34361        -0.010043     -0.023577      0.020836
      4.76370      1.77325     13.39539         0.025958     -0.000050      0.029941
      2.45014      0.23304     13.39539        -0.008534     -0.021112      0.029186
      5.80969      5.39542     14.43205         0.031527      0.005147      0.019374
      7.26798      0.66561     14.43205        -0.015432     -0.025036      0.019099
      8.18636      6.98733     14.47071        -0.033918      0.051373     -0.016593
      1.07691      2.35535     14.52709         0.038271      0.013727     -0.047719
      3.33567      3.85908     14.52709        -0.027808     -0.031131     -0.047908
      3.26938      1.51021     15.68445        -0.000999      0.001753      0.002881
     10.49418      5.96149     15.66969        -0.008218      0.010539      0.011458
      8.24225      4.46231     15.66969        -0.006539      0.011454      0.011199
      4.24934      7.64730     15.78443         0.006155     -0.009273     -0.018524
      5.79262      2.97407     15.78443         0.002999     -0.009569     -0.019483
      5.86124      0.36155     16.85716         0.004280     -0.013702     -0.005945
      6.63298      6.57597     16.85716         0.009434     -0.007649     -0.004955
      4.17102      4.97878     16.86976        -0.002599      0.024388     -0.000961
      8.28462      2.01669     16.86976        -0.018077      0.013086     -0.000640
      9.09310      5.62519     18.00822         0.000607      0.006161      0.011327
      3.44046      1.25321      9.08111         0.019167     -0.027693      0.019008
      2.99970      1.91534     13.88377         0.006342     -0.010885     -0.045876
      8.01895      1.76899     10.26429        -0.000640     -0.006637      0.000014
      4.50203      5.12831     10.26429         0.005947     -0.002557      0.001272
      9.01406      5.74393     11.48515         0.006389     -0.006427     -0.060954
      4.00977      5.81056     15.10821         0.003175      0.012013      0.003518
      7.57949      2.48639     15.10821        -0.011900      0.001492      0.001270
      8.53118      6.46933     16.33531        -0.011937      0.019024     -0.012298
 -----------------------------------------------------------------------------------
    total drift:                                0.005835     -0.002239      0.028322
```

The whole job in r²SCAN+rVV10, with the crystal's run, took 91 minutes on a machine with 16 CPU cores. For each point the relaxation's driver returned the following. Its force is the largest on a free atom, after the crystal's are taken off.

| Point | Energy (eV) | Work added back (eV) | Largest force (eV/Å) | Surface energy (J/m²) | Expected further fall (J/m²) | Electronic cycles |
| --- | --- | --- | --- | --- | --- | --- |
| 1 | −640.3609 | 0.0071 | 0.103 | 0.1526 | 0.0029 | 20 |
| 2 | −640.3810 | 0.0029 | 0.038 | 0.1497 | 0.0002 | 17 |

At the lowest point, γ = (E_slab + W − N e_crystal)/2A = (−640.3810 + (0.0029) − 48 × (−13.36755))/(2 × 67.65) = 0.00934 eV/Å², or 0.150 J/m². PET-MAD gave 0.136. The largest force on a held atom is 0.07 eV/Å. The relaxation ends here, since the forces on free atoms are under 0.04 eV/Å.

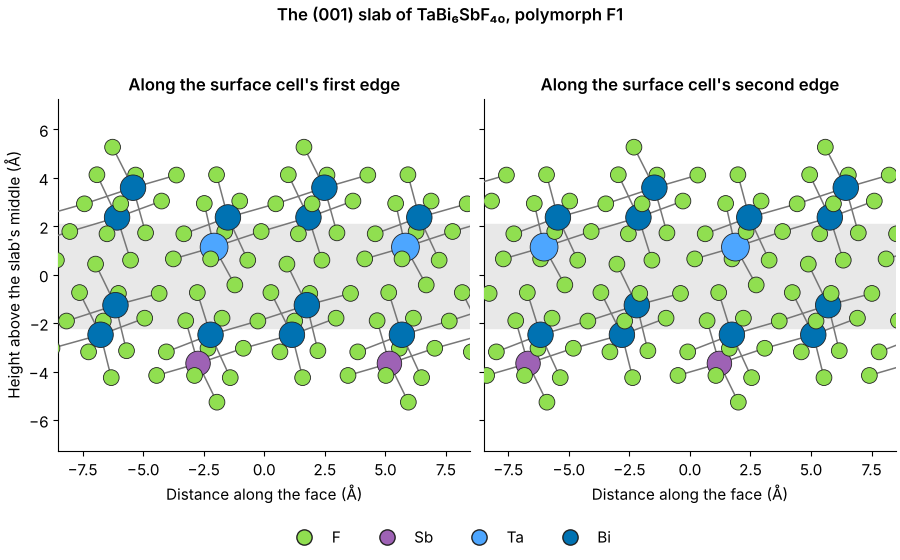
The (001) slab at its lowest point in DFT, seen edge on from two directions, with vacuum above and below. The grey band spans the atoms that were held where the crystal has them.

To test the thickness, the same cut is relaxed in PET-MAD with more repeats and a deeper skin of free atoms, in the cut's own symmetry. It returned:

| Atoms | Thickness (Å) | Energy (eV) | Crystal's energy per atom (eV) | γ (J/m²) |
| --- | --- | --- | --- | --- |
| 48 | 10.59 | −232.8076 | −4.874100 | 0.1361 |
| 96 | 20.28 | −466.8720 | −4.874100 | 0.1234 |
| 144 | 29.98 | −700.8456 | −4.874100 | 0.1214 |

To test the mesh, the first point is run again on 4×4×1, with the crystal on 4×4×3. The crystal's energy and then the slab's:

```
  FREE ENERGIE OF THE ION-ELECTRON SYSTEM (eV)
  ---------------------------------------------------
  free  energy   TOTEN  =      -641.64202996 eV

  energy  without entropy=     -641.64202996  energy(sigma->0) =     -641.64202996

  FREE ENERGIE OF THE ION-ELECTRON SYSTEM (eV)
  ---------------------------------------------------
  free  energy   TOTEN  =      -640.36133901 eV

  energy  without entropy=     -640.36133901  energy(sigma->0) =     -640.36133901
```

With 0.0071 eV of work added back, they give 0.1525 J/m² against 0.1526, a change of −0.0001.

Once relaxed it has F outermost. The atom that moved most is F 3, by 0.08 Å. The atoms are numbered in the order of VASP's output. In the table x and y lie in the face and z is the height above the slab's middle, all in Å. The move is from the atom's place in the crystal, and a positive outward move is away from the middle. Neighbours are counted out to the bonds' cutoffs.

| Atom | x | y | z | Move | Outward | Neighbours in the crystal, as cut and relaxed |
| --- | --- | --- | --- | --- | --- | --- |
| F 1 | 2.921 | 2.034 | −5.261 | 0.052 | −0.031 | 1, 1, 1 |
| F 2 | 3.805 | 5.570 | −4.249 | 0.080 | +0.001 | 1, 1, 1 |
| F 3 | 7.880 | 2.582 | −4.249 | 0.081 | +0.002 | 1, 1, 1 |
| F 4 | 5.233 | 1.108 | −4.158 | 0.034 | +0.015 | 1, 1, 1 |
| F 5 | 6.186 | 7.444 | −4.158 | 0.033 | +0.015 | 1, 1, 1 |
| F 6 | 11.096 | 7.846 | −3.185 | 0.031 | +0.024 | 1, 1, 1 |
| F 7 | 6.272 | 4.634 | −3.185 | 0.035 | +0.027 | 1, 1, 1 |
| F 8 | 8.710 | 6.201 | −3.137 | 0.043 | +0.006 | 1, 1, 1 |
| F 9 | 3.777 | 3.124 | −3.036 | 0.028 | −0.027 | 2, 2, 2 |
| F 10 | 1.585 | 1.664 | −3.036 | 0.027 | −0.026 | 2, 2, 2 |
| F 11 | 2.432 | 5.242 | −1.912 | held |  | 2, 2, 2 |
| F 12 | 8.713 | 3.723 | −1.912 | held |  | 2, 2, 2 |
| F 13 | 3.779 | 0.745 | −1.897 | held |  | 1, 1, 1 |
| F 14 | 6.241 | 2.243 | −1.793 | held |  | 1, 1, 1 |
| F 15 | 4.750 | 6.951 | −1.793 | held |  | 1, 1, 1 |
| F 16 | 9.636 | 7.548 | −0.772 | held |  | 1, 1, 1 |
| F 17 | 7.110 | 5.866 | −0.772 | held |  | 1, 1, 1 |
| F 18 | 4.731 | 4.261 | −0.736 | held |  | 1, 1, 1 |
| F 19 | 8.731 | 1.223 | −0.736 | held |  | 1, 1, 1 |
| F 20 | 2.429 | 2.772 | −0.422 | held |  | 1, 1, 1 |
| F 21 | 9.561 | 4.923 | 0.439 | held |  | 1, 1, 1 |
| F 22 | 3.354 | 6.366 | 0.601 | held |  | 1, 1, 1 |
| F 23 | 7.320 | 3.306 | 0.601 | held |  | 1, 1, 1 |
| F 24 | 4.764 | 1.773 | 0.653 | held |  | 1, 1, 1 |
| F 25 | 2.450 | 0.233 | 0.653 | held |  | 1, 1, 1 |
| F 26 | 5.810 | 5.395 | 1.690 | held |  | 1, 1, 1 |
| F 27 | 7.268 | 0.666 | 1.690 | held |  | 1, 1, 1 |
| F 28 | 8.186 | 6.987 | 1.728 | held |  | 1, 1, 1 |
| F 29 | 1.077 | 2.355 | 1.785 | held |  | 2, 2, 2 |
| F 30 | 3.336 | 3.859 | 1.785 | held |  | 2, 2, 2 |
| F 31 | 3.269 | 1.510 | 2.942 | 0.028 | +0.004 | 1, 1, 1 |
| F 32 | 10.494 | 5.961 | 2.927 | 0.013 | −0.012 | 2, 2, 2 |
| F 33 | 8.242 | 4.462 | 2.927 | 0.014 | −0.013 | 2, 2, 2 |
| F 34 | 4.249 | 7.647 | 3.042 | 0.036 | +0.029 | 1, 1, 1 |
| F 35 | 5.793 | 2.974 | 3.042 | 0.036 | +0.029 | 1, 1, 1 |
| F 36 | 5.861 | 0.362 | 4.115 | 0.034 | +0.028 | 1, 1, 1 |
| F 37 | 6.633 | 6.576 | 4.115 | 0.030 | +0.026 | 1, 1, 1 |
| F 38 | 4.171 | 4.979 | 4.127 | 0.081 | −0.005 | 1, 1, 1 |
| F 39 | 8.285 | 2.017 | 4.127 | 0.077 | −0.005 | 1, 1, 1 |
| F 40 | 9.093 | 5.625 | 5.266 | 0.036 | −0.027 | 1, 1, 1 |
| Sb 41 | 3.440 | 1.253 | −3.661 | 0.020 | −0.008 | 6, 6, 6 |
| Ta 42 | 3.000 | 1.915 | 1.141 | held |  | 6, 6, 6 |
| Bi 43 | 8.019 | 1.769 | −2.478 | 0.003 | 0.000 | 6, 6, 6 |
| Bi 44 | 4.502 | 5.128 | −2.478 | 0.003 | 0.000 | 6, 6, 6 |
| Bi 45 | 9.014 | 5.744 | −1.257 | held |  | 6, 6, 6 |
| Bi 46 | 4.010 | 5.811 | 2.366 | 0.006 | −0.001 | 6, 6, 6 |
| Bi 47 | 7.579 | 2.486 | 2.366 | 0.005 | −0.002 | 6, 6, 6 |
| Bi 48 | 8.531 | 6.469 | 3.593 | 0.009 | −0.006 | 6, 6, 6 |

These are the cut slab's bonds that have an atom within 2 Å of the outermost ones, with the same pairs of atoms after relaxing.

| Bond | Count | Mean and range as cut (Å) | Relaxed (Å) |
| --- | --- | --- | --- |
| Bi–F | 10 | 1.998 (1.96 to 2.14) | 1.995 (1.95 to 2.13) |
| Sb–F | 6 | 1.912 (1.86 to 2.01) | 1.909 (1.85 to 2.00) |

The surface stress f is the face's pull on the crystal along it. VASP printed these stresses for the slab's lowest point and then for the crystal, where a negative one is tension. x and y are those of the coordinates above, in which the surface cell's edges are (8.563, 0.000) and (3.304, 7.900) Å.

```
  Direction    XX          YY          ZZ          XY          YZ          ZX
  in kB      -1.22181    -1.11598    -1.12399    -0.17637     0.13284    -0.09933

  Direction    XX          YY          ZZ          XY          YZ          ZX
  in kB      -4.44179    -4.41541    -3.93935    -0.00777    -0.03993     0.00082
```

With the slab's cell of 1724.0 Å³, and the 655.9 Å³ that its atoms fill in the crystal, f = −0.01 (σ_slab V_slab − σ_crystal V_crystal)/2A in N/m. So f_xx = −0.01 × (−1.222 × 1724.0 − (−4.442) × 655.9)/(2 × 67.65) = −0.06 N/m, and likewise f_yy = −0.07 and f_xy = 0.02. Its principal values are −0.09 and −0.04 N/m. A positive value means that the face would shrink, and each is the mean of the slab's two sides.

At point 1, one step from the lowest, the slab's stress was:

```
  Direction    XX          YY          ZZ          XY          YZ          ZX
  in kB      -0.46083    -0.30002    -1.66966    -0.23918     0.47967    -0.33375
```

That step changes a principal value by at most 0.11 N/m.

At the starting geometry the slab's stress and the crystal's on the finer mesh were:

```
  Direction    XX          YY          ZZ          XY          YZ          ZX
  in kB      -0.44600    -0.28480    -1.65028    -0.23958     0.48006    -0.33400

  Direction    XX          YY          ZZ          XY          YZ          ZX
  in kB      -4.43294    -4.40595    -3.94181    -0.00953    -0.03821    -0.00045
```

There f_xx, f_yy and f_xy are −0.16, −0.18 and 0.03 N/m on the usual mesh, and −0.16, −0.18 and 0.03 on the finer. The largest change of a principal value is 0.00 N/m.

The error bar of this face's principal stresses, in N/m, is 0.109 for the last step and 0.002 for the mesh, which combine as √(0.109² + 0.002²) = 0.109. It leaves out the thickness and the held atoms.

By Tersoff and Hamann's rule, an STM's current follows the density of the states between the Fermi level and the bias, at the tip. The tip is set to follow the density that those states have on average 2.5 Å above the outermost atom, or 8 times their largest near 5 Å if that is more. From VASP's partial densities the program returned:

| States | Window on the slab's zero (eV) | Levels in it | Density followed (e/Å³) | Lowest and highest tip (Å) | Corrugation (Å) |
| --- | --- | --- | --- | --- | --- |
| filled | −8.32 to −7.81 | 149 | 2.08e−04 | −1.84 and 1.88 | at least 3.72 |
| empty | −4.98 to −4.47 | 10 | 3.02e−05 | −1.82 and 2.54 | at least 4.36 |

The tip is kept between −2.0 and 5 Å. An image that rests on few levels depends on the k-mesh. A crystal with a gap would have to be doped, or be a thin film on a conductor, to be imaged.

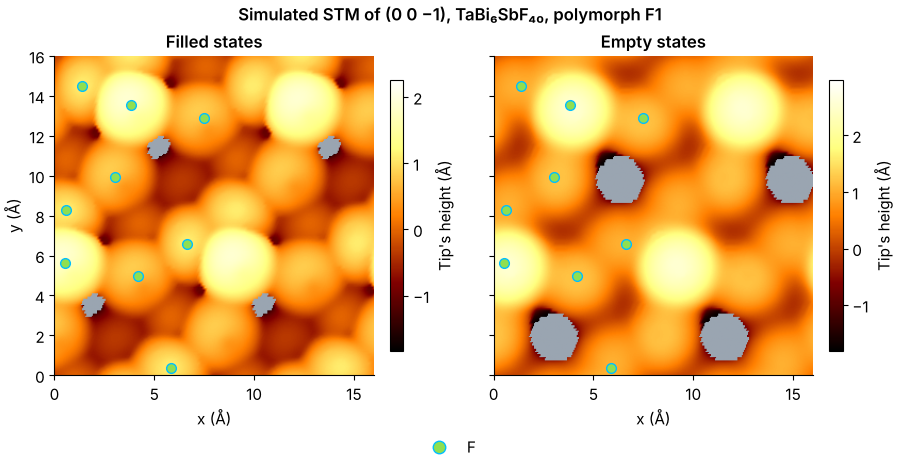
The (001) slab's upper side, which is (0 0 −1), in a simulated constant-current STM, from its filled and empty states within 0.5 eV of the gap. Heights are from the outermost atom, and the atoms within 1.2 Å of that are marked in the left half. In the grey areas the tip came within 1.5 Å of an atom, or within 0.15 Å of its lowest allowed height, before it reached that current, and gaps of under about 1 Å between such areas are grey too.

### What the slabs give

| Face | DFT (J/m²) | PET-MAD (J/m²) | Ratio | 2γ in DFT (meV/Å²) |
| --- | --- | --- | --- | --- |
| (001) | 0.150 | 0.136 | 1.10 | 18.7 |

The errors of (001) in J/m² are 0.000 for further relaxation, 0.015 for the thickness and 0.000 for the mesh, which combine as √(0.000² + 0.015² + 0.000²) = 0.015. The error bars cover further relaxation, the thickness and the mesh. They don't cover the functional's own error.

The least work that parts the crystal along (001) is that of making two faces, 2γ = 0.299 J/m². A real crack takes more. Since that cut breaks no bond of the first shells, it is also the energy of peeling thick flakes apart there.

### Other orderings of this polymorph

Each of these is ranked in the same way, and the faces below are calculated in DFT. Its indices refer to its own conventional cell, so they needn't name the same plane.

#### F1-1

It stands for 28% of the weight, and its P1 cell has a = 8.563, b = 8.567 and c = 9.846 Å, α = 95.6°, β = 95.7° and γ = 112.6°. In PET-MAD its faces have (001) 0.141, (100) 0.145, (010) 0.147, (011) 0.168, (101) 0.169, (1 −1 0) 0.181, (−1 1 1) 0.202, (1 −1 1) 0.203, (0 1 −1) 0.228 and (1 0 −1) 0.232 J/m².

##### The (001) face of F1-1

The slab has 48 atoms in 1 repeat of the crystal, and as cut is 10.6 Å thick between its outermost atoms, with 14.9 Å of vacuum. Its surface cell is 8.563 by 8.567 Å at 112.6°, with an area of 67.72 Å², and its k-mesh is 3×3×1. The cut breaks no bond of the crystal's first shells. For speed the projectors are applied in real space, here and in the crystal's run. Its two sides differ, so a dipole correction is applied, and the energy is the mean of the two. The 22 atoms nearest the middle are held.

The crystal itself is calculated first, in a cell with the same surface vectors and a 3×3×2 mesh, so that errors of the mesh cancel. VASP printed:

```
  FREE ENERGIE OF THE ION-ELECTRON SYSTEM (eV)
  ---------------------------------------------------
  free  energy   TOTEN  =      -641.65449345 eV

  energy  without entropy=     -641.65449345  energy(sigma->0) =     -641.65449345

 POSITION                                       TOTAL-FORCE (eV/Angst)
 -----------------------------------------------------------------------------------
      6.43678      0.86461      6.67487         0.003677      0.001539     -0.006229
      4.67764      3.05953      1.85739         0.004260      0.003564     -0.002876
      0.81361      2.46945      3.09646        -0.000903      0.003385      0.004312
      4.08733      4.94020      7.94822        -0.000733     -0.006796     -0.003741
     -1.14219     -0.26837      8.99062        -0.009679      0.012375      0.000722
      3.26258      3.48793      4.18107         0.005898      0.002040      0.003541
     -0.01111      3.65600      0.68959         0.003276      0.005076     -0.007714
      5.53803      4.46768      5.61034        -0.000796     -0.001156      0.002895
      2.87756      2.64623      8.91420         0.003761      0.004551      0.003509
      2.04215      1.38450      5.57761         0.000435     -0.000070     -0.004605
      1.88986      3.89394      6.64650        -0.003210      0.002364     -0.004219
      0.47757      1.81225      7.84446        -0.002805     -0.005742      0.003528
      0.44464      4.38025      8.97027        -0.003283     -0.002068      0.017171
      5.13461      1.21003      9.20864        -0.011296      0.001044      0.003410
     -2.11509      3.24437      7.84175        -0.003545     -0.007468      0.006935
      4.19312     -0.21506      5.32728        -0.003216      0.008656      0.002050
      0.93390      5.07751      4.12198        -0.004495      0.002169      0.012300
      4.22026      2.34206      6.69368         0.003750     -0.001206     -0.001447
      6.02850      5.34687      0.66014        -0.004148      0.002319      0.006443
      2.78773      0.28135      7.81374         0.001836     -0.006628      0.001137
      2.36812      4.77899      1.72467        -0.014799     -0.003013     -0.002170
      0.36561     -0.62879      6.56655         0.000119     -0.016807      0.007140
      1.79315      6.66752      7.82209         0.002317     -0.010228      0.004490
      3.28801      0.98328      2.98744         0.006470     -0.003935      0.000407
     -0.05046      6.37548      1.77061         0.006881      0.001669     -0.007229
     -0.50059      5.66021      6.60645         0.003152     -0.000518     -0.007228
      3.19615      6.20494      5.50481        -0.008592      0.018292     -0.010363
      2.37425      2.13013      0.64875        -0.004352     -0.002052     -0.005127
     -0.69694      0.40126      4.18850        -0.009596     -0.007122      0.007033
      3.68385      6.98652      0.64647         0.001354      0.011782     -0.009261
      0.87139      0.06648      1.74568        -0.000673     -0.014411      0.012516
      4.61158      5.65708      3.07734         0.002026     -0.003171     -0.006996
      5.57592      1.99765      4.45028        -0.002340      0.000081     -0.003325
     -1.59665      6.76209      4.15645        -0.001337      0.006899     -0.008422
      4.62358      0.55067      0.48019         0.004608      0.011401     -0.006587
     -1.57455      4.08650      3.04636        -0.001657     -0.013144      0.005612
      6.95102      1.54988      1.87430         0.012366      0.005313     -0.004045
     -2.10158      6.05293      8.94296         0.002039     -0.000625      0.004082
      2.27189      7.36350      2.97416        -0.001743     -0.003364      0.001624
     -0.69056      2.90915      5.57794         0.001464     -0.007185      0.001987
      6.08505      2.74784      6.07744         0.001300      0.004393     -0.005807
      2.16680      2.18637      7.25498         0.004367      0.003595      0.000910
      6.64767      3.55502      1.18543         0.002703     -0.000748      0.001800
      3.86636      6.76449      7.25771         0.008189      0.006354      0.004403
     -0.19299      6.17537      8.47764        -0.004032     -0.000666     -0.003858
      0.29867      6.87980      3.64263         0.004182     -0.007471     -0.003497
      4.35438      7.49334      2.41962         0.000389      0.007864     -0.002536
      2.59624      2.95157      2.41779         0.006411     -0.001134     -0.002674
 -----------------------------------------------------------------------------------
    total drift:                                0.001406     -0.000201      0.010210
```

Its 48 atoms have −641.6545 eV, or −13.36780 eV each, and its largest force is 0.023 eV/Å. Those leftover forces are taken off the slab's, and the work that they do is added back to its energy, so that only the face moves the atoms.

The slab's point 1:

```
       N       E                     dE             d eps       ncg     rms          rms(c)
DAV:   1    -0.640629728414E+03   -0.64063E+03   -0.76480E+00  4256   0.298E+01    0.336E+01
DAV:   2    -0.640470781858E+03    0.15895E+00   -0.13052E+00  4944   0.934E+00    0.281E+01
DAV:   3    -0.640764181334E+03   -0.29340E+00   -0.29846E+00  5104   0.224E+01    0.707E+00
DAV:   4    -0.640420963888E+03    0.34322E+00   -0.71556E-01  5168   0.995E+00    0.307E+00
DAV:   5    -0.640373148222E+03    0.47816E-01   -0.24638E-01  5144   0.378E+00    0.303E+00
DAV:   6    -0.640368182084E+03    0.49661E-02   -0.45345E-02  5200   0.186E+00    0.656E-01
DAV:   7    -0.640368433027E+03   -0.25094E-03   -0.67936E-03  5200   0.520E-01    0.228E-01
DAV:   8    -0.640368398217E+03    0.34810E-04   -0.10961E-03  5104   0.331E-01    0.233E-01
DAV:   9    -0.640368437618E+03   -0.39401E-04   -0.45496E-04  4552   0.179E-01    0.629E-02
DAV:  10    -0.640368568680E+03   -0.13106E-03   -0.12279E-04  4008   0.927E-02    0.407E-02
DAV:  11    -0.640368879711E+03   -0.31103E-03   -0.28015E-05  2296   0.749E-02    0.219E-02
DAV:  12    -0.640369188873E+03   -0.30916E-03   -0.11545E-04  3280   0.618E-02    0.203E-02
DAV:  13    -0.640369383498E+03   -0.19463E-03   -0.20445E-05  2168   0.438E-02    0.140E-02
DAV:  14    -0.640369921418E+03   -0.53792E-03   -0.11790E-04  2912   0.999E-02    0.184E-02
DAV:  15    -0.640370072127E+03   -0.15071E-03   -0.87017E-05  3096   0.513E-02    0.115E-02
DAV:  16    -0.640370155916E+03   -0.83789E-04   -0.14280E-05  1992   0.417E-02    0.848E-03
DAV:  17    -0.640370272675E+03   -0.11676E-03   -0.10787E-05  2072   0.368E-02    0.402E-03
DAV:  18    -0.640370303569E+03   -0.30894E-04   -0.10488E-05  2048   0.380E-02    0.389E-03
DAV:  19    -0.640370336002E+03   -0.32433E-04   -0.82763E-06  2016   0.328E-02    0.249E-03
DAV:  20    -0.640370328451E+03    0.75517E-05   -0.66496E-06  2024   0.332E-02
   1 F= -.64037033E+03 E0= -.64037033E+03  d E =-.157955E-31

  FREE ENERGIE OF THE ION-ELECTRON SYSTEM (eV)
  ---------------------------------------------------
  free  energy   TOTEN  =      -640.37032845 eV

  energy  without entropy=     -640.37032845  energy(sigma->0) =     -640.37032845

 dipolmoment           0.000000      0.000000     -0.078699 electrons x Angstroem

 POSITION                                       TOTAL-FORCE (eV/Angst)
 -----------------------------------------------------------------------------------
      5.53839      1.88069      7.51476        -0.025050      0.049803      0.046256
      3.11419      6.35542      8.50050        -0.002350     -0.078726     -0.038502
      2.11429      1.35814      8.58689         0.021026      0.005017     -0.027306
     -0.71304      2.87959      8.52302        -0.063082     -0.000344      0.087059
      5.49442      4.41850      8.54497         0.025083     -0.069661      0.089950
     -2.96605      7.26910      9.50709         0.080270      0.004185      0.021290
     -0.47909      5.69834      9.60267        -0.004178     -0.015352     -0.071281
      1.91155      3.88484      9.61165        -0.015459     -0.015950     -0.017696
      6.44999      0.87043      9.74340        -0.029549      0.112242     -0.054894
      4.22311      2.33850      9.73566         0.022164      0.006052     -0.021396
      2.78773      0.28135     10.81346         0.024295     -0.047132      0.070043
      1.79315      6.66752     10.82180        -0.119535      0.002050      0.081483
      6.44835      3.24437     10.84147         0.019527      0.078897     -0.224414
      0.47757      1.81225     10.84417         0.030171     -0.000184     -0.092842
      4.08733      4.94020     10.94794         0.001374     -0.013067     -0.071824
      2.87756      2.64623     11.91392        -0.078289     -0.029488     -0.113459
     -2.10158      6.05293     11.94267        -0.033700      0.010072     -0.004224
      0.44464      4.38025     11.96999         0.013250     -0.026674      0.013436
      4.12649      7.63949     11.99033         0.042071     -0.038593      0.053363
      5.13461      1.21003     12.20836        -0.002009      0.012159      0.060892
      0.35635      7.00370     13.16874         0.006921      0.001743     -0.032672
      2.71138      5.53169     13.33502         0.057349     -0.003806      0.023068
      1.40178      0.67530     13.33730        -0.045675      0.056084     -0.019668
      5.05602      3.89204     13.34869        -0.019795      0.023076      0.038761
      7.57986      2.20117     13.37814         0.006642      0.007948      0.010368
      1.39565      3.32416     14.41322        -0.023122      0.037172      0.079132
      5.16760      6.51952     14.43422         0.007736     -0.024119      0.074824
     -1.02293      4.92065     14.45916        -0.028194     -0.092885      0.140165
      3.70517      1.60470     14.54594         0.060476      0.017440      0.002791
      5.97855      0.09505     14.56285        -0.006486      0.051762     -0.005536
      1.28911      5.91786     15.61248         0.035633      0.008300      0.001689
     -0.98941      7.42366     15.59246         0.004871      0.024117      0.018680
      6.00463      2.61971     15.73679         0.013745      0.008593      0.055337
      3.62009      4.21467     15.80437         0.006225     -0.043757     -0.009490
     -0.15359      1.02630     15.80034        -0.042913     -0.006000      0.010258
      0.03405      3.71276     16.90626        -0.017979     -0.093940     -0.034801
      6.02781      5.38306     16.91143        -0.051616     -0.042343     -0.052771
      2.32523      1.87850     16.88951         0.020100      0.085709      0.004028
      3.48504      6.84734     16.88489         0.053125      0.015876      0.030993
     -0.07795      6.39114     17.94513         0.012156     -0.037974     -0.026810
      6.07459      2.72440      9.07937         0.046491     -0.009085      0.033375
      2.16930      2.17981     10.24642        -0.003959      0.039888      0.235533
      3.85234      6.76496     10.26057         0.067250      0.004388     -0.033084
     -0.19299      6.17537     11.47736        -0.015588      0.023831      0.014433
      5.67519      2.10019     13.87398         0.017939     -0.012099     -0.151839
      1.62689      1.49746     15.10439        -0.002776     -0.000350     -0.113322
      3.38181      6.04109     15.10803        -0.016966      0.018976     -0.094429
     -0.65666      5.46216     16.31995        -0.047621     -0.003850      0.015054
 -----------------------------------------------------------------------------------
    total drift:                                0.000281     -0.001619      0.049566
```

The slab's point 2, which is its lowest:

```
       N       E                     dE             d eps       ncg     rms          rms(c)
DAV:   1    -0.640394869962E+03   -0.64039E+03   -0.86216E-05  3184   0.651E-02    0.324E-02
DAV:   2    -0.640394903767E+03   -0.33805E-04   -0.22779E-05  2288   0.401E-02    0.241E-02
DAV:   3    -0.640394943506E+03   -0.39739E-04   -0.25071E-05  2048   0.355E-02    0.101E-02
DAV:   4    -0.640394982427E+03   -0.38921E-04   -0.12845E-05  2040   0.406E-02    0.535E-03
DAV:   5    -0.640395003461E+03   -0.21034E-04   -0.11015E-05  1884   0.328E-02    0.321E-03
DAV:   6    -0.640395009274E+03   -0.58134E-05   -0.72982E-06  1992   0.344E-02
   1 F= -.64039501E+03 E0= -.64039501E+03  d E =-.132783E-62

  FREE ENERGIE OF THE ION-ELECTRON SYSTEM (eV)
  ---------------------------------------------------
  free  energy   TOTEN  =      -640.39500927 eV

  energy  without entropy=     -640.39500927  energy(sigma->0) =     -640.39500927

 dipolmoment           0.000000      0.000000     -0.084002 electrons x Angstroem

 POSITION                                       TOTAL-FORCE (eV/Angst)
 -----------------------------------------------------------------------------------
      5.49787      1.96718      7.49735        -0.003816     -0.015461     -0.029991
      3.15197      6.29299      8.49985        -0.007073      0.002671     -0.010618
      2.13305      1.36299      8.59018         0.003854      0.010426     -0.010468
     -0.71711      2.87926      8.54337         0.006327     -0.005473      0.002745
      5.51509      4.45673      8.60588        -0.002283     -0.001803     -0.000207
     -2.94763      7.29298      9.52931        -0.005221     -0.013371      0.015596
     -0.47741      5.70057      9.59907         0.004193     -0.000626     -0.005627
      1.89859      3.88130      9.61189        -0.004683      0.006651     -0.003160
      6.42789      0.86408      9.69165         0.002019      0.001411      0.000693
      4.22282      2.35058      9.74306        -0.001001      0.007623     -0.000560
      2.78773      0.28135     10.81346         0.028616     -0.055732      0.092251
      1.79315      6.66752     10.82180        -0.022296      0.011434      0.035104
      6.44835      3.24437     10.84147         0.064231      0.038432     -0.010463
      0.47757      1.81225     10.84417        -0.058927     -0.021044     -0.046543
      4.08733      4.94020     10.94794        -0.007195      0.007710     -0.030633
      2.87756      2.64623     11.91392        -0.020955      0.016247      0.032892
     -2.10158      6.05293     11.94267        -0.038893      0.002891      0.004965
      0.44464      4.38025     11.96999         0.010392     -0.030353      0.016066
      4.12649      7.63949     11.99033         0.015441     -0.021215     -0.020160
      5.13461      1.21003     12.20836        -0.001570      0.011088      0.048852
      0.35635      7.00370     13.16874         0.000913      0.006437      0.009620
      2.71138      5.53169     13.33502         0.015827     -0.001315      0.010892
      1.40178      0.67530     13.33730        -0.016928      0.004263     -0.006308
      5.05602      3.89204     13.34869        -0.015269      0.019152      0.029167
      7.57986      2.20117     13.37814         0.013443      0.008216      0.009677
      1.39565      3.32416     14.41322        -0.034434      0.054542      0.009433
      5.16760      6.51952     14.43422         0.026104     -0.028086      0.039370
     -1.02293      4.92065     14.45916        -0.030691     -0.053379     -0.039559
      3.70517      1.60470     14.54594         0.049487     -0.015630     -0.006583
      5.97855      0.09505     14.56285        -0.018005      0.031226      0.006795
      1.29374      5.91655     15.65372        -0.002805     -0.008764      0.005391
     -0.98890      7.43244     15.66972         0.006270     -0.006343      0.008099
      6.00790      2.61936     15.73784        -0.010153     -0.019616     -0.000570
      3.61642      4.20871     15.79135         0.001966      0.006015     -0.020089
     -0.15273      1.00855     15.79548         0.008002      0.005260      0.004671
     -0.02196      3.63608     16.83349        -0.000837      0.017522      0.016917
      6.00092      5.31616     16.87165         0.013710      0.020915     -0.012202
      2.32592      1.96221     16.87016        -0.007037     -0.021522     -0.001630
      3.53905      6.85537     16.87809        -0.012706     -0.022320     -0.000883
     -0.08925      6.26784     17.99231        -0.000428      0.012821      0.027881
      6.06749      2.73865      9.08385         0.004140      0.035449      0.017585
      2.16834      2.18146     10.25345         0.006632      0.005116     -0.003638
      3.86366      6.76473     10.25630         0.015561      0.006638      0.003456
     -0.19299      6.17537     11.47736         0.009527      0.015576     -0.098302
      5.67519      2.10019     13.87398         0.017106      0.011313     -0.095889
      1.62541      1.49835     15.10360        -0.006443      0.003820      0.009309
      3.38165      6.04073     15.10665         0.003985     -0.002619      0.014601
     -0.67102      5.42852     16.32439         0.001905     -0.036190     -0.017947
 -----------------------------------------------------------------------------------
    total drift:                                0.000459      0.012363      0.007021
```

The whole job in r²SCAN+rVV10, with the crystal's run, took 68 minutes on a machine with 16 CPU cores. For each point the relaxation's driver returned the following. Its force is the largest on a free atom, after the crystal's are taken off.

| Point | Energy (eV) | Work added back (eV) | Largest force (eV/Å) | Surface energy (J/m²) | Expected further fall (J/m²) | Electronic cycles |
| --- | --- | --- | --- | --- | --- | --- |
| 1 | −640.3703 | 0.0052 | 0.238 | 0.1525 | 0.0033 | 20 |
| 2 | −640.3950 | 0.0024 | 0.039 | 0.1493 | 0.0001 | 6 |

At the lowest point, γ = (E_slab + W − N e_crystal)/2A = (−640.3950 + (0.0024) − 48 × (−13.36780))/(2 × 67.72) = 0.00932 eV/Å², or 0.149 J/m². PET-MAD gave 0.141. The largest force on a held atom is 0.11 eV/Å. The relaxation ends here, since the forces on free atoms are under 0.04 eV/Å.

To test the thickness, the same cut is relaxed in PET-MAD with more repeats and a deeper skin of free atoms, in the cut's own symmetry. It returned:

| Atoms | Thickness (Å) | Energy (eV) | Crystal's energy per atom (eV) | γ (J/m²) |
| --- | --- | --- | --- | --- |
| 48 | 10.57 | −232.7891 | −4.874635 | 0.1412 |
| 96 | 20.25 | −466.8843 | −4.874635 | 0.1278 |
| 144 | 29.94 | −700.8813 | −4.874635 | 0.1261 |

Once relaxed it has F outermost. The atom that moved most is F 2, by 0.10 Å. The atoms are numbered in the order of VASP's output. In the table x and y lie in the face and z is the height above the slab's middle, all in Å. The move is from the atom's place in the crystal, and a positive outward move is away from the middle. Neighbours are counted out to the bonds' cutoffs.

| Atom | x | y | z | Move | Outward | Neighbours in the crystal, as cut and relaxed |
| --- | --- | --- | --- | --- | --- | --- |
| F 1 | 5.498 | 1.967 | −5.236 | 0.096 | −0.047 | 1, 1, 1 |
| F 2 | 3.152 | 6.293 | −4.233 | 0.099 | +0.005 | 1, 1, 1 |
| F 3 | 2.133 | 1.363 | −4.143 | 0.094 | −0.013 | 1, 1, 1 |
| F 4 | −0.717 | 2.879 | −4.190 | 0.053 | +0.034 | 1, 1, 1 |
| F 5 | 5.515 | 4.457 | −4.127 | 0.026 | +0.004 | 1, 1, 1 |
| F 6 | −2.948 | 7.293 | −3.204 | 0.044 | +0.037 | 1, 1, 1 |
| F 7 | −0.477 | 5.701 | −3.134 | 0.047 | +0.007 | 1, 1, 1 |
| F 8 | 1.899 | 3.881 | −3.121 | 0.038 | +0.034 | 1, 1, 1 |
| F 9 | 6.428 | 0.864 | −3.041 | 0.019 | −0.017 | 2, 2, 2 |
| F 10 | 4.223 | 2.351 | −2.990 | 0.050 | −0.050 | 2, 2, 2 |
| F 11 | 2.788 | 0.281 | −1.919 | held |  | 2, 2, 2 |
| F 12 | 1.793 | 6.668 | −1.911 | held |  | 2, 2, 2 |
| F 13 | 6.448 | 3.244 | −1.891 | held |  | 1, 1, 1 |
| F 14 | 0.478 | 1.812 | −1.889 | held |  | 1, 1, 1 |
| F 15 | 4.087 | 4.940 | −1.785 | held |  | 1, 1, 1 |
| F 16 | 2.878 | 2.646 | −0.819 | held |  | 1, 1, 1 |
| F 17 | −2.102 | 6.053 | −0.790 | held |  | 1, 1, 1 |
| F 18 | 0.445 | 4.380 | −0.763 | held |  | 1, 1, 1 |
| F 19 | 4.126 | 7.639 | −0.743 | held |  | 1, 1, 1 |
| F 20 | 5.135 | 1.210 | −0.525 | held |  | 1, 1, 1 |
| F 21 | 0.356 | 7.004 | 0.436 | held |  | 1, 1, 1 |
| F 22 | 2.711 | 5.532 | 0.602 | held |  | 1, 1, 1 |
| F 23 | 1.402 | 0.675 | 0.604 | held |  | 1, 1, 1 |
| F 24 | 5.056 | 3.892 | 0.616 | held |  | 1, 1, 1 |
| F 25 | 7.580 | 2.201 | 0.645 | held |  | 1, 1, 1 |
| F 26 | 1.396 | 3.324 | 1.680 | held |  | 1, 1, 1 |
| F 27 | 5.168 | 6.520 | 1.701 | held |  | 1, 1, 1 |
| F 28 | −1.023 | 4.921 | 1.726 | held |  | 1, 1, 1 |
| F 29 | 3.705 | 1.605 | 1.813 | held |  | 2, 2, 2 |
| F 30 | 5.979 | 0.095 | 1.830 | held |  | 2, 2, 2 |
| F 31 | 1.294 | 5.917 | 2.921 | 0.013 | −0.009 | 2, 2, 2 |
| F 32 | −0.989 | 7.432 | 2.937 | 0.012 | −0.006 | 2, 2, 2 |
| F 33 | 6.008 | 2.619 | 3.005 | 0.015 | +0.003 | 1, 1, 1 |
| F 34 | 3.616 | 4.209 | 3.058 | 0.035 | +0.025 | 1, 1, 1 |
| F 35 | −0.153 | 1.009 | 3.063 | 0.014 | +0.010 | 1, 1, 1 |
| F 36 | −0.022 | 3.636 | 4.101 | 0.031 | +0.023 | 1, 1, 1 |
| F 37 | 6.001 | 5.316 | 4.139 | 0.029 | +0.027 | 1, 1, 1 |
| F 38 | 2.326 | 1.962 | 4.137 | 0.079 | +0.001 | 1, 1, 1 |
| F 39 | 3.539 | 6.855 | 4.145 | 0.060 | +0.001 | 1, 1, 1 |
| F 40 | −0.089 | 6.268 | 5.259 | 0.041 | −0.024 | 1, 1, 1 |
| Sb 41 | 6.067 | 2.739 | −3.649 | 0.021 | −0.007 | 6, 6, 6 |
| Ta 42 | 2.168 | 2.181 | −2.479 | 0.005 | +0.001 | 6, 6, 6 |
| Bi 43 | 3.864 | 6.765 | −2.477 | 0.003 | +0.001 | 6, 6, 6 |
| Bi 44 | −0.193 | 6.175 | −1.256 | held |  | 6, 6, 6 |
| Bi 45 | 5.675 | 2.100 | 1.141 | held |  | 6, 6, 6 |
| Bi 46 | 1.625 | 1.498 | 2.371 | 0.004 | −0.003 | 6, 6, 6 |
| Bi 47 | 3.382 | 6.041 | 2.374 | 0.003 | −0.002 | 6, 6, 6 |
| Bi 48 | −0.671 | 5.429 | 3.591 | 0.008 | −0.007 | 6, 6, 6 |

These are the cut slab's bonds that have an atom within 2 Å of the outermost ones, with the same pairs of atoms after relaxing.

| Bond | Count | Mean and range as cut (Å) | Relaxed (Å) |
| --- | --- | --- | --- |
| Bi–F | 9 | 2.003 (1.96 to 2.14) | 2.000 (1.95 to 2.13) |
| Sb–F | 6 | 1.912 (1.86 to 2.01) | 1.909 (1.85 to 2.00) |
| Ta–F | 1 | 1.863 (1.86) | 1.854 (1.85) |

#### F1-6

It stands for 22% of the weight, and its P1 cell has a = 8.562, b = 8.563 and c = 9.849 Å, α = 95.7°, β = 95.7° and γ = 112.6°. In PET-MAD its faces have (001) 0.141, (100) 0.146, (010) 0.148, (101) 0.168, (011) 0.169, (1 −1 0) 0.182, (−1 1 1) 0.203, (1 −1 1) 0.205, (0 1 −1) 0.246 and (1 0 −1) 0.248 J/m².

##### The (001) face of F1-6

The slab has 48 atoms in 1 repeat of the crystal, and as cut is 10.6 Å thick between its outermost atoms, with 14.9 Å of vacuum. Its surface cell is 8.562 by 8.563 Å at 112.6°, with an area of 67.69 Å², and its k-mesh is 3×3×1. The cut breaks no bond of the crystal's first shells. For speed the projectors are applied in real space, here and in the crystal's run. Its two sides differ, so a dipole correction is applied, and the energy is the mean of the two. The 22 atoms nearest the middle are held.

The crystal itself is calculated first, in a cell with the same surface vectors and a 3×3×2 mesh, so that errors of the mesh cancel. VASP printed:

```
  FREE ENERGIE OF THE ION-ELECTRON SYSTEM (eV)
  ---------------------------------------------------
  free  energy   TOTEN  =      -641.63635945 eV

  energy  without entropy=     -641.63635945  energy(sigma->0) =     -641.63635945

 POSITION                                       TOTAL-FORCE (eV/Angst)
 -----------------------------------------------------------------------------------
      1.77921      6.60329      7.82989        -0.002225     -0.003011      0.004046
      3.29685      0.90000      3.02040         0.003092     -0.006567     -0.001992
      2.35109      4.72944      1.72906         0.001131      0.010344      0.000023
      0.36345     -0.68408      6.59440        -0.004368     -0.022247      0.003665
      3.18426      6.15209      5.51573        -0.017516      0.006776     -0.001538
      2.34634      2.05356      0.68388         0.002786     -0.006305     -0.006863
      0.89035      5.19545      4.06818        -0.000751      0.002462      0.006394
     -2.10464      6.01533      8.98231        -0.004188      0.005413      0.006657
      1.99104      1.34600      5.59864         0.001706      0.001298     -0.005096
      2.83358      2.58567      8.95395         0.001716     -0.001372      0.008389
      0.45541      1.75475      7.87684        -0.001580      0.003018     -0.000411
      1.85351      3.85735      6.68370         0.000976      0.003638      0.003018
     -0.53989      2.88544      5.53457        -0.001399     -0.001527     -0.000836
      4.15738     -0.25988      5.24118        -0.001584      0.005531     -0.001412
     -0.52402      5.58853      6.63922         0.003707      0.000088     -0.009174
      5.13847      1.20744      9.21413        -0.002731     -0.005404      0.000434
     -0.01733      3.63202      0.73777        -0.004566      0.001102     -0.005986
      2.77205      0.23196      7.81908        -0.001062     -0.006411      0.000215
     -1.44697      6.75226      4.10284         0.003878      0.006439     -0.008028
      4.15222      2.30940      6.71972         0.007050     -0.001972     -0.002309
      0.81245      2.41387      3.12781         0.000750      0.011803     -0.004061
      4.07560      4.88202      7.96009         0.015092      0.011054     -0.008866
      6.44637      0.77053      6.70094         0.009369      0.007566     -0.005530
      4.65705      3.00944      1.86631        -0.000319      0.000605     -0.000331
     -1.60818      4.01443      3.08565         0.000661     -0.000050      0.002931
     -2.05951      3.28185      7.91709        -0.006450     -0.007916      0.005139
     -1.17348     -0.34811      9.02234         0.003041     -0.001191      0.008194
      3.24796      3.43610      4.19574         0.006576     -0.003494      0.004195
      3.63158      6.93099      0.67464         0.007709     -0.000230     -0.005755
     -0.71828      0.35014      4.19753        -0.019638     -0.004955      0.007749
      4.57041      5.61589      3.10099         0.014813     -0.004991     -0.004512
      0.84743      0.01429      1.74809         0.003190      0.009636      0.012397
      4.62503      0.55677      0.47731         0.008992      0.004833     -0.001466
      6.01967      5.32270      0.71581        -0.006929     -0.003725     -0.002327
      5.56349      1.94827      4.36213        -0.009226     -0.005232      0.001933
     -0.00437      6.42709      1.83945         0.006617     -0.000541     -0.002774
      2.20745      7.33490      2.99885        -0.000402     -0.005353      0.000817
      5.50027      4.58622      5.57136         0.005255      0.000120     -0.000567
      6.93734      1.50277      1.87731        -0.000517      0.003464     -0.003265
      0.43269      4.34652      9.02631         0.002152      0.000111      0.002437
      0.34180      6.91850      3.60851        -0.001088     -0.001816      0.006276
      2.14464      2.14469      7.27509        -0.004915      0.000604     -0.001705
     -0.19970      6.13438      8.49889        -0.008328      0.001994     -0.003676
      3.85888      6.71173      7.26840         0.003609      0.005265      0.002167
      6.12531      2.78148      6.04949         0.002149      0.005699      0.003209
      6.63551      3.52088      1.21071         0.004597      0.006795     -0.001881
      4.33917      7.44808      2.42626        -0.012255     -0.001920     -0.003323
      2.58233      2.91029      2.42984        -0.008578     -0.019427      0.003399
 -----------------------------------------------------------------------------------
    total drift:                               -0.001424     -0.006454     -0.005725
```

Its 48 atoms have −641.6364 eV, or −13.36742 eV each, and its largest force is 0.023 eV/Å. Those leftover forces are taken off the slab's, and the work that they do is added back to its energy, so that only the face moves the atoms.

The slab's point 1:

```
       N       E                     dE             d eps       ncg     rms          rms(c)
DAV:   1    -0.640536821857E+03   -0.64054E+03   -0.74401E+00  4232   0.289E+01    0.319E+01
DAV:   2    -0.640434810464E+03    0.10201E+00   -0.12005E+00  4904   0.848E+00    0.279E+01
DAV:   3    -0.640949357744E+03   -0.51455E+00   -0.36088E+00  5072   0.256E+01    0.141E+01
DAV:   4    -0.640370092432E+03    0.57927E+00   -0.11604E+00  5160   0.148E+01    0.322E+00
DAV:   5    -0.640362210029E+03    0.78824E-02   -0.24339E-01  4904   0.244E+00    0.383E+00
DAV:   6    -0.640350126910E+03    0.12083E-01   -0.42728E-02  5128   0.242E+00    0.630E-01
DAV:   7    -0.640351278791E+03   -0.11519E-02   -0.14171E-02  5072   0.707E-01    0.503E-01
DAV:   8    -0.640351305132E+03   -0.26341E-04   -0.18191E-03  5168   0.328E-01    0.244E-01
DAV:   9    -0.640351358704E+03   -0.53572E-04   -0.42474E-04  4776   0.151E-01    0.181E-01
DAV:  10    -0.640351440232E+03   -0.81527E-04   -0.15901E-04  3736   0.132E-01    0.106E-01
DAV:  11    -0.640351749971E+03   -0.30974E-03   -0.78348E-05  3136   0.110E-01    0.610E-02
DAV:  12    -0.640352010911E+03   -0.26094E-03   -0.14824E-04  3696   0.592E-02    0.312E-02
DAV:  13    -0.640352404530E+03   -0.39362E-03   -0.14693E-05  2088   0.685E-02    0.176E-02
DAV:  14    -0.640352822122E+03   -0.41759E-03   -0.19055E-04  3792   0.964E-02    0.188E-02
DAV:  15    -0.640352858958E+03   -0.36836E-04   -0.48991E-05  2592   0.510E-02    0.203E-02
DAV:  16    -0.640352858312E+03    0.64557E-06   -0.67528E-06  2008   0.304E-02
   1 F= -.64035286E+03 E0= -.64035286E+03  d E =-.166887E-39

  FREE ENERGIE OF THE ION-ELECTRON SYSTEM (eV)
  ---------------------------------------------------
  free  energy   TOTEN  =      -640.35285831 eV

  energy  without entropy=     -640.35285831  energy(sigma->0) =     -640.35285831

 dipolmoment           0.000000      0.000000      0.061838 electrons x Angstroem

 POSITION                                       TOTAL-FORCE (eV/Angst)
 -----------------------------------------------------------------------------------
      5.54565      1.82764      7.51200        -0.033820      0.052693      0.068099
      3.13324      6.31525      8.58677        -0.014189     -0.109986     -0.004173
     -0.57344      2.83339      8.54112         0.047213      0.047653      0.061475
      5.42748      4.50530      8.56320         0.031308      0.048525      0.073317
      2.06912      1.32930      8.69148         0.005482     -0.016702     -0.033192
     -2.94651      7.20941      9.64105         0.042371     -0.012164      0.014661
     -0.51013      5.61021      9.72176        -0.004703     -0.010991     -0.042001
      1.87429      3.84763      9.73874        -0.018067      0.002068      0.006397
      6.45671      0.78780      9.86193         0.017878     -0.039696      0.009513
      4.16557      2.30537      9.84588        -0.126630     -0.024783      0.032620
      2.77205      0.23196     10.90695         0.015159     -0.044981      0.027899
      1.77921      6.60329     10.91776        -0.072548     -0.005987      0.019066
      0.45541      1.75475     10.96471        -0.029722      0.003790     -0.096718
      6.50257      3.28185     11.00496         0.037260      0.094406     -0.136570
      4.07560      4.88202     11.04796         0.025398     -0.023233     -0.090892
      2.83358      2.58567     12.04182        -0.060083     -0.024278     -0.127412
     -2.10464      6.01533     12.07018        -0.020896      0.012044     -0.026141
      4.09911      7.55768     12.11021         0.053358     -0.038753      0.061569
      0.43269      4.34652     12.11419         0.010598     -0.010681     -0.030737
      5.13847      1.20744     12.30200         0.000300      0.000396      0.018995
      0.36524      6.99947     13.25661         0.004568     -0.009504     -0.063235
      2.66129      5.46790     13.45394         0.079406     -0.008788      0.032557
      1.37604      0.59047     13.46319        -0.031549      0.058832     -0.012561
      5.04938      3.85961     13.49512        -0.033827      0.032370      0.007610
      7.57445      2.16893     13.51708         0.020659     -0.002366     -0.011260
      1.38079      3.26635     14.50837        -0.001781      0.032736      0.052404
      5.14971      6.45698     14.52739        -0.015632     -0.004430      0.057972
     -0.97466      4.96400     14.61875        -0.025688     -0.074790      0.177645
      3.68675      1.54634     14.64562         0.089497      0.002383     -0.048666
      5.96704      0.03967     14.65662        -0.035193      0.070974     -0.058389
      1.23264      5.88102     15.72879        -0.037915     -0.007461      0.028244
     -0.96755      7.34240     15.72882         0.015407     -0.057837      0.042580
      5.96384      2.52413     15.86588         0.010212      0.014928      0.065459
      3.57579      4.17494     15.93358         0.019384     -0.044549     -0.024244
     -0.14098      0.95444     15.93677        -0.037798      0.000674     -0.011068
     -0.04360      3.78726     16.90554        -0.018747     -0.004225     -0.044398
      6.16312      5.34243     16.92162         0.025688     -0.009213     -0.058921
      2.33764      1.84721     16.98129        -0.005800      0.044897      0.011341
      3.47238      6.81326     16.97561         0.029141     -0.003101      0.049471
     -0.07685      6.30396     17.95794         0.004980     -0.018123     -0.007824
     -0.61728      5.48423     16.38283        -0.014823      0.007751     -0.090721
      2.14494      2.13830     10.35886         0.066882      0.047547      0.218907
      6.11374      2.74932      9.14642         0.025192      0.033443     -0.146537
      3.85204      6.71124     10.36092         0.029156      0.037106     -0.007454
     -0.19970      6.13438     11.58676        -0.023502     -0.010362      0.144512
      5.66522      2.05779     13.99001         0.005638     -0.016943     -0.015204
      3.36592      5.99221     15.20806        -0.001954     -0.011552     -0.061596
      1.62010      1.44785     15.20926        -0.047269      0.000260     -0.032399
 -----------------------------------------------------------------------------------
    total drift:                               -0.003084      0.000610     -0.047704
```

The slab's point 2, which is its lowest:

```
       N       E                     dE             d eps       ncg     rms          rms(c)
DAV:   1    -0.625565442726E+03   -0.62557E+03   -0.10176E+03  3176   0.153E+02    0.619E+00
DAV:   2    -0.640090304430E+03   -0.14525E+02   -0.14735E+02  4860   0.720E+01    0.288E+00
DAV:   3    -0.640371980606E+03   -0.28168E+00   -0.34020E+00  3564   0.109E+01    0.257E+00
DAV:   4    -0.640386864423E+03   -0.14884E-01   -0.57949E-01  4976   0.477E+00    0.218E+00
DAV:   5    -0.640366190444E+03    0.20674E-01   -0.96454E-02  4764   0.192E+00    0.115E+00
DAV:   6    -0.640378165243E+03   -0.11975E-01   -0.58235E-02  4704   0.102E+00    0.725E-01
DAV:   7    -0.640373940128E+03    0.42251E-02   -0.15696E-02  4968   0.126E+00    0.374E-01
DAV:   8    -0.640374017598E+03   -0.77470E-04   -0.68362E-03  4696   0.393E-01    0.248E-01
DAV:   9    -0.640374051554E+03   -0.33956E-04   -0.68215E-04  4992   0.182E-01    0.182E-01
DAV:  10    -0.640374142108E+03   -0.90554E-04   -0.27613E-04  4392   0.166E-01    0.113E-01
DAV:  11    -0.640374339575E+03   -0.19747E-03   -0.41325E-04  4568   0.117E-01    0.348E-02
DAV:  12    -0.640374393868E+03   -0.54294E-04   -0.84684E-05  3264   0.438E-02    0.217E-02
DAV:  13    -0.640374489814E+03   -0.95946E-04   -0.13610E-05  1832   0.343E-02    0.111E-02
DAV:  14    -0.640374559522E+03   -0.69708E-04   -0.34567E-05  2432   0.371E-02    0.567E-03
DAV:  15    -0.640374630999E+03   -0.71477E-04   -0.12056E-05  1968   0.352E-02    0.672E-03
DAV:  16    -0.640374714135E+03   -0.83136E-04   -0.52749E-05  2504   0.411E-02    0.554E-03
DAV:  17    -0.640374733489E+03   -0.19354E-04   -0.10889E-05  2080   0.324E-02    0.355E-03
DAV:  18    -0.640374737773E+03   -0.42845E-05   -0.71848E-06  1952   0.273E-02
   1 F= -.64037474E+03 E0= -.64037474E+03  d E =-.364935E-29

  FREE ENERGIE OF THE ION-ELECTRON SYSTEM (eV)
  ---------------------------------------------------
  free  energy   TOTEN  =      -640.37473777 eV

  energy  without entropy=     -640.37473777  energy(sigma->0) =     -640.37473777

 dipolmoment           0.000000      0.000000      0.077370 electrons x Angstroem

 POSITION                                       TOTAL-FORCE (eV/Angst)
 -----------------------------------------------------------------------------------
      5.49710      1.96326      7.47789        -0.001681     -0.036452     -0.012504
      3.15236      6.19584      8.60552        -0.016891      0.046638      0.008701
     -0.56172      2.87777      8.57191        -0.026196     -0.027412      0.008341
      5.48170      4.58245      8.64657         0.009437      0.001851     -0.006642
      2.07147      1.33836      8.69217         0.008268     -0.009828     -0.007503
     -2.94445      7.23928      9.64945        -0.014345     -0.020015      0.006238
     -0.51237      5.61346      9.72043         0.009875      0.008867     -0.006083
      1.85572      3.84984      9.75255         0.001601      0.001492      0.000654
      6.44135      0.77050      9.78119         0.006978      0.009268     -0.017109
      4.15876      2.32161      9.84403         0.018601     -0.000621     -0.005110
      2.77205      0.23196     10.90695         0.020202     -0.040496      0.033009
      1.77921      6.60329     10.91776        -0.029768      0.022379      0.000745
      0.45541      1.75475     10.96471        -0.066399     -0.010390     -0.058076
      6.50257      3.28185     11.00496         0.055516      0.028294     -0.006688
      4.07560      4.88202     11.04796         0.027326     -0.010568     -0.014531
      2.83358      2.58567     12.04182         0.005131      0.012417      0.041364
     -2.10464      6.01533     12.07018        -0.026303      0.011319     -0.027188
      4.09911      7.55768     12.11021         0.015860     -0.014351     -0.040364
      0.43269      4.34652     12.11419         0.001274     -0.006916     -0.019898
      5.13847      1.20744     12.30200         0.007485     -0.003569     -0.010437
      0.36524      6.99947     13.25661         0.000848     -0.007955     -0.040690
      2.66129      5.46790     13.45394         0.051239     -0.006314      0.013008
      1.37604      0.59047     13.46319        -0.012902      0.027002     -0.002973
      5.04938      3.85961     13.49512        -0.022249      0.027778     -0.003211
      7.57445      2.16893     13.51708         0.023395      0.002796     -0.017592
      1.38079      3.26635     14.50837        -0.009323      0.038514      0.005311
      5.14971      6.45698     14.52739         0.015122     -0.001794      0.020796
     -0.97466      4.96400     14.61875        -0.028689     -0.043900     -0.008595
      3.68675      1.54634     14.64562         0.023759     -0.017493     -0.020359
      5.96704      0.03967     14.65662        -0.026444      0.018456     -0.030038
      1.23449      5.88103     15.75034         0.000789     -0.008866     -0.004588
     -0.96238      7.34401     15.77496         0.003013     -0.010532     -0.003854
      5.96354      2.52072     15.86932        -0.001633     -0.002568     -0.000517
      3.57668      4.16010     15.90900         0.015580      0.001090     -0.003619
     -0.15190      0.94028     15.92102         0.005743      0.015192     -0.005539
     -0.06142      3.75189     16.85895         0.001872      0.008079      0.002750
      6.15518      5.31974     16.89655         0.012712      0.004894     -0.010765
      2.30986      1.88389     16.98115         0.010370      0.001328      0.002271
      3.50541      6.79444     16.98026        -0.018274     -0.010989      0.007280
     -0.08115      6.23146     17.98392        -0.004000      0.014747      0.014302
     -0.61941      5.46822     16.38167        -0.016209     -0.028751     -0.014177
      2.14572      2.14180     10.36505        -0.016059      0.014923      0.004468
      6.11449      2.78071      9.14295         0.005305      0.048256      0.035095
      3.85637      6.71026     10.35702         0.018258      0.000319      0.014575
     -0.19970      6.13438     11.58676        -0.008871     -0.011077      0.096421
      5.66522      2.05779     13.99001        -0.003117     -0.002337      0.075233
      3.36839      5.98773     15.20682        -0.008410     -0.013340      0.000022
      1.61273      1.44831     15.20949        -0.017796     -0.019365      0.008063
 -----------------------------------------------------------------------------------
    total drift:                               -0.003430     -0.007500      0.024046
```

The whole job in r²SCAN+rVV10, with the crystal's run, took 66 minutes on a machine with 16 CPU cores. For each point the relaxation's driver returned the following. Its force is the largest on a free atom, after the crystal's are taken off.

| Point | Energy (eV) | Work added back (eV) | Largest force (eV/Å) | Surface energy (J/m²) | Expected further fall (J/m²) | Electronic cycles |
| --- | --- | --- | --- | --- | --- | --- |
| 1 | −640.3529 | 0.0058 | 0.237 | 0.1526 | 0.0031 | 16 |
| 2 | −640.3747 | 0.0028 | 0.053 | 0.1496 | 0.0002 | 18 |

At the lowest point, γ = (E_slab + W − N e_crystal)/2A = (−640.3747 + (0.0028) − 48 × (−13.36742))/(2 × 67.69) = 0.00934 eV/Å², or 0.150 J/m². PET-MAD gave 0.141. The largest force on a held atom is 0.10 eV/Å. The relaxation ends here, since a further step is expected to gain under 0.004 J/m².

To test the thickness, the same cut is relaxed in PET-MAD with more repeats and a deeper skin of free atoms, in the cut's own symmetry. It returned:

| Atoms | Thickness (Å) | Energy (eV) | Crystal's energy per atom (eV) | γ (J/m²) |
| --- | --- | --- | --- | --- |
| 48 | 10.57 | −232.8082 | −4.874913 | 0.1406 |
| 96 | 20.26 | −466.9041 | −4.874913 | 0.1287 |
| 144 | 29.95 | −700.9149 | −4.874913 | 0.1269 |

Once relaxed it has F outermost. The atom that moved most is F 38, by 0.09 Å. The atoms are numbered in the order of VASP's output. In the table x and y lie in the face and z is the height above the slab's middle, all in Å. The move is from the atom's place in the crystal, and a positive outward move is away from the middle. Neighbours are counted out to the bonds' cutoffs.

| Atom | x | y | z | Move | Outward | Neighbours in the crystal, as cut and relaxed |
| --- | --- | --- | --- | --- | --- | --- |
| F 1 | 5.497 | 1.963 | −5.257 | 0.074 | −0.028 | 1, 1, 1 |
| F 2 | 3.152 | 6.196 | −4.130 | 0.054 | −0.002 | 1, 1, 1 |
| F 3 | −0.562 | 2.878 | −4.163 | 0.056 | +0.051 | 1, 1, 1 |
| F 4 | 5.482 | 4.582 | −4.089 | 0.023 | +0.013 | 1, 1, 1 |
| F 5 | 2.071 | 1.338 | −4.043 | 0.081 | −0.006 | 1, 1, 1 |
| F 6 | −2.944 | 7.239 | −3.086 | 0.042 | +0.033 | 1, 1, 1 |
| F 7 | −0.512 | 5.613 | −3.015 | 0.028 | +0.007 | 1, 1, 1 |
| F 8 | 1.856 | 3.850 | −2.983 | 0.021 | +0.019 | 1, 1, 1 |
| F 9 | 6.441 | 0.770 | −2.954 | 0.009 | +0.008 | 2, 2, 2 |
| F 10 | 4.159 | 2.322 | −2.891 | 0.039 | −0.036 | 2, 2, 2 |
| F 11 | 2.772 | 0.232 | −1.828 | held |  | 2, 2, 2 |
| F 12 | 1.779 | 6.603 | −1.817 | held |  | 2, 2, 2 |
| F 13 | 0.455 | 1.755 | −1.771 | held |  | 1, 1, 1 |
| F 14 | 6.503 | 3.282 | −1.730 | held |  | 1, 1, 1 |
| F 15 | 4.076 | 4.882 | −1.687 | held |  | 1, 1, 1 |
| F 16 | 2.834 | 2.586 | −0.693 | held |  | 1, 1, 1 |
| F 17 | −2.105 | 6.015 | −0.665 | held |  | 1, 1, 1 |
| F 18 | 4.099 | 7.558 | −0.625 | held |  | 1, 1, 1 |
| F 19 | 0.433 | 4.347 | −0.621 | held |  | 1, 1, 1 |
| F 20 | 5.138 | 1.207 | −0.433 | held |  | 1, 1, 1 |
| F 21 | 0.365 | 6.999 | 0.521 | held |  | 1, 1, 1 |
| F 22 | 2.661 | 5.468 | 0.719 | held |  | 1, 1, 1 |
| F 23 | 1.376 | 0.590 | 0.728 | held |  | 1, 1, 1 |
| F 24 | 5.049 | 3.860 | 0.760 | held |  | 1, 1, 1 |
| F 25 | 7.574 | 2.169 | 0.782 | held |  | 1, 1, 1 |
| F 26 | 1.381 | 3.266 | 1.773 | held |  | 1, 1, 1 |
| F 27 | 5.150 | 6.457 | 1.792 | held |  | 1, 1, 1 |
| F 28 | −0.975 | 4.964 | 1.884 | held |  | 1, 1, 1 |
| F 29 | 3.687 | 1.546 | 1.910 | held |  | 2, 2, 2 |
| F 30 | 5.967 | 0.040 | 1.921 | held |  | 2, 2, 2 |
| F 31 | 1.234 | 5.881 | 3.015 | 0.029 | −0.028 | 2, 2, 2 |
| F 32 | −0.962 | 7.344 | 3.040 | 0.025 | −0.025 | 2, 2, 2 |
| F 33 | 5.964 | 2.521 | 3.134 | 0.037 | +0.004 | 1, 1, 1 |
| F 34 | 3.577 | 4.160 | 3.174 | 0.038 | +0.029 | 1, 1, 1 |
| F 35 | −0.152 | 0.940 | 3.186 | 0.018 | +0.014 | 1, 1, 1 |
| F 36 | −0.061 | 3.752 | 4.124 | 0.029 | +0.011 | 1, 1, 1 |
| F 37 | 6.155 | 5.320 | 4.161 | 0.035 | +0.014 | 1, 1, 1 |
| F 38 | 2.310 | 1.884 | 4.246 | 0.095 | +0.006 | 1, 1, 1 |
| F 39 | 3.505 | 6.794 | 4.245 | 0.079 | +0.003 | 1, 1, 1 |
| F 40 | −0.081 | 6.231 | 5.249 | 0.064 | −0.037 | 1, 1, 1 |
| Sb 41 | −0.619 | 5.468 | 3.646 | 0.017 | −0.006 | 6, 6, 6 |
| Ta 42 | 2.146 | 2.142 | −2.370 | 0.004 | −0.002 | 6, 6, 6 |
| Bi 43 | 6.114 | 2.781 | −3.592 | 0.012 | −0.006 | 6, 6, 6 |
| Bi 44 | 3.856 | 6.710 | −2.378 | 0.003 | −0.001 | 6, 6, 6 |
| Bi 45 | −0.200 | 6.134 | −1.148 | held |  | 6, 6, 6 |
| Bi 46 | 5.665 | 2.058 | 1.255 | held |  | 6, 6, 6 |
| Bi 47 | 3.368 | 5.988 | 2.472 | 0.003 | +0.001 | 6, 6, 6 |
| Bi 48 | 1.613 | 1.448 | 2.474 | 0.001 | 0.000 | 6, 6, 6 |

These are the cut slab's bonds that have an atom within 2 Å of the outermost ones, with the same pairs of atoms after relaxing.

| Bond | Count | Mean and range as cut (Å) | Relaxed (Å) |
| --- | --- | --- | --- |
| Bi–F | 9 | 2.003 (1.96 to 2.14) | 1.999 (1.95 to 2.13) |
| Sb–F | 6 | 1.912 (1.86 to 2.01) | 1.910 (1.85 to 2.00) |
| Ta–F | 1 | 1.863 (1.86) | 1.857 (1.86) |

Over the orderings F1-3, F1-1 and F1-6, which stand for 87% of the weight at 300 K, the lowest face in DFT averages 0.15 J/m², with a spread of 0.00. The weighted mean is (0.364 × 0.150 + 0.282 × 0.149 + 0.222 × 0.150)/0.868 = 0.150 J/m².

### Result

The one face calculated in r²SCAN+rVV10, (001), has 0.15 ± 0.01 J/m², with F outermost. Its cut breaks no bond of the crystal's first shells. Making two such faces takes 2γ = 0.30 J/m², or 19 meV/Å². PET-MAD gives 0.14 for it. The error bars cover further relaxation, the thickness and the mesh. They don't cover the functional's own error. In PET-MAD the 10 faces run from 0.14 to 0.41 J/m².

By PET-MAD's energies the equilibrium crystal has the most area on (110) (42% of its area), (001) (23%) and (1 1 −2) (11%), with a mean of 0.16 J/m².

### Limits

The faces are clean, in vacuum and at 0 K, and have the crystal's own composition. A rearrangement that one shake missed, a reconstruction in a larger cell, another termination or adsorbed molecules could lower them. The two sides of (001) differ, so its energy is their mean. F1-9, which stands for 13% of the weight at 300 K, has no slab in DFT. The shape lacks (3 5 −2), (102), (552) and (3 0 −2), which gave no usable slab and might take a share of it. In PET-MAD an atom moves over 2 Å on (2 0 −1), which may be a reaction. DFT didn't check that, and the ranking depends on it. Spin–orbit coupling is left out, though it is strong in Ta and Bi.

## Band edges against the vacuum of TaBi₆SbF₄₀, polymorph F1

### Set-up

The slabs are cut from F1-3, the ordering of polymorph F1 that stands for the most weight at 300 K, 36%. The slabs are those of the surface energies, with the same indices.

A crystal's levels have no zero of their own, so a slab ties them to the vacuum. A thin slab's own levels are moved by its faces and by confinement, so the crystal's edges are carried into it instead, by the potential at the cores of the atoms in its middle. The ionisation energy runs from the valence top to the vacuum, and the electron affinity from the conduction bottom. Both depend on the face, through its dipole.

### The crystal

In r²SCAN+rVV10 on a 3×3×3 mesh, VASP printed the potential at each atom's core, and the levels at the k-points of the two edges:

```
 average (electrostatic) potential at core
       1-122.2547       2-122.1943       3-121.1941       4-121.3309       5-121.5610
       6-121.4098       7-121.2325       8-121.2830       9-121.5611      10-121.5573
      11-121.2885      12-121.3290      13-121.0938      14-121.4917      15-121.5179
      16-121.1314      17-121.7406      18-122.2558      19-121.2330      20-122.3415
      21-121.1654      22-121.2862      23-122.3421      24-122.1219      25-121.1180
      26-121.2493      27-121.5580      28-121.4285      29-121.4096      30-121.4290
      31-121.1647      32-121.1954      33-121.5465      34-121.7413      35-121.2401
      36-121.4878      37-122.1938      38-121.0936      39-122.1213      40-121.2823
      41 -92.7206      42-101.1952      43 -66.8060      44 -66.7566      45 -66.8492
      46 -66.8492      47 -66.7046      48 -66.7047

 k-point    11 :      -0.3333    0.3333    0.3333
  band No.  band energies     occupation 
    203      -2.5756      2.00000
    204      -2.5483      2.00000
    205      -2.5231      2.00000
    206       0.4071      0.00000
    207       0.6354      0.00000
    208       0.9843      0.00000

 k-point     1 :       0.0000    0.0000    0.0000
  band No.  band energies     occupation 
    203      -2.5879      2.00000
    204      -2.5473      2.00000
    205      -2.5420      2.00000
    206       0.0836      0.00000
    207       0.6085      0.00000
    208       1.1185      0.00000
```

The highest filled level is −2.523 eV and the lowest empty one 0.084, on the crystal's own zero. The band structure of this state, which has more k-points and is given with its DFT results, found its top 0.000 eV above the mesh's, so at −2.523 eV, and a gap of 2.606.

### The (001) face

The slab has 48 atoms in 1 repeat of the crystal, and as cut is 10.6 Å thick. No thicker one was run in DFT.

This is VASP's electrostatic energy of an electron, averaged over planes, on the slab's own zero. Each pair is a height above the slab's middle in Å and the energy in eV.

```
−12.24 3.326; −11.74 3.326; −11.24 3.326; −10.74 3.326; −10.24 3.326; −9.74 3.326; −9.24 3.326; −8.74 3.325; −8.24 3.325; −7.74 3.325; −7.24 3.324; −6.74 3.319; −6.24 3.281; −5.74 2.916; −5.24 1.696; −4.74 1.161; −4.24 −4.384; −3.74 −3.660; −3.24 −8.956; −2.74 −6.876; −2.24 −6.797; −1.74 −8.753; −1.24 −3.019; −0.74 −5.436; −0.24 −0.897; 0.26 −2.234; 0.76 −5.950; 1.26 −4.515; 1.76 −9.792; 2.26 −5.464; 2.76 −8.610; 3.26 −6.519; 3.76 −3.225; 4.26 −3.640; 4.76 1.532; 5.26 1.605; 5.76 2.781; 6.26 3.117; 6.76 3.153; 7.26 3.158; 7.76 3.160; 8.26 3.160; 8.76 3.161; 9.26 3.161; 9.76 3.162; 10.26 3.162; 10.76 3.162; 11.26 3.162; 11.76 3.162; 12.26 3.162
```

The vacuum level, read 1.5 Å from the cell's edge, is 3.326 eV below the slab and 3.162 above it. It changes by 0.000 eV over the next 0.7 Å inward.

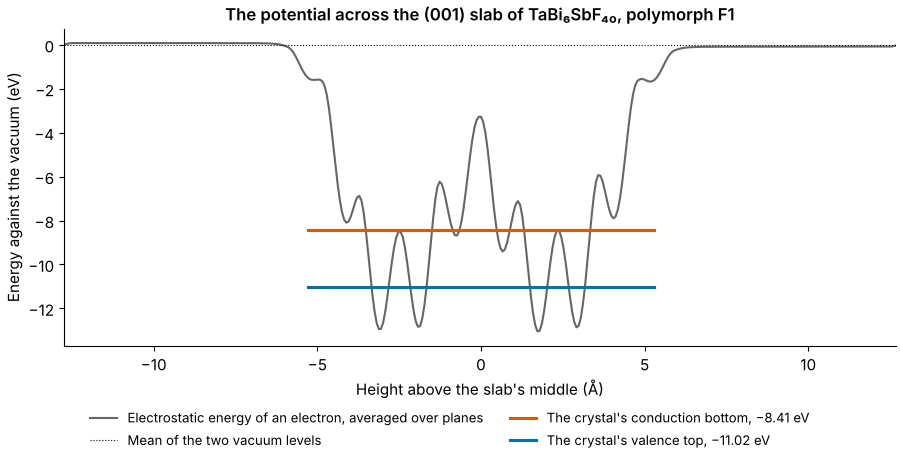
The potential across the (001) slab in r²SCAN+rVV10, with the crystal's band edges placed on it.

VASP printed the potential at each atom's core, and the levels at the k-points of the slab's highest filled one and its lowest empty one:

```
 average (electrostatic) potential at core
       1-126.2887       2-126.6628       3-126.6629       4-126.3490       5-126.3485
       6-126.5392       7-126.5396       8-126.6414       9-127.5740      10-127.5746
      11-127.4554      12-127.4548      13-126.5019      14-126.5451      15-126.5447
      16-126.5103      17-126.5107      18-126.7728      19-126.7729      20-126.3811
      21-126.7811      22-126.6798      23-126.6798      24-127.0162      25-127.0156
      26-126.5047      27-126.5043      28-126.8294      29-127.4014      30-127.4008
      31-126.3502      32-127.4769      33-127.4762      34-126.4539      35-126.4542
      36-126.5255      37-126.5259      38-126.6065      39-126.6066      40-126.6485
      41 -97.9109      42-106.4455      43 -72.0461      44 -72.0461      45 -72.0043
      46 -71.9676      47 -71.9676      48 -72.0254

 k-point     5 :      -0.3333    0.3333    0.0000
  band No.  band energies     occupation 
    203      -7.8634      2.00000
    204      -7.8498      2.00000
    205      -7.8241      2.00000
    206      -4.7066      0.00000
    207      -4.5604      0.00000
    208      -4.2099      0.00000

 k-point     1 :       0.0000    0.0000    0.0000
  band No.  band energies     occupation 
    203      -7.8816      2.00000
    204      -7.8435      2.00000
    205      -7.8330      2.00000
    206      -4.9702      0.00000
    207      -4.6996      0.00000
    208      -4.0442      0.00000
```

The potential at each atom's core, in eV, is compared with that at the same site of the crystal. The atoms marked as inner give the shift between the two zeros, and the others show how far the face's influence reaches.

| Atom | Height (Å) | In the slab | In the crystal | Shift | Inner |
| --- | --- | --- | --- | --- | --- |
| F 1 | −5.26 | −126.289 | −121.240 | −5.049 |  |
| F 2 | −4.25 | −126.663 | −121.561 | −5.102 |  |
| F 3 | −4.25 | −126.663 | −121.561 | −5.102 |  |
| F 4 | −4.16 | −126.349 | −121.094 | −5.255 |  |
| F 5 | −4.16 | −126.349 | −121.094 | −5.255 |  |
| Sb 41 | −3.66 | −97.911 | −92.721 | −5.190 |  |
| F 6 | −3.18 | −126.539 | −121.331 | −5.208 |  |
| F 7 | −3.18 | −126.540 | −121.329 | −5.211 |  |
| F 8 | −3.14 | −126.641 | −121.518 | −5.124 |  |
| F 9 | −3.04 | −127.574 | −122.341 | −5.233 |  |
| F 10 | −3.04 | −127.575 | −122.342 | −5.233 |  |
| Bi 43 | −2.48 | −72.046 | −66.849 | −5.197 |  |
| Bi 44 | −2.48 | −72.046 | −66.849 | −5.197 |  |
| F 11 | −1.91 | −127.455 | −122.256 | −5.200 | yes |
| F 12 | −1.91 | −127.455 | −122.255 | −5.200 | yes |
| F 13 | −1.90 | −126.502 | −121.249 | −5.253 | yes |
| F 14 | −1.79 | −126.545 | −121.286 | −5.259 | yes |
| F 15 | −1.79 | −126.545 | −121.288 | −5.256 | yes |
| Bi 45 | −1.26 | −72.004 | −66.806 | −5.198 | yes |
| F 16 | −0.77 | −126.510 | −121.283 | −5.227 | yes |
| F 17 | −0.77 | −126.511 | −121.282 | −5.228 | yes |
| F 18 | −0.74 | −126.773 | −121.557 | −5.216 | yes |
| F 19 | −0.74 | −126.773 | −121.558 | −5.215 | yes |
| F 20 | −0.42 | −126.381 | −121.131 | −5.250 | yes |
| F 21 | 0.44 | −126.781 | −121.546 | −5.235 | yes |
| F 22 | 0.60 | −126.680 | −121.410 | −5.270 | yes |
| F 23 | 0.60 | −126.680 | −121.410 | −5.270 | yes |
| F 24 | 0.65 | −127.016 | −121.741 | −5.275 | yes |
| F 25 | 0.65 | −127.016 | −121.741 | −5.275 | yes |
| Ta 42 | 1.14 | −106.445 | −101.195 | −5.250 | yes |
| F 26 | 1.69 | −126.505 | −121.194 | −5.311 | yes |
| F 27 | 1.69 | −126.504 | −121.195 | −5.309 | yes |
| F 28 | 1.73 | −126.829 | −121.488 | −5.342 | yes |
| F 29 | 1.78 | −127.401 | −122.121 | −5.280 | yes |
| F 30 | 1.78 | −127.401 | −122.122 | −5.279 | yes |
| Bi 46 | 2.37 | −71.968 | −66.705 | −5.263 |  |
| Bi 47 | 2.37 | −71.968 | −66.705 | −5.263 |  |
| F 32 | 2.93 | −127.477 | −122.194 | −5.283 |  |
| F 33 | 2.93 | −127.476 | −122.194 | −5.282 |  |
| F 31 | 2.94 | −126.350 | −121.118 | −5.232 |  |
| F 34 | 3.04 | −126.454 | −121.165 | −5.288 |  |
| F 35 | 3.04 | −126.454 | −121.165 | −5.290 |  |
| Bi 48 | 3.59 | −72.025 | −66.757 | −5.269 |  |
| F 36 | 4.11 | −126.525 | −121.233 | −5.292 |  |
| F 37 | 4.11 | −126.526 | −121.233 | −5.293 |  |
| F 38 | 4.13 | −126.606 | −121.428 | −5.178 |  |
| F 39 | 4.13 | −126.607 | −121.429 | −5.178 |  |
| F 40 | 5.27 | −126.648 | −121.492 | −5.157 |  |

The 22 inner atoms' mean shift is −5.254 eV, with a scatter of 0.024 about a slope that, if it went on, would drop 0.11 eV from the middle to a side.

So the crystal's valence top lies at −2.523 + (−5.254) = −7.777 eV on the slab's zero. The ionisation energy is 3.244 − (−7.777) = 11.021 eV, as the mean of 11.10 below and 10.94 above. The electron affinity is that less the gap, 11.021 − 2.606 = 8.415 eV.

To test the mesh, the slab's starting geometry is run on 3×3×1 and on 4×4×1. The cores' potentials and the planar averages, on each in turn:

```
 average (electrostatic) potential at core
       1-126.2737       2-126.6429       3-126.6429       4-126.3810       5-126.3805
       6-126.5607       7-126.5611       8-126.6810       9-127.5908      10-127.5914
      11-127.4986      12-127.4980      13-126.5033      14-126.5647      15-126.5644
      16-126.5296      17-126.5301      18-126.7712      19-126.7712      20-126.4000
      21-126.7974      22-126.6797      23-126.6797      24-127.0362      25-127.0357
      26-126.5691      27-126.5687      28-126.8133      29-127.4462      30-127.4456
      31-126.3970      32-127.5085      33-127.5079      34-126.4846      35-126.4850
      36-126.5616      37-126.5620      38-126.6358      39-126.6358      40-126.5485
      41 -97.9418      42-106.4726      43 -72.0495      44 -72.0495      45 -72.0272
      46 -71.9900      47 -71.9900      48 -72.0090

−11.24 3.332; −9.74 3.331; −8.24 3.329; −6.74 3.323; −5.24 1.694; −3.74 −3.621; −2.24 −6.822; −0.74 −5.453; 0.76 −5.972; 2.26 −5.561; 3.76 −2.879; 5.26 1.632; 6.76 3.171; 8.26 3.176; 9.76 3.178; 11.26 3.179

 average (electrostatic) potential at core
       1-126.2736       2-126.6429       3-126.6429       4-126.3811       5-126.3806
       6-126.5608       7-126.5612       8-126.6811       9-127.5909      10-127.5915
      11-127.4988      12-127.4981      13-126.5035      14-126.5649      15-126.5645
      16-126.5297      17-126.5302      18-126.7714      19-126.7714      20-126.4001
      21-126.7975      22-126.6799      23-126.6799      24-127.0364      25-127.0358
      26-126.5693      27-126.5689      28-126.8136      29-127.4463      30-127.4457
      31-126.3970      32-127.5087      33-127.5080      34-126.4848      35-126.4851
      36-126.5617      37-126.5621      38-126.6358      39-126.6358      40-126.5486
      41 -97.9421      42-106.4726      43 -72.0496      44 -72.0496      45 -72.0274
      46 -71.9901      47 -71.9901      48 -72.0091

−11.24 3.332; −9.74 3.331; −8.24 3.329; −6.74 3.323; −5.24 1.694; −3.74 −3.621; −2.24 −6.822; −0.74 −5.453; 0.76 −5.972; 2.26 −5.561; 3.76 −2.879; 5.26 1.632; 6.76 3.171; 8.26 3.176; 9.76 3.178; 11.26 3.180
```

The vacuum level less the inner cores' mean is 3.256 − (−123.418) = 126.674 eV on the first, and 3.256 − (−123.418) = 126.674 on the second.

At each point of the relaxation the driver returned the mean vacuum level and the held cores' mean potential, in eV.

| Point | Vacuum | Cores | Difference |
| --- | --- | --- | --- |
| 1 | 3.256 | −123.418 | 126.674 |
| 2 | 3.244 | −123.396 | 126.640 |

For both energies the error in eV is 0.024 for the inner cores' scatter, 0.112 for the field inside, 0.034 for the last step of the relaxation and 0.000 for the mesh, which combine as √(0.024² + 0.112² + 0.034² + 0.000²) = 0.119. The slab's highest filled level lies 0.05 eV below the crystal's valence top. Within the atoms' spheres it is 99% F p, with 66% on the 46% of the atoms that lie within 2.5 Å of the outermost. The slab's lowest empty level lies 0.20 eV above the crystal's conduction bottom. Within the atoms' spheres it is 55% F p, 34% Bi s and 4% F s, with 34% on the 46% of the atoms that lie within 2.5 Å of the outermost.

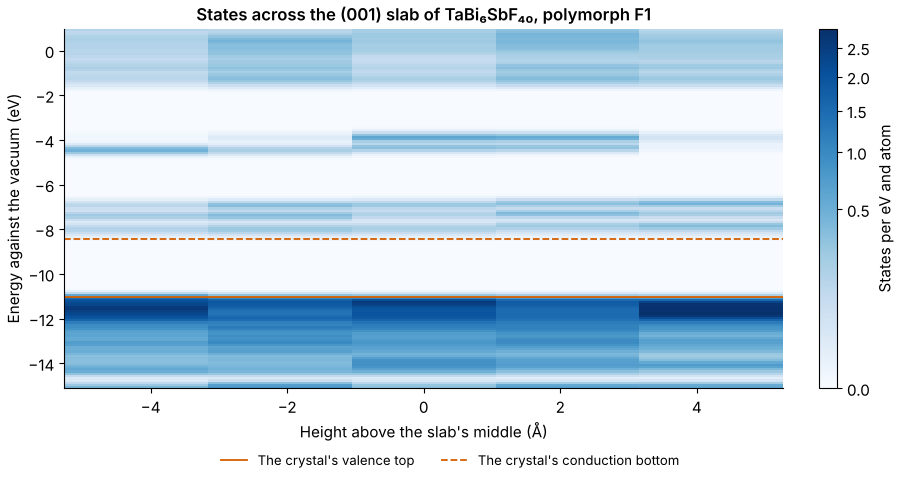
The density of states in slices across the (001) slab in r²SCAN+rVV10, counting only what lies within the atoms' spheres, with each atom shared between its two nearest slices. It comes from a 3×3×1 mesh with each level broadened by a Gaussian of 0.1 eV, so edges are blurred and a wide band can show false dips. The colour scale is stretched at its low end, so that faint states show.

These are the states per eV and atom near the edges, by slices of height in Å. Energies are in eV from the crystal's valence top.

| Energy | −5.3 to −3.2 | −3.2 to −1.1 | −1.1 to 1.1 | 1.1 to 3.2 | 3.2 to 5.3 |
| --- | --- | --- | --- | --- | --- |
| −2.45 | 0.516 | 0.668 | 0.562 | 0.492 | 0.391 |
| −2.25 | 0.509 | 0.631 | 0.663 | 0.712 | 0.525 |
| −2.05 | 0.719 | 0.996 | 0.810 | 0.962 | 0.664 |
| −1.85 | 0.562 | 0.870 | 0.697 | 0.866 | 0.564 |
| −1.65 | 0.611 | 0.856 | 0.722 | 0.845 | 0.526 |
| −1.45 | 0.861 | 1.153 | 1.072 | 1.122 | 0.819 |
| −1.25 | 0.949 | 1.089 | 1.202 | 1.123 | 0.971 |
| −1.05 | 1.631 | 1.438 | 1.658 | 1.366 | 1.633 |
| −0.85 | 2.102 | 1.470 | 1.952 | 1.488 | 2.655 |
| −0.65 | 2.448 | 1.392 | 1.936 | 1.492 | 2.802 |
| −0.45 | 2.558 | 1.706 | 2.097 | 1.611 | 2.799 |
| −0.25 | 2.154 | 1.914 | 2.605 | 1.829 | 2.360 |
| −0.05 | 1.450 | 0.987 | 1.036 | 0.803 | 0.720 |
| 0.15 | 0.104 | 0.049 | 0.036 | 0.027 | 0.021 |
| 0.35 | 0.000 | 0.000 | 0.000 | 0.000 | 0.000 |
| 0.55 | 0.000 | 0.000 | 0.000 | 0.000 | 0.000 |
| 0.75 | 0.000 | 0.000 | 0.000 | 0.000 | 0.000 |
| 0.95 | 0.000 | 0.000 | 0.000 | 0.000 | 0.000 |
| 1.15 | 0.000 | 0.000 | 0.000 | 0.000 | 0.000 |
| 1.35 | 0.000 | 0.000 | 0.000 | 0.000 | 0.000 |
| 1.55 | 0.000 | 0.000 | 0.000 | 0.000 | 0.000 |
| 1.75 | 0.000 | 0.000 | 0.000 | 0.000 | 0.000 |
| 1.95 | 0.000 | 0.000 | 0.000 | 0.000 | 0.000 |
| 2.15 | 0.000 | 0.000 | 0.000 | 0.000 | 0.000 |
| 2.35 | 0.000 | 0.000 | 0.000 | 0.000 | 0.000 |
| 2.55 | 0.001 | 0.001 | 0.001 | 0.000 | 0.000 |
| 2.75 | 0.028 | 0.044 | 0.028 | 0.013 | 0.016 |
| 2.95 | 0.141 | 0.233 | 0.154 | 0.084 | 0.110 |
| 3.15 | 0.095 | 0.157 | 0.149 | 0.251 | 0.367 |
| 3.35 | 0.020 | 0.031 | 0.026 | 0.061 | 0.088 |
| 3.55 | 0.186 | 0.292 | 0.099 | 0.122 | 0.073 |
| 3.75 | 0.141 | 0.223 | 0.149 | 0.383 | 0.228 |
| 3.95 | 0.065 | 0.169 | 0.119 | 0.087 | 0.074 |
| 4.15 | 0.114 | 0.315 | 0.254 | 0.332 | 0.441 |
| 4.35 | 0.006 | 0.018 | 0.024 | 0.075 | 0.105 |
| 4.55 | 0.000 | 0.000 | 0.000 | 0.000 | 0.001 |
| 4.75 | 0.000 | 0.000 | 0.000 | 0.000 | 0.000 |
| 4.95 | 0.000 | 0.000 | 0.000 | 0.000 | 0.000 |

### The hybrid's correction

A semilocal functional usually puts a crystal's filled levels too high and its gap too narrow. The effect of the hybrid HSE06 is found on a thin slab of 48 atoms cut on (001) and relaxed in PET-MAD, and on the crystal. Each is run in both functionals at one geometry, cutoff (500 eV) and mesh, so that those errors cancel. The slab gives the move of the valence top against the vacuum, and the crystal the change of the gap.

The thin slab in r²SCAN+rVV10, with its cycles, its levels at the two edges and its planar average:

```
       N       E                     dE             d eps       ncg     rms          rms(c)
DAV:   1    -0.641087923647E+03   -0.64109E+03   -0.83434E+00   915   0.354E+01    0.343E+01
DAV:   2    -0.640708577193E+03    0.37935E+00   -0.15213E+00   990   0.100E+01    0.286E+01
DAV:   3    -0.641101882068E+03   -0.39330E+00   -0.52112E+00   975   0.294E+01    0.810E+00
DAV:   4    -0.640588868125E+03    0.51301E+00   -0.11727E+00  1005   0.123E+01    0.468E+00
DAV:   5    -0.640562001958E+03    0.26866E-01   -0.17328E-01   960   0.195E+00    0.495E+00
DAV:   6    -0.640496594802E+03    0.65407E-01   -0.17229E-01   990   0.556E+00    0.640E-01
DAV:   7    -0.640498674739E+03   -0.20799E-02   -0.37968E-02   960   0.719E-01    0.268E-01
DAV:   8    -0.640498631026E+03    0.43712E-04   -0.22022E-03  1020   0.278E-01    0.104E-01
DAV:   9    -0.640498601599E+03    0.29427E-04   -0.29386E-04   915   0.965E-02    0.155E-01
DAV:  10    -0.640498796406E+03   -0.19481E-03   -0.33911E-05   495   0.583E-02    0.493E-02
DAV:  11    -0.640498933012E+03   -0.13661E-03   -0.14272E-04   690   0.780E-02    0.348E-02
DAV:  12    -0.640499151480E+03   -0.21847E-03   -0.45037E-05   570   0.418E-02    0.178E-02
DAV:  13    -0.640499418553E+03   -0.26707E-03   -0.41496E-05   495   0.652E-02    0.131E-02
DAV:  14    -0.640499585411E+03   -0.16686E-03   -0.70426E-05   570   0.462E-02    0.172E-02
DAV:  15    -0.640499656558E+03   -0.71147E-04   -0.14011E-05   375   0.337E-02    0.123E-02
DAV:  16    -0.640499773111E+03   -0.11655E-03   -0.23513E-05   435   0.439E-02    0.462E-03
DAV:  17    -0.640499793828E+03   -0.20717E-04   -0.13132E-05   390   0.326E-02    0.335E-03
DAV:  18    -0.640499830447E+03   -0.36619E-04   -0.87249E-06   390   0.274E-02    0.275E-03
DAV:  19    -0.640499780627E+03    0.49820E-04   -0.77731E-06   390   0.276E-02    0.339E-03
DAV:  20    -0.640499781589E+03   -0.96150E-06   -0.64299E-06   390   0.236E-02
   1 F= -.64049978E+03 E0= -.64049978E+03  d E =-.241837E-25

 k-point     1 :       0.0000    0.0000    0.0000
  band No.  band energies     occupation 
    203      -7.9005      2.00000
    204      -7.8579      2.00000
    205      -7.8450      2.00000
    206      -4.9679      0.00000
    207      -4.6811      0.00000
    208      -4.0334      0.00000

−12.24 3.334; −11.74 3.334; −11.24 3.334; −10.74 3.334; −10.24 3.333; −9.74 3.333; −9.24 3.332; −8.74 3.332; −8.24 3.331; −7.74 3.330; −7.24 3.328; −6.74 3.323; −6.24 3.287; −5.74 2.940; −5.24 1.693; −4.74 1.093; −4.24 −4.458; −3.74 −3.621; −3.24 −8.894; −2.74 −6.871; −2.24 −6.817; −1.74 −8.768; −1.24 −3.034; −0.74 −5.451; −0.24 −0.913; 0.26 −2.251; 0.76 −5.971; 1.26 −4.539; 1.76 −9.823; 2.26 −5.559; 2.76 −8.798; 3.26 −6.270; 3.76 −2.880; 4.26 −3.822; 4.76 1.348; 5.26 1.629; 5.76 2.882; 6.26 3.139; 6.76 3.168; 7.26 3.172; 7.76 3.173; 8.26 3.174; 8.76 3.174; 9.26 3.175; 9.76 3.175; 10.26 3.176; 10.76 3.176; 11.26 3.176; 11.76 3.176; 12.26 3.177
```

The crystal in r²SCAN+rVV10:

```
       N       E                     dE             d eps       ncg     rms          rms(c)
DAV:   1    -0.641864879815E+03   -0.64186E+03   -0.63369E+00  3075   0.269E+01    0.308E+01
DAV:   2    -0.641741416813E+03    0.12346E+00   -0.80289E-01  3945   0.939E+00    0.209E+01
DAV:   3    -0.641762419068E+03   -0.21002E-01   -0.29488E-01  4050   0.759E+00    0.298E+00
DAV:   4    -0.641743978533E+03    0.18441E-01   -0.13206E-01  4020   0.444E+00    0.976E-01
DAV:   5    -0.641744337341E+03   -0.35881E-03   -0.14345E-02  4080   0.710E-01    0.275E-01
DAV:   6    -0.641744093757E+03    0.24358E-03   -0.12505E-03  3750   0.309E-01    0.147E-01
DAV:   7    -0.641744192187E+03   -0.98430E-04   -0.14707E-04  2865   0.143E-01    0.616E-02
DAV:   8    -0.641744193349E+03   -0.11615E-05   -0.18005E-05  1695   0.676E-02
   1 F= -.64174419E+03 E0= -.64174419E+03  d E =-.304972E-50

 k-point     4 :       0.5000    0.5000    0.0000
  band No.  band energies     occupation 
    203      -2.5422      2.00000
    204      -2.5298      2.00000
    205      -2.5260      2.00000
    206       0.4616      0.00000
    207       0.7079      0.00000
    208       0.8766      0.00000

 k-point     1 :       0.0000    0.0000    0.0000
  band No.  band energies     occupation 
    203      -2.5828      2.00000
    204      -2.5417      2.00000
    205      -2.5380      2.00000
    206       0.0852      0.00000
    207       0.6099      0.00000
    208       1.1186      0.00000
```

The thin slab in HSE06, with its cycles, its levels at the two edges and its planar average:

```
       N       E                     dE             d eps       ncg     rms          rms(c)
DAV:   1    -0.277347881642E+03   -0.27735E+03   -0.86636E-05   840   0.113E-01    0.127E-01
DAV:   2    -0.277347871029E+03    0.10612E-04   -0.59825E-06   480   0.354E-02    0.723E-02
DAV:   3    -0.277347869408E+03    0.16210E-05   -0.51364E-05   900   0.598E-02    0.843E-02
DAV:   4    -0.277347867770E+03    0.16380E-05   -0.76884E-06   630   0.387E-02    0.147E-02
DAV:   5    -0.277347868354E+03   -0.58406E-06   -0.23860E-06   390   0.734E-03
   1 F= -.27734787E+03 E0= -.27734787E+03  d E =-.673266E-60

 k-point     1 :       0.0000    0.0000    0.0000
  band No.  band energies     occupation 
    203      -9.0976      2.00000
    204      -9.0548      2.00000
    205      -9.0514      2.00000
    206      -4.7270      0.00000
    207      -4.4346      0.00000
    208      -3.7026      0.00000

−12.24 3.364; −11.74 3.364; −11.24 3.364; −10.74 3.364; −10.24 3.364; −9.74 3.364; −9.24 3.364; −8.74 3.364; −8.24 3.364; −7.74 3.364; −7.24 3.363; −6.74 3.358; −6.24 3.321; −5.74 2.973; −5.24 1.721; −4.74 1.113; −4.24 −4.454; −3.74 −3.628; −3.24 −8.927; −2.74 −6.917; −2.24 −6.870; −1.74 −8.822; −1.24 −3.075; −0.74 −5.494; −0.24 −0.952; 0.26 −2.298; 0.76 −6.037; 1.26 −4.609; 1.76 −9.903; 2.26 −5.622; 2.76 −8.860; 3.26 −6.315; 3.76 −2.907; 4.26 −3.835; 4.76 1.352; 5.26 1.641; 5.76 2.899; 6.26 3.158; 6.76 3.188; 7.26 3.191; 7.76 3.192; 8.26 3.192; 8.76 3.192; 9.26 3.192; 9.76 3.192; 10.26 3.192; 10.76 3.193; 11.26 3.193; 11.76 3.193; 12.26 3.193
```

The crystal in HSE06:

```
       N       E                     dE             d eps       ncg     rms          rms(c)
DAV:   1    -0.276655180857E+03   -0.27666E+03   -0.78052E+00  3405   0.294E+01    0.361E+01
DAV:   2    -0.276771902977E+03   -0.11672E+00   -0.13363E+00  3900   0.791E+00    0.523E+01
DAV:   3    -0.277312371399E+03   -0.54047E+00   -0.43831E-01  4080   0.837E+00    0.948E+01
DAV:   4    -0.276542882415E+03    0.76949E+00   -0.89969E-01  3930   0.150E+01    0.487E+01
DAV:   5    -0.276619410399E+03   -0.76528E-01   -0.16919E-01  3360   0.150E+00    0.470E+01
DAV:   6    -0.276666641639E+03   -0.47231E-01   -0.12116E-01  3990   0.370E+00    0.608E+01
DAV:   7    -0.276628717378E+03    0.37924E-01   -0.36524E-02  3885   0.245E+00    0.354E+01
DAV:   8    -0.276616738917E+03    0.11978E-01   -0.46061E-02  4065   0.240E+00    0.256E+01
DAV:   9    -0.276620594653E+03   -0.38557E-02   -0.12545E-02  4035   0.644E-01    0.228E+01
DAV:  10    -0.276621858972E+03   -0.12643E-02   -0.17228E-03  4050   0.333E-01    0.192E+01
DAV:  11    -0.276622453243E+03   -0.59427E-03   -0.93729E-04  3915   0.237E-01    0.490E+00
DAV:  12    -0.276621328799E+03    0.11244E-02   -0.52148E-04  3990   0.306E-01    0.882E-01
DAV:  13    -0.276620410949E+03    0.91785E-03   -0.12215E-03  3900   0.427E-01    0.177E-01
DAV:  14    -0.276620328712E+03    0.82237E-04   -0.78742E-04  4080   0.223E-01    0.530E-01
DAV:  15    -0.276620350449E+03   -0.21737E-04   -0.24208E-04  3855   0.124E-01    0.298E-01
DAV:  16    -0.276620366664E+03   -0.16214E-04   -0.56301E-05  2880   0.318E-02    0.177E-01
DAV:  17    -0.276620358045E+03    0.86185E-05   -0.49918E-06  1410   0.446E-02    0.199E-01
DAV:  18    -0.276620357600E+03    0.44495E-06   -0.41965E-05  2970   0.547E-02
   1 F= -.27662036E+03 E0= -.27662036E+03  d E =-.488472E-42

 k-point     4 :       0.5000    0.5000    0.0000
  band No.  band energies     occupation 
    203      -3.6797      2.00000
    204      -3.6624      2.00000
    205      -3.6481      2.00000
    206       0.7520      0.00000
    207       1.0147      0.00000
    208       1.2186      0.00000

 k-point     1 :       0.0000    0.0000    0.0000
  band No.  band energies     occupation 
    203      -3.7185      2.00000
    204      -3.6836      2.00000
    205      -3.6732      2.00000
    206       0.3643      0.00000
    207       0.9080      0.00000
    208       1.4933      0.00000
```

| eV | r²SCAN+rVV10 | HSE06 |
| --- | --- | --- |
| Slab (1×1×1): vacuum level | 3.255 | 3.279 |
| Slab: highest filled level | −7.845 | −9.051 |
| Slab: their difference | 11.100 | 12.330 |
| Crystal (2×2×1): highest filled level | −2.526 | −3.648 |
| Crystal: lowest empty level | 0.085 | 0.364 |
| Crystal: gap on that mesh | 2.611 | 4.012 |

HSE06 changes the ionisation energy by 12.330 − 11.100 = +1.230 eV, and the gap by +1.401 eV, to 4.01. The electron affinity therefore changes by −0.171 eV. These changes are applied to every face, which assumes that the thin slab's levels respond as the crystal's do. As a test, the thin slab's own gap goes from 2.877 to 4.324 eV, a change that differs from the crystal's by 0.046 eV. That is taken as the error of the shift, though it tests the gap and not the valence top alone.

### The alignment

| Face | Ionisation energy, r²SCAN+rVV10 (eV) | Electron affinity (eV) | Ionisation energy, shifted by HSE06 (eV) | Electron affinity (eV) |
| --- | --- | --- | --- | --- |
| (001) | 11.02 | 8.42 | 12.25 | 8.24 |

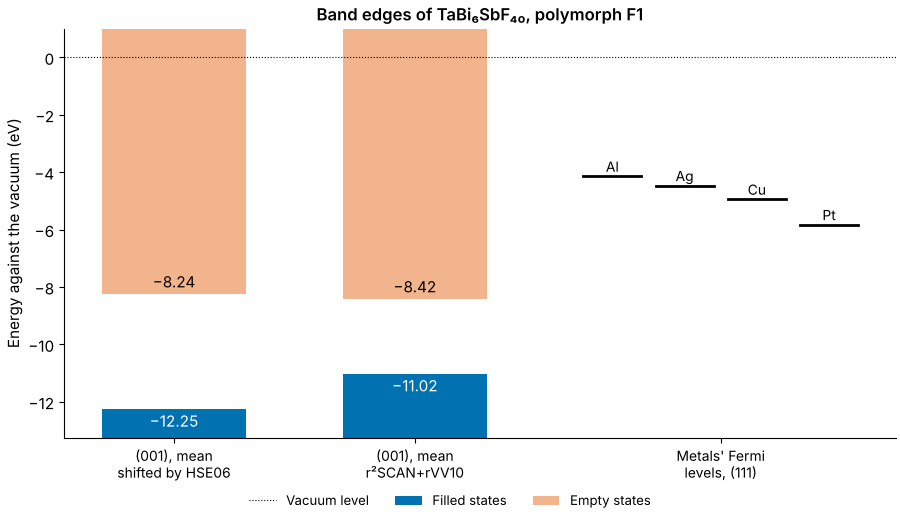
The band edges against the vacuum, face by face, beside the Fermi levels of metals as calculated in r²SCAN+rVV10. A mean is that of a slab's two unlike sides.

In r²SCAN+rVV10 the (001) slab has no state as much as 0.15 eV inside the crystal's gap, on its k-mesh.

By the Schottky–Mott rule a metal of work function Φ has a barrier of Φ less the affinity for electrons, and of the ionisation energy less Φ for holes. A negative barrier means that carriers spill in. Real interfaces have states of their own, which draw the barriers toward a common value. The metals' work functions come from (111) slabs, calculated in r²SCAN+rVV10 by the same method. For each, the Fermi level and the planar average were:

```
Al, 9 layers, 20×20×1 mesh

 E-fermi :   4.0038     XC(G=0):  -7.6679     alpha+bet : -9.9940

−14.64 8.146; −13.14 8.146; −11.64 8.032; −10.14 3.371; −8.64 −3.695; −7.14 −11.490; −5.64 3.044; −4.14 −6.661; −2.64 −9.401; −1.14 3.188; 0.36 −9.142; 1.86 −6.858; 3.36 3.047; 4.86 −11.383; 6.36 −4.547; 7.86 2.814; 9.36 −13.411; 10.86 7.278; 12.36 8.130; 13.86 8.147; 15.36 8.145
```

So Al has 8.146 − (4.004) = 4.14 eV.

```
Ag, 9 layers, 20×20×1 mesh

 E-fermi :   3.0705     XC(G=0):  -8.9833     alpha+bet : -6.3007

−15.12 7.538; −13.62 7.537; −12.12 7.489; −10.62 5.384; −9.12 −10.134; −7.62 −4.396; −6.12 2.654; −4.62 −13.264; −3.12 0.235; −1.62 −0.237; −0.12 −13.071; 1.38 2.918; 2.88 −5.026; 4.38 −9.917; 5.88 3.656; 7.38 −9.875; 8.88 −4.741; 10.38 3.585; 11.88 7.450; 13.38 7.536; 14.88 7.538
```

So Ag has 7.538 − (3.070) = 4.47 eV.

```
Cu, 10 layers, 22×22×1 mesh

 E-fermi :   1.7365     XC(G=0):  -9.4817     alpha+bet : -7.3724

−14.81 6.679; −13.31 6.674; −11.81 6.627; −10.31 4.255; −8.81 −5.879; −7.31 −8.695; −5.81 −1.137; −4.31 0.255; −2.81 −7.567; −1.31 −7.301; 0.19 0.661; 1.69 −1.623; 3.19 −9.003; 4.69 −5.147; 6.19 1.355; 7.69 −3.765; 9.19 −9.046; 10.69 5.743; 12.19 6.656; 13.69 6.675; 15.19 6.680
```

So Cu has 6.679 − (1.736) = 4.94 eV.

```
Pt, 9 layers, 20×20×1 mesh

 E-fermi :   4.3449     XC(G=0): -10.1580     alpha+bet : -9.2344

−14.69 10.172; −13.19 10.170; −11.69 10.127; −10.19 6.765; −8.69 −10.223; −7.19 −10.721; −5.69 3.965; −4.19 −12.144; −2.69 −10.215; −1.19 3.995; 0.31 −12.902; 1.81 −9.117; 3.31 3.831; 4.81 −13.684; 6.31 −8.427; 7.81 4.113; 9.31 −14.334; 10.81 9.616; 12.31 10.164; 13.81 10.171; 15.31 10.172
```

So Pt has 10.172 − (4.345) = 5.83 eV.

The barriers are those on (001), as the mean of its two sides, in the HSE06-shifted levels, whose ionisation energy is 12.25 eV and affinity 8.24 eV.

| Metal | Φ on (111) (eV) | Barrier for electrons (eV) | Barrier for holes (eV) |
| --- | --- | --- | --- |
| Al | 4.14 | −4.10 | 8.11 |
| Ag | 4.47 | −3.78 | 7.78 |
| Cu | 4.94 | −3.30 | 7.31 |
| Pt | 5.83 | −2.42 | 6.42 |

### Other orderings of this polymorph

#### F1-1

It stands for 28% of the weight at 300 K. For its crystal VASP printed:

```
 average (electrostatic) potential at core
       1-122.3685       2-122.1431       3-121.2113       4-121.3008       5-121.5731
       6-121.4097       7-121.1938       8-121.1149       9-121.2393      10-121.2413
      11-121.8595      12-121.9330      13-121.2491      14-121.4550      15-121.2628
      16-121.4649      17-121.2137      18-122.3713      19-121.2021      20-122.2284
      21-121.2034      22-121.3557      23-122.2773      24-122.1568      25-121.4776
      26-121.5097      27-121.5740      28-121.4332      29-121.4121      30-121.4258
      31-121.2131      32-121.2149      33-121.2355      34-121.2335      35-121.5479
      36-121.4196      37-122.1434      38-121.3042      39-122.1575      40-121.0620
      41 -92.7294      42-101.3058      43 -66.7103      44 -66.8680      45 -66.8021
      46 -66.7406      47 -66.7132      48 -66.7192

 k-point    14 :      -0.3333   -0.3333    0.3333
  band No.  band energies     occupation 
    203      -2.5867      2.00000
    204      -2.5575      2.00000
    205      -2.5146      2.00000
    206       0.4343      0.00000
    207       0.6473      0.00000
    208       1.1527      0.00000

 k-point     1 :       0.0000    0.0000    0.0000
  band No.  band energies     occupation 
    203      -2.5847      2.00000
    204      -2.5396      2.00000
    205      -2.5222      2.00000
    206       0.0564      0.00000
    207       0.6363      0.00000
    208       1.2684      0.00000
```

With the k-points of its band structure as well, its valence top is −2.515 eV, and its gap is 2.571 eV.

##### The (001) face of F1-1

The slab has 48 atoms in 1 repeat of the crystal, and as cut is 10.6 Å thick. No thicker one was run in DFT.

This is VASP's electrostatic energy of an electron, averaged over planes, on the slab's own zero. Each pair is a height above the slab's middle in Å and the energy in eV.

```
−12.23 3.359; −11.73 3.359; −11.23 3.359; −10.73 3.359; −10.23 3.359; −9.73 3.359; −9.23 3.359; −8.73 3.359; −8.23 3.359; −7.73 3.358; −7.23 3.358; −6.73 3.353; −6.23 3.317; −5.73 2.981; −5.23 1.743; −4.73 1.291; −4.23 −4.302; −3.73 −3.763; −3.23 −8.910; −2.73 −7.745; −2.23 −7.879; −1.73 −8.557; −1.23 −3.161; −0.73 −5.630; −0.23 −0.449; 0.27 −2.480; 0.77 −5.262; 1.27 −3.616; 1.77 −9.547; 2.27 −5.635; 2.77 −8.545; 3.27 −6.686; 3.77 −3.272; 4.27 −3.630; 4.77 1.499; 5.27 1.585; 5.77 2.785; 6.27 3.091; 6.77 3.125; 7.27 3.130; 7.77 3.131; 8.27 3.132; 8.77 3.132; 9.27 3.133; 9.77 3.133; 10.27 3.133; 10.77 3.133; 11.27 3.133; 11.77 3.133; 12.27 3.133
```

The vacuum level, read 1.5 Å from the cell's edge, is 3.359 eV below the slab and 3.133 above it. It changes by 0.000 eV over the next 0.7 Å inward.

VASP printed the potential at each atom's core, and the levels at the k-points of the slab's highest filled one and its lowest empty one:

```
 average (electrostatic) potential at core
       1-126.2505       2-126.6726       3-126.3403       4-126.3073       5-126.3324
       6-126.5600       7-126.6190       8-127.0461       9-127.5592      10-127.5721
      11-127.4087      12-127.4688      13-126.4822      14-127.1308      15-126.5519
      16-126.4157      17-126.5298      18-126.4716      19-126.7884      20-126.7136
      21-126.7852      22-126.7230      23-126.7215      24-126.4839      25-126.4707
      26-126.5343      27-126.5376      28-126.8417      29-127.4409      30-127.4430
      31-127.4622      32-127.4701      33-126.6753      34-126.5134      35-126.5094
      36-126.5362      37-126.5450      38-126.6193      39-126.6147      40-126.6587
      41 -97.8900      42-106.4477      43 -72.0615      44 -71.9935      45 -71.9867
      46 -72.0024      47 -71.9998      48 -72.0321

 k-point     1 :       0.0000    0.0000    0.0000
  band No.  band energies     occupation 
    203      -7.8820      2.00000
    204      -7.8253      2.00000
    205      -7.8054      2.00000
    206      -5.0906      0.00000
    207      -4.6013      0.00000
    208      -3.9897      0.00000
```

The potential at each atom's core, in eV, is compared with that at the same site of the crystal. The atoms marked as inner give the shift between the two zeros, and the others show how far the face's influence reaches.

| Atom | Height (Å) | In the slab | In the crystal | Shift | Inner |
| --- | --- | --- | --- | --- | --- |
| F 1 | −5.24 | −126.251 | −121.236 | −5.015 |  |
| F 2 | −4.23 | −126.673 | −121.574 | −5.099 |  |
| F 4 | −4.19 | −126.307 | −121.062 | −5.245 |  |
| F 3 | −4.14 | −126.340 | −121.241 | −5.099 |  |
| F 5 | −4.13 | −126.332 | −121.115 | −5.218 |  |
| Sb 41 | −3.65 | −97.890 | −92.729 | −5.161 |  |
| F 6 | −3.20 | −126.560 | −121.356 | −5.204 |  |
| F 7 | −3.13 | −126.619 | −121.510 | −5.109 |  |
| F 8 | −3.12 | −127.046 | −121.859 | −5.187 |  |
| F 9 | −3.04 | −127.559 | −122.368 | −5.191 |  |
| F 10 | −2.99 | −127.572 | −122.371 | −5.201 |  |
| Ta 42 | −2.48 | −106.448 | −101.306 | −5.142 |  |
| Bi 43 | −2.48 | −72.061 | −66.868 | −5.194 |  |
| F 11 | −1.92 | −127.409 | −122.228 | −5.180 | yes |
| F 12 | −1.91 | −127.469 | −122.277 | −5.192 | yes |
| F 13 | −1.89 | −126.482 | −121.263 | −5.219 | yes |
| F 14 | −1.89 | −127.131 | −121.933 | −5.198 | yes |
| F 15 | −1.78 | −126.552 | −121.301 | −5.251 | yes |
| Bi 44 | −1.26 | −71.993 | −66.802 | −5.191 | yes |
| F 16 | −0.82 | −126.416 | −121.239 | −5.176 | yes |
| F 17 | −0.79 | −126.530 | −121.304 | −5.226 | yes |
| F 18 | −0.76 | −126.472 | −121.249 | −5.222 | yes |
| F 19 | −0.74 | −126.788 | −121.573 | −5.215 | yes |
| F 20 | −0.52 | −126.714 | −121.455 | −5.259 | yes |
| F 21 | 0.44 | −126.785 | −121.548 | −5.237 | yes |
| F 22 | 0.60 | −126.723 | −121.426 | −5.297 | yes |
| F 23 | 0.60 | −126.722 | −121.433 | −5.288 | yes |
| F 24 | 0.62 | −126.484 | −121.202 | −5.282 | yes |
| F 25 | 0.65 | −126.471 | −121.194 | −5.277 | yes |
| Bi 45 | 1.14 | −71.987 | −66.710 | −5.276 | yes |
| F 26 | 1.68 | −126.534 | −121.203 | −5.331 | yes |
| F 27 | 1.70 | −126.538 | −121.213 | −5.325 | yes |
| F 28 | 1.73 | −126.842 | −121.478 | −5.364 | yes |
| F 29 | 1.81 | −127.441 | −122.143 | −5.298 | yes |
| F 30 | 1.83 | −127.443 | −122.143 | −5.300 | yes |
| Bi 46 | 2.37 | −72.002 | −66.719 | −5.283 |  |
| Bi 47 | 2.37 | −72.000 | −66.713 | −5.287 |  |
| F 31 | 2.92 | −127.462 | −122.157 | −5.305 |  |
| F 32 | 2.94 | −127.470 | −122.157 | −5.313 |  |
| F 33 | 3.00 | −126.675 | −121.420 | −5.256 |  |
| F 34 | 3.06 | −126.513 | −121.215 | −5.299 |  |
| F 35 | 3.06 | −126.509 | −121.211 | −5.298 |  |
| Bi 48 | 3.59 | −72.032 | −66.741 | −5.291 |  |
| F 36 | 4.10 | −126.536 | −121.214 | −5.322 |  |
| F 38 | 4.14 | −126.619 | −121.410 | −5.210 |  |
| F 37 | 4.14 | −126.545 | −121.234 | −5.311 |  |
| F 39 | 4.15 | −126.615 | −121.412 | −5.203 |  |
| F 40 | 5.26 | −126.659 | −121.465 | −5.194 |  |

The 22 inner atoms' mean shift is −5.255 eV, with a scatter of 0.025 about a slope that, if it went on, would drop 0.18 eV from the middle to a side.

So the crystal's valence top lies at −2.515 + (−5.255) = −7.770 eV on the slab's zero. The ionisation energy is 3.246 − (−7.770) = 11.016 eV, as the mean of 11.13 below and 10.90 above. The electron affinity is that less the gap, 11.016 − 2.571 = 8.445 eV.

At each point of the relaxation the driver returned the mean vacuum level and the held cores' mean potential, in eV.

| Point | Vacuum | Cores | Difference |
| --- | --- | --- | --- |
| 1 | 3.254 | −121.821 | 125.075 |
| 2 | 3.246 | −121.815 | 125.061 |

For both energies the error in eV is 0.025 for the inner cores' scatter, 0.178 for the field inside and 0.014 for the last step of the relaxation, which combine as √(0.025² + 0.178² + 0.014²) = 0.180. The slab's highest filled level lies 0.04 eV below the crystal's valence top. Within the atoms' spheres it is 99% F p, with 67% on the 46% of the atoms that lie within 2.5 Å of the outermost. The slab's lowest empty level lies 0.11 eV above the crystal's conduction bottom. Within the atoms' spheres it is 56% F p, 34% Bi s and 4% F s, with 39% on the 46% of the atoms that lie within 2.5 Å of the outermost.

These are the states per eV and atom near the edges, by slices of height in Å. Energies are in eV from the crystal's valence top.

| Energy | −5.3 to −3.2 | −3.2 to −1.1 | −1.1 to 1.1 | 1.1 to 3.2 | 3.2 to 5.3 |
| --- | --- | --- | --- | --- | --- |
| −2.44 | 0.464 | 0.646 | 0.462 | 0.685 | 0.450 |
| −2.24 | 0.680 | 0.904 | 0.573 | 0.784 | 0.505 |
| −2.04 | 0.663 | 1.003 | 0.570 | 0.865 | 0.654 |
| −1.84 | 0.494 | 0.777 | 0.505 | 0.903 | 0.629 |
| −1.64 | 0.774 | 1.144 | 0.653 | 0.962 | 0.609 |
| −1.44 | 0.859 | 1.093 | 0.993 | 1.211 | 0.922 |
| −1.24 | 0.980 | 1.056 | 1.345 | 1.142 | 1.079 |
| −1.04 | 1.353 | 1.249 | 1.763 | 1.498 | 1.803 |
| −0.84 | 1.978 | 1.268 | 1.946 | 1.529 | 2.570 |
| −0.64 | 2.740 | 1.507 | 2.090 | 1.388 | 2.661 |
| −0.44 | 2.612 | 1.747 | 2.516 | 1.613 | 2.863 |
| −0.24 | 1.914 | 1.467 | 3.022 | 1.940 | 2.171 |
| −0.04 | 1.204 | 0.590 | 0.992 | 0.724 | 0.534 |
| 0.16 | 0.098 | 0.034 | 0.032 | 0.022 | 0.013 |
| 0.36 | 0.000 | 0.000 | 0.000 | 0.000 | 0.000 |
| 0.56 | 0.000 | 0.000 | 0.000 | 0.000 | 0.000 |
| 0.76 | 0.000 | 0.000 | 0.000 | 0.000 | 0.000 |
| 0.96 | 0.000 | 0.000 | 0.000 | 0.000 | 0.000 |
| 1.16 | 0.000 | 0.000 | 0.000 | 0.000 | 0.000 |
| 1.36 | 0.000 | 0.000 | 0.000 | 0.000 | 0.000 |
| 1.56 | 0.000 | 0.000 | 0.000 | 0.000 | 0.000 |
| 1.76 | 0.000 | 0.000 | 0.000 | 0.000 | 0.000 |
| 1.96 | 0.000 | 0.000 | 0.000 | 0.000 | 0.000 |
| 2.16 | 0.000 | 0.000 | 0.000 | 0.000 | 0.000 |
| 2.36 | 0.000 | 0.000 | 0.000 | 0.000 | 0.000 |
| 2.56 | 0.001 | 0.003 | 0.011 | 0.019 | 0.020 |
| 2.76 | 0.006 | 0.016 | 0.092 | 0.159 | 0.161 |
| 2.96 | 0.013 | 0.029 | 0.114 | 0.188 | 0.191 |
| 3.16 | 0.157 | 0.272 | 0.168 | 0.038 | 0.032 |
| 3.36 | 0.081 | 0.140 | 0.086 | 0.020 | 0.016 |
| 3.56 | 0.004 | 0.015 | 0.138 | 0.307 | 0.256 |
| 3.76 | 0.028 | 0.082 | 0.275 | 0.513 | 0.446 |
| 3.96 | 0.132 | 0.346 | 0.258 | 0.092 | 0.073 |
| 4.16 | 0.023 | 0.062 | 0.076 | 0.093 | 0.071 |
| 4.36 | 0.001 | 0.007 | 0.145 | 0.346 | 0.272 |
| 4.56 | 0.000 | 0.001 | 0.018 | 0.042 | 0.033 |
| 4.76 | 0.000 | 0.000 | 0.000 | 0.000 | 0.000 |
| 4.96 | 0.000 | 0.000 | 0.000 | 0.000 | 0.000 |

#### F1-6

It stands for 22% of the weight at 300 K. For its crystal VASP printed:

```
 average (electrostatic) potential at core
       1-122.1716       2-122.3302       3-121.2715       4-121.2446       5-121.4375
       6-121.5478       7-121.0918       8-121.2241       9-121.1131      10-121.1216
      11-121.7751      12-121.7629      13-121.1918      14-121.2217      15-121.4184
      16-121.5385      17-121.2755      18-122.1208      19-121.0845      20-122.1410
      21-121.3198      22-121.2460      23-122.1845      24-122.2493      25-121.5102
      26-121.4832      27-121.4488      28-121.5510      29-121.5487      30-121.5509
      31-121.3353      32-121.2785      33-121.4655      34-121.2869      35-121.4785
      36-121.2491      37-122.3374      38-121.2549      39-122.2475      40-121.1665
      41 -92.7161      42-101.1917      43 -66.7124      44 -66.7462      45 -66.7465
      46 -66.8003      47 -66.8383      48 -66.8412

 k-point     4 :       0.3333    0.3333    0.0000
  band No.  band energies     occupation 
    203      -2.6005      2.00000
    204      -2.5703      2.00000
    205      -2.5370      2.00000
    206       0.4316      0.00000
    207       0.6713      0.00000
    208       0.9946      0.00000

 k-point     1 :       0.0000    0.0000    0.0000
  band No.  band energies     occupation 
    203      -2.5970      2.00000
    204      -2.5488      2.00000
    205      -2.5434      2.00000
    206       0.0858      0.00000
    207       0.6290      0.00000
    208       1.1315      0.00000
```

With the k-points of its band structure as well, its valence top is −2.537 eV, and its gap is 2.623 eV.

##### The (001) face of F1-6

The slab has 48 atoms in 1 repeat of the crystal, and as cut is 10.6 Å thick. No thicker one was run in DFT.

This is VASP's electrostatic energy of an electron, averaged over planes, on the slab's own zero. Each pair is a height above the slab's middle in Å and the energy in eV.

```
−12.24 3.143; −11.74 3.143; −11.24 3.143; −10.74 3.143; −10.24 3.142; −9.74 3.142; −9.24 3.141; −8.74 3.141; −8.24 3.140; −7.74 3.139; −7.24 3.137; −6.74 3.131; −6.24 3.093; −5.74 2.727; −5.24 1.568; −4.74 1.444; −4.24 −3.763; −3.74 −3.312; −3.24 −7.017; −2.74 −8.946; −2.24 −6.877; −1.74 −9.658; −1.24 −3.267; −0.74 −5.593; −0.24 −1.716; 0.26 −0.901; 0.76 −5.670; 1.26 −3.038; 1.76 −8.979; 2.26 −6.504; 2.76 −7.204; 3.26 −8.657; 3.76 −3.700; 4.26 −4.077; 4.76 1.359; 5.26 1.764; 5.76 3.015; 6.26 3.314; 6.76 3.346; 7.26 3.351; 7.76 3.351; 8.26 3.352; 8.76 3.352; 9.26 3.352; 9.76 3.352; 10.26 3.353; 10.76 3.353; 11.26 3.353; 11.76 3.353; 12.26 3.353
```

The vacuum level, read 1.5 Å from the cell's edge, is 3.143 eV below the slab and 3.353 above it. It changes by 0.000 eV over the next 0.7 Å inward.

VASP printed the potential at each atom's core, and the levels at the k-points of the slab's highest filled one and its lowest empty one:

```
 average (electrostatic) potential at core
       1-126.6537       2-126.6480       3-126.5223       4-126.5436       5-126.3286
       6-126.5525       7-126.6753       8-127.0491       9-127.4946      10-127.4348
      11-127.4122      12-127.4719      13-127.0799      14-126.8352      15-126.5660
      16-126.3935      17-126.5116      18-126.7484      19-126.4490      20-126.7689
      21-126.7274      22-126.7517      23-126.7490      24-126.5043      25-126.4898
      26-126.5219      27-126.5229      28-126.4795      29-127.4331      30-127.4382
      31-127.5473      32-127.5441      33-126.6181      34-126.5318      35-126.5120
      36-126.3242      37-126.3220      38-126.6455      39-126.6381      40-126.2591
      41 -97.8898      42-106.4405      43 -72.0315      44 -72.0388      45 -71.9904
      46 -71.9881      47 -72.0257      48 -72.0266

 k-point     4 :       0.3333    0.3333    0.0000
  band No.  band energies     occupation 
    203      -7.8748      2.00000
    204      -7.8255      2.00000
    205      -7.7981      2.00000
    206      -4.6948      0.00000
    207      -4.5826      0.00000
    208      -4.1729      0.00000

 k-point     1 :       0.0000    0.0000    0.0000
  band No.  band energies     occupation 
    203      -7.8814      2.00000
    204      -7.8181      2.00000
    205      -7.8075      2.00000
    206      -4.9869      0.00000
    207      -4.6862      0.00000
    208      -4.0314      0.00000
```

The potential at each atom's core, in eV, is compared with that at the same site of the crystal. The atoms marked as inner give the shift between the two zeros, and the others show how far the face's influence reaches.

| Atom | Height (Å) | In the slab | In the crystal | Shift | Inner |
| --- | --- | --- | --- | --- | --- |
| F 1 | −5.26 | −126.654 | −121.478 | −5.175 |  |
| F 3 | −4.16 | −126.522 | −121.192 | −5.331 |  |
| F 2 | −4.13 | −126.648 | −121.438 | −5.210 |  |
| F 4 | −4.09 | −126.544 | −121.255 | −5.289 |  |
| F 5 | −4.04 | −126.329 | −121.113 | −5.215 |  |
| Bi 43 | −3.59 | −72.031 | −66.746 | −5.285 |  |
| F 6 | −3.09 | −126.552 | −121.245 | −5.308 |  |
| F 7 | −3.01 | −126.675 | −121.418 | −5.257 |  |
| F 8 | −2.98 | −127.049 | −121.763 | −5.286 |  |
| F 9 | −2.95 | −127.495 | −122.184 | −5.310 |  |
| F 10 | −2.89 | −127.435 | −122.141 | −5.294 |  |
| Bi 44 | −2.38 | −72.039 | −66.746 | −5.293 |  |
| Ta 42 | −2.37 | −106.441 | −101.192 | −5.249 |  |
| F 11 | −1.83 | −127.412 | −122.121 | −5.291 | yes |
| F 12 | −1.82 | −127.472 | −122.172 | −5.300 | yes |
| F 13 | −1.77 | −127.080 | −121.775 | −5.305 | yes |
| F 14 | −1.73 | −126.835 | −121.483 | −5.352 | yes |
| F 15 | −1.69 | −126.566 | −121.246 | −5.320 | yes |
| Bi 45 | −1.15 | −71.990 | −66.712 | −5.278 | yes |
| F 16 | −0.69 | −126.394 | −121.122 | −5.272 | yes |
| F 17 | −0.67 | −126.512 | −121.224 | −5.287 | yes |
| F 18 | −0.63 | −126.748 | −121.449 | −5.300 | yes |
| F 19 | −0.62 | −126.449 | −121.166 | −5.282 | yes |
| F 20 | −0.43 | −126.769 | −121.538 | −5.230 | yes |
| F 21 | 0.52 | −126.727 | −121.466 | −5.262 | yes |
| F 22 | 0.72 | −126.752 | −121.549 | −5.203 | yes |
| F 23 | 0.73 | −126.749 | −121.548 | −5.201 | yes |
| F 24 | 0.76 | −126.504 | −121.287 | −5.217 | yes |
| F 25 | 0.78 | −126.490 | −121.275 | −5.214 | yes |
| Bi 46 | 1.25 | −71.988 | −66.800 | −5.188 | yes |
| F 26 | 1.77 | −126.522 | −121.272 | −5.250 | yes |
| F 27 | 1.79 | −126.523 | −121.278 | −5.244 | yes |
| F 28 | 1.88 | −126.480 | −121.249 | −5.230 | yes |
| F 29 | 1.91 | −127.433 | −122.249 | −5.184 | yes |
| F 30 | 1.92 | −127.438 | −122.248 | −5.191 | yes |
| Bi 47 | 2.47 | −72.026 | −66.838 | −5.187 |  |
| Bi 48 | 2.47 | −72.027 | −66.841 | −5.185 |  |
| F 31 | 3.02 | −127.547 | −122.337 | −5.210 |  |
| F 32 | 3.04 | −127.544 | −122.330 | −5.214 |  |
| F 33 | 3.13 | −126.618 | −121.510 | −5.108 |  |
| F 34 | 3.17 | −126.532 | −121.335 | −5.197 |  |
| F 35 | 3.19 | −126.512 | −121.320 | −5.192 |  |
| Sb 41 | 3.65 | −97.890 | −92.716 | −5.174 |  |
| F 36 | 4.12 | −126.324 | −121.092 | −5.232 |  |
| F 37 | 4.16 | −126.322 | −121.085 | −5.237 |  |
| F 39 | 4.25 | −126.638 | −121.551 | −5.087 |  |
| F 38 | 4.25 | −126.645 | −121.551 | −5.094 |  |
| F 40 | 5.25 | −126.259 | −121.222 | −5.037 |  |

The 22 inner atoms' mean shift is −5.255 eV, with a scatter of 0.026 about a slope that, if it went on, would drop 0.15 eV from the middle to a side.

So the crystal's valence top lies at −2.537 + (−5.255) = −7.792 eV on the slab's zero. The ionisation energy is 3.248 − (−7.792) = 11.040 eV, as the mean of 10.93 below and 11.14 above. The electron affinity is that less the gap, 11.040 − 2.623 = 8.417 eV.

At each point of the relaxation the driver returned the mean vacuum level and the held cores' mean potential, in eV.

| Point | Vacuum | Cores | Difference |
| --- | --- | --- | --- |
| 1 | 3.267 | −121.839 | 125.106 |
| 2 | 3.248 | −121.811 | 125.059 |

For both energies the error in eV is 0.026 for the inner cores' scatter, 0.153 for the field inside and 0.047 for the last step of the relaxation, which combine as √(0.026² + 0.153² + 0.047²) = 0.162. The slab's highest filled level lies 0.01 eV below the crystal's valence top. Within the atoms' spheres it is 99% F p, with 67% on the 46% of the atoms that lie within 2.5 Å of the outermost. The slab's lowest empty level lies 0.18 eV above the crystal's conduction bottom. Within the atoms' spheres it is 55% F p, 34% Bi s and 4% F s, with 32% on the 46% of the atoms that lie within 2.5 Å of the outermost.

These are the states per eV and atom near the edges, by slices of height in Å. Energies are in eV from the crystal's valence top.

| Energy | −5.3 to −3.2 | −3.2 to −1.1 | −1.1 to 1.1 | 1.1 to 3.2 | 3.2 to 5.3 |
| --- | --- | --- | --- | --- | --- |
| −2.41 | 0.382 | 0.597 | 0.473 | 0.786 | 0.569 |
| −2.21 | 0.547 | 0.833 | 0.559 | 0.755 | 0.571 |
| −2.01 | 0.681 | 1.001 | 0.561 | 0.826 | 0.618 |
| −1.81 | 0.564 | 0.894 | 0.522 | 0.861 | 0.529 |
| −1.61 | 0.737 | 1.187 | 0.662 | 0.867 | 0.585 |
| −1.41 | 0.932 | 1.208 | 1.017 | 1.165 | 0.895 |
| −1.21 | 0.983 | 1.051 | 1.363 | 1.177 | 1.079 |
| −1.01 | 1.620 | 1.282 | 1.738 | 1.464 | 1.620 |
| −0.81 | 2.556 | 1.357 | 1.922 | 1.427 | 2.032 |
| −0.61 | 2.969 | 1.545 | 2.118 | 1.328 | 2.470 |
| −0.41 | 3.080 | 1.677 | 2.543 | 1.688 | 2.549 |
| −0.21 | 1.728 | 1.471 | 2.972 | 1.924 | 2.153 |
| −0.01 | 0.178 | 0.286 | 0.932 | 0.984 | 1.441 |
| 0.19 | 0.002 | 0.006 | 0.027 | 0.048 | 0.109 |
| 0.39 | 0.000 | 0.000 | 0.000 | 0.000 | 0.000 |
| 0.59 | 0.000 | 0.000 | 0.000 | 0.000 | 0.000 |
| 0.79 | 0.000 | 0.000 | 0.000 | 0.000 | 0.000 |
| 0.99 | 0.000 | 0.000 | 0.000 | 0.000 | 0.000 |
| 1.19 | 0.000 | 0.000 | 0.000 | 0.000 | 0.000 |
| 1.39 | 0.000 | 0.000 | 0.000 | 0.000 | 0.000 |
| 1.59 | 0.000 | 0.000 | 0.000 | 0.000 | 0.000 |
| 1.79 | 0.000 | 0.000 | 0.000 | 0.000 | 0.000 |
| 1.99 | 0.000 | 0.000 | 0.000 | 0.000 | 0.000 |
| 2.19 | 0.000 | 0.000 | 0.000 | 0.000 | 0.000 |
| 2.39 | 0.000 | 0.000 | 0.000 | 0.000 | 0.000 |
| 2.59 | 0.001 | 0.001 | 0.002 | 0.003 | 0.002 |
| 2.79 | 0.022 | 0.024 | 0.043 | 0.052 | 0.033 |
| 2.99 | 0.126 | 0.134 | 0.195 | 0.221 | 0.134 |
| 3.19 | 0.244 | 0.243 | 0.209 | 0.169 | 0.099 |
| 3.39 | 0.031 | 0.030 | 0.026 | 0.030 | 0.018 |
| 3.59 | 0.204 | 0.155 | 0.191 | 0.322 | 0.201 |
| 3.79 | 0.237 | 0.180 | 0.182 | 0.212 | 0.129 |
| 3.99 | 0.117 | 0.141 | 0.174 | 0.188 | 0.071 |
| 4.19 | 0.250 | 0.316 | 0.320 | 0.299 | 0.108 |
| 4.39 | 0.025 | 0.031 | 0.021 | 0.012 | 0.004 |
| 4.59 | 0.000 | 0.000 | 0.000 | 0.000 | 0.000 |
| 4.79 | 0.000 | 0.000 | 0.000 | 0.000 | 0.000 |
| 4.99 | 0.000 | 0.000 | 0.000 | 0.000 | 0.000 |

Over the lowest such faces of the orderings F1-3, F1-1 and F1-6, which stand for 87% of the weight at 300 K, the ionisation energy averages 12.25 eV with a spread of 0.01, and the affinity 8.25 eV with a spread of 0.01, with the same correction from HSE06 for each. The weighted means are (0.364 × 12.251 + 0.282 × 12.246 + 0.222 × 12.270)/0.868 = 12.254 and (0.364 × 8.244 + 0.282 × 8.274 + 0.222 × 8.246)/0.868 = 8.254 eV.

### Wall times

VASP, r²SCAN+rVV10: the crystal of 48 atoms on a 3×3×3 mesh took 22 minutes on a machine with 16 CPU cores. VASP, HSE06 and r²SCAN+rVV10 together: the crystal of 48 atoms on a 2×2×1 mesh took 28 minutes on a machine with 60 CPU cores. VASP, HSE06 and r²SCAN+rVV10 together: the thin slab of 48 atoms on a 1×1×1 mesh took 19 minutes on half of a machine with 60 CPU cores.

### Result

On (001), the lowest of the faces that give band edges in DFT, the ionisation energy is 12.25 ± 0.13 eV and the electron affinity 8.24 ± 0.13 eV in the HSE06-shifted levels, with a gap of 4.01 eV. These are the means of its two unlike sides. The error in eV is 0.024 for the inner cores' scatter, 0.112 for the field inside, 0.034 for the last step of the relaxation, 0.000 for the mesh and 0.046 for the hybrid's shift, which combine as √(0.024² + 0.112² + 0.034² + 0.000² + 0.046²) = 0.128, and leaves out the functional's own. In r²SCAN+rVV10 they are 11.02 and 8.42 eV, which shows how much the functional matters.

By the Schottky–Mott rule, which ignores the interface's own states, the barrier for electrons from Al is none, and that for holes from Pt is 6.42 eV. Water's redox levels weren't simulated, so nothing is claimed about splitting it.

### Limits

The faces are clean and in vacuum. Water, adsorbates or another termination add dipoles, which would move these levels. Spin–orbit coupling is left out, and would move an edge that lies on a heavy element.

## Adsorption of small molecules on TaBi₆SbF₄₀, polymorph F1

### Set-up

The slabs are cut from F1-3, the ordering of polymorph F1 that stands for the most weight at 300 K, 36%. Its indices are those of the surface energies.

The adsorption energy is E = E_both − E_slab − E_molecule, which is negative where the molecule binds. It bears on how the crystal takes to air, and on its use as a sensor or a catalyst.

The face is (0 0 −1), on its best cut. It is the upper side of the (001) slab, whose other side differs and isn't searched. It is in a slab of 48 atoms whose surface cell is 8.56 by 8.56 Å at 67.3°, with one molecule in it. The sites are searched in PET-MAD, an open machine-learned potential trained on r²SCAN, with the D3 dispersion correction added. In each try the molecule is turned at random, lowered at a random place until it touches, and relaxed together with 18 of the slab's atoms. Those over 4 Å under the top are held. Water is also started split, as OH and H. A molecule counts as split if its own bonds have changed. After each try the molecule is taken away and the face relaxed again. If that lies over 0.05 eV under the clean face, the molecule has also set off a change of the face, and E_slab is the changed face's energy. A try doesn't count if it gains over 6 eV, if it only swaps an H with the slab, or if the molecule or a piece of it ends over 4.5 Å from the slab.

### The search

PET-MAD returned −232.8419 eV for the clean slab, and the following for the molecules alone.

| Molecule | Energy (eV) | Bonds (Å) |
| --- | --- | --- |
| H₂O | −15.3019 | O–H 0.96, O–H 0.96 |
| CO₂ | −24.7570 | C–O 1.16, C–O 1.16 |
| CO | −16.0395 | O–C 1.13 |
| NH₃ | −20.7768 | N–H 1.01, N–H 1.01, N–H 1.01 |

#### H₂O

The contacts are the shortest distance from each of the molecule's elements to the slab, and name the molecule's atom first. The height is its mean above the face's outermost atom.

| Started | Ended | Energy (eV) | E_slab (eV) | Adsorption energy (eV) | Its bonds (Å) | Closest contacts (Å) | Height (Å) | Face's largest move (Å) | Counts |
| --- | --- | --- | --- | --- | --- | --- | --- | --- | --- |
| split | whole | −249.1558 | −232.8419 | −1.012 | O–H 0.97, O–H 0.97 | H–F 1.78, O–Bi 2.27 | −0.78 | 1.15 | yes |
| whole | whole | −249.1551 | −232.8419 | −1.011 | O–H 0.97, O–H 0.97 | H–F 1.85, O–Bi 2.28 | −0.75 | 1.05 | yes |
| whole | whole | −249.1476 | −232.8419 | −1.004 | O–H 0.97, O–H 0.97 | H–F 1.91, O–Bi 2.29 | −0.73 | 1.06 | yes |
| whole | whole | −248.5796 | −232.8419 | −0.436 | O–H 0.96, O–H 0.96 | H–F 2.09, O–F 3.03 | 0.32 | 0.13 | yes |
| whole | whole | −248.5781 | −232.8419 | −0.434 | O–H 0.96, O–H 0.96 | H–F 2.16, O–F 3.00 | 0.44 | 0.18 | yes |
| whole | whole | −248.5764 | −232.8419 | −0.433 | O–H 0.96, O–H 0.96 | H–F 2.16, O–F 2.75 | 0.37 | 0.08 | yes |
| whole | whole | −248.5755 | −232.8419 | −0.432 | O–H 0.96, O–H 0.96 | H–F 2.59, O–F 3.39 | 2.83 | 0.11 | yes |
| split | whole | −248.5748 | −232.8419 | −0.431 | O–H 0.96, O–H 0.96 | H–F 2.10, O–F 2.73 | −0.57 | 0.19 | yes |
| whole | whole | −248.5674 | −232.8419 | −0.424 | O–H 0.96, O–H 0.96 | H–F 2.40, O–F 3.10 | 0.59 | 0.13 | yes |
| whole | whole | −248.5658 | −232.8419 | −0.422 | O–H 0.96, O–H 0.97 | H–F 2.00, O–F 2.92 | 0.09 | 0.11 | yes |
| whole | whole | −248.5657 | −232.8419 | −0.422 | O–H 0.96, O–H 0.96 | H–F 2.29, O–F 3.21 | 2.29 | 0.09 | yes |
| whole | whole | −248.5587 | −232.8419 | −0.415 | O–H 0.96, O–H 0.97 | H–F 1.93, O–F 2.84 | 0.30 | 0.12 | yes |
| whole | whole | −248.5540 | −232.8419 | −0.410 | O–H 0.96, O–H 0.96 | H–F 2.43, O–F 3.24 | 1.01 | 0.11 | yes |
| whole | whole | −248.5436 | −232.8419 | −0.400 | O–H 0.96, O–H 0.96 | H–F 2.49, O–F 3.00 | 1.41 | 0.11 | yes |
| whole | whole | −248.5418 | −232.8419 | −0.398 | O–H 0.96, O–H 0.96 | H–F 2.39, O–F 3.04 | 1.52 | 0.09 | yes |
| whole | whole | −248.5284 | −232.8419 | −0.385 | O–H 0.96, O–H 0.96 | H–F 2.06, O–F 3.02 | 1.25 | 0.09 | yes |
| split | split | −248.4983 | −232.8419 | −0.354 | O–H 0.99 | H–F 0.97, O–F 1.42 | −0.79 | 2.98 | yes |
| split | split | −248.4033 | −232.8419 | −0.259 | O–H 1.00 | H–F 0.96, O–F 1.45 | −1.37 | 1.72 | yes |
| split | split | −248.3051 | −232.8419 | −0.161 | O–H 0.98 | H–F 0.96, O–F 1.43 | −0.48 | 1.31 | yes |
| split | split | −248.2278 | −232.8419 | −0.084 | O–H 0.98 | H–F 1.05, O–Bi 2.08 | −3.15 | 2.40 | yes |
| split | split | −248.0890 | −232.8419 | 0.055 | O–H 0.99 | H–F 0.96, O–F 1.42 | −0.12 | 2.39 | yes |
| split | split | −248.0749 | −232.8419 | 0.069 | O–H 0.98 | H–F 1.02, O–F 1.41 | −1.45 | 4.21 | yes |
| split | split | −247.7911 | −232.8419 | 0.353 | O–H 0.98 | H–F 1.07, O–Bi 2.04 | −2.10 | 2.01 | yes |
| split | split | −247.7036 | −232.8419 | 0.440 | O–H 0.98 | H–F 1.00, O–F 1.43 | −1.23 | 1.69 | yes |
| split | split | −247.6682 | −232.8419 | 0.476 | O–H 0.97 | H–F 1.02, O–Bi 2.02 | −0.65 | 1.25 | yes |
| split | split | −247.6540 | −232.8419 | 0.490 | O–H 0.97 | H–F 0.98, O–Bi 2.06 | −2.05 | 1.32 | yes |
| split | split | −247.3125 | −232.8419 | 0.831 | O–H 1.01 | H–F 0.96, O–F 1.42 | −1.78 | 2.86 | yes |
| split | split | −246.9221 | −232.8419 | 1.222 | O–H 1.00 | H–F 0.95, O–F 1.50 | −1.34 | 1.75 | yes |

#### CO₂

| Started | Ended | Energy (eV) | E_slab (eV) | Adsorption energy (eV) | Its bonds (Å) | Closest contacts (Å) | Height (Å) | Face's largest move (Å) | Counts |
| --- | --- | --- | --- | --- | --- | --- | --- | --- | --- |
| whole | whole | −258.0306 | −232.8419 | −0.432 | C–O 1.16, C–O 1.16 | O–F 2.87, C–F 2.92 | 0.34 | 0.13 | yes |
| whole | whole | −258.0199 | −232.8419 | −0.421 | C–O 1.16, C–O 1.16 | O–F 3.03, C–F 3.05 | 2.62 | 0.09 | yes |
| whole | whole | −257.9987 | −232.8419 | −0.400 | C–O 1.16, C–O 1.16 | O–F 2.94, C–F 3.29 | 1.15 | 0.07 | yes |
| whole | whole | −257.9978 | −232.8419 | −0.399 | C–O 1.16, C–O 1.16 | O–F 2.92, C–F 3.23 | 1.04 | 0.10 | yes |
| whole | whole | −257.9688 | −232.8419 | −0.370 | C–O 1.16, C–O 1.16 | O–F 2.93, C–F 3.18 | 1.19 | 0.06 | yes |
| whole | whole | −257.9687 | −232.8419 | −0.370 | C–O 1.16, C–O 1.16 | O–F 3.08, C–F 3.47 | 2.43 | 0.25 | yes |
| whole | whole | −257.9626 | −232.8419 | −0.364 | C–O 1.16, C–O 1.16 | C–F 3.02, O–F 3.04 | 2.82 | 0.09 | yes |
| whole | whole | −257.9613 | −232.8419 | −0.362 | C–O 1.16, C–O 1.16 | C–F 2.85, O–F 3.05 | 1.80 | 0.07 | yes |
| whole | whole | −257.9608 | −232.8419 | −0.362 | C–O 1.16, C–O 1.16 | C–F 2.89, O–F 3.12 | 1.75 | 0.10 | yes |
| whole | whole | −257.9499 | −232.8419 | −0.351 | C–O 1.16, C–O 1.16 | C–F 3.08, O–F 3.09 | 2.37 | 0.09 | yes |
| whole | whole | −257.9425 | −232.8419 | −0.344 | C–O 1.16, C–O 1.16 | O–F 3.15, C–F 3.34 | 2.00 | 0.10 | yes |
| whole | whole | −257.9368 | −232.8419 | −0.338 | C–O 1.16, C–O 1.16 | O–F 2.89, C–F 2.96 | 0.62 | 0.10 | yes |
| whole | whole | −257.9180 | −232.8419 | −0.319 | C–O 1.16, C–O 1.16 | O–F 3.07, C–F 3.11 | 1.31 | 0.09 | yes |
| whole | whole | −257.9155 | −232.8419 | −0.317 | C–O 1.16, C–O 1.16 | C–F 2.80, O–F 2.90 | 1.48 | 0.06 | yes |

#### CO

| Started | Ended | Energy (eV) | E_slab (eV) | Adsorption energy (eV) | Its bonds (Å) | Closest contacts (Å) | Height (Å) | Face's largest move (Å) | Counts |
| --- | --- | --- | --- | --- | --- | --- | --- | --- | --- |
| whole | whole | −249.1823 | −232.8419 | −0.301 | O–C 1.12 | C–F 3.30, O–F 3.50 | 3.02 | 0.07 | yes |
| whole | whole | −249.1780 | −232.8419 | −0.297 | O–C 1.12 | C–F 3.56, O–F 3.76 | 2.82 | 0.05 | yes |
| whole | whole | −249.1705 | −232.8419 | −0.289 | O–C 1.12 | O–F 3.71, C–F 3.81 | 2.46 | 0.06 | yes |
| whole | whole | −249.1631 | −232.8419 | −0.282 | O–C 1.12 | C–F 3.04, O–F 3.19 | 2.87 | 0.05 | yes |
| whole | whole | −249.1592 | −232.8419 | −0.278 | O–C 1.13 | C–F 2.91, O–F 2.93 | 1.56 | 0.07 | yes |
| whole | whole | −249.1446 | −232.8419 | −0.263 | O–C 1.12 | C–F 3.27, O–F 3.72 | 1.81 | 0.08 | yes |
| whole | whole | −249.1398 | −232.8419 | −0.258 | O–C 1.12 | C–F 3.41, O–F 3.73 | 2.83 | 0.06 | yes |
| whole | whole | −249.1378 | −232.8419 | −0.256 | O–C 1.13 | C–F 3.07, O–F 3.49 | 1.04 | 0.11 | yes |
| whole | whole | −249.1346 | −232.8419 | −0.253 | O–C 1.13 | C–F 2.92, O–F 3.07 | 0.43 | 0.08 | yes |
| whole | whole | −249.1342 | −232.8419 | −0.253 | O–C 1.12 | C–F 2.90, O–F 3.05 | 0.42 | 0.08 | yes |
| whole | whole | −249.1328 | −232.8419 | −0.251 | O–C 1.12 | C–F 2.88, O–F 3.00 | 0.41 | 0.10 | yes |
| whole | whole | −249.1305 | −232.8419 | −0.249 | O–C 1.12 | C–F 2.82, O–F 3.08 | 1.77 | 0.06 | yes |
| whole | whole | −249.1256 | −232.8419 | −0.244 | O–C 1.13 | C–F 3.16, O–F 3.51 | 1.22 | 0.08 | yes |
| whole | whole | −249.0788 | −232.8419 | −0.197 | O–C 1.12 | C–F 2.76, O–F 2.99 | 1.50 | 0.05 | yes |

#### NH₃

| Started | Ended | Energy (eV) | E_slab (eV) | Adsorption energy (eV) | Its bonds (Å) | Closest contacts (Å) | Height (Å) | Face's largest move (Å) | Counts |
| --- | --- | --- | --- | --- | --- | --- | --- | --- | --- |
| whole | whole | −254.9688 | −232.8419 | −1.350 | N–H 1.01, N–H 1.01, N–H 1.03 | H–F 1.70, N–Bi 2.29 | −0.27 | 0.87 | yes |
| whole | whole | −254.5910 | −232.8419 | −0.972 | N–H 1.00, N–H 1.00, N–H 1.01 | H–F 2.07, N–F 2.81 | −0.11 | 0.19 | yes |
| whole | whole | −254.5804 | −232.8419 | −0.962 | N–H 1.00, N–H 1.00, N–H 1.01 | H–F 2.06, N–F 2.79 | −0.05 | 0.16 | yes |
| whole | whole | −254.5545 | −232.8419 | −0.936 | N–H 1.00, N–H 1.00, N–H 1.00 | H–F 2.25, N–F 2.42 | 0.12 | 0.25 | yes |
| whole | whole | −254.5544 | −232.8419 | −0.936 | N–H 1.00, N–H 1.00, N–H 1.00 | H–F 2.30, N–F 2.64 | 0.07 | 0.19 | yes |
| whole | whole | −254.5533 | −232.8419 | −0.935 | N–H 1.00, N–H 1.00, N–H 1.00 | H–F 2.19, N–F 2.62 | 0.11 | 0.19 | yes |
| whole | whole | −254.5506 | −232.8419 | −0.932 | N–H 1.00, N–H 1.00, N–H 1.01 | H–F 1.94, N–F 2.57 | 0.15 | 0.22 | yes |
| whole | whole | −254.5248 | −232.8419 | −0.906 | N–H 1.00, N–H 1.00, N–H 1.01 | H–F 1.87, N–F 2.38 | 0.13 | 0.30 | yes |
| whole | whole | −254.4969 | −232.8419 | −0.878 | N–H 1.00, N–H 1.00, N–H 1.01 | H–F 1.86, N–F 2.81 | 0.29 | 0.18 | yes |
| whole | whole | −254.4459 | −232.8419 | −0.827 | N–H 1.00, N–H 1.00, N–H 1.01 | H–F 2.08, N–F 2.76 | 0.30 | 0.22 | yes |
| whole | whole | −254.4385 | −232.8419 | −0.820 | N–H 1.00, N–H 1.00, N–H 1.01 | H–F 2.00, N–F 2.89 | 0.37 | 0.15 | yes |
| whole | whole | −254.3205 | −232.8419 | −0.702 | N–H 1.00, N–H 1.00, N–H 1.00 | H–F 2.37, N–F 2.53 | 1.16 | 0.23 | yes |
| whole | whole | −254.1667 | −232.8419 | −0.548 | N–H 1.01, N–H 1.01, N–H 1.01 | H–F 2.79, N–F 3.19 | 2.60 | 0.07 | yes |
| whole | whole | −254.1531 | −232.8419 | −0.534 | N–H 1.01, N–H 1.01, N–H 1.01 | H–F 2.60, N–F 3.58 | 2.56 | 0.08 | yes |

For the most strongly bound try, NH₃, E = −254.9688 − (−232.8419) − (−20.7768) = −1.350 eV. The whole search took 9 minutes on a machine with 60 CPU cores.

### The check in DFT

These lowest tries are run as they are in r²SCAN+rVV10, with a dipole correction, a 600 eV cutoff and a 2×2×1 mesh. Forces remain, since DFT relaxes nothing here and the held atoms never moved. For the clean slab VASP printed:

```
       N       E                     dE             d eps       ncg     rms          rms(c)
DAV:   1    -0.640513524510E+03   -0.64051E+03   -0.72870E+00  3472   0.290E+01    0.335E+01
DAV:   2    -0.640351979081E+03    0.16155E+00   -0.10633E+00  3984   0.115E+01    0.225E+01
DAV:   3    -0.640383209791E+03   -0.31231E-01   -0.41518E-01  4008   0.812E+00    0.323E+00
DAV:   4    -0.640357705345E+03    0.25504E-01   -0.16536E-01  4032   0.505E+00    0.988E-01
DAV:   5    -0.640358867721E+03   -0.11624E-02   -0.18762E-02  3976   0.863E-01    0.288E-01
DAV:   6    -0.640358961438E+03   -0.93717E-04   -0.15497E-03  3736   0.386E-01    0.134E-01
DAV:   7    -0.640359060820E+03   -0.99382E-04   -0.11858E-04  1732   0.175E-01    0.569E-02
DAV:   8    -0.640359151253E+03   -0.90433E-04   -0.63299E-05  1632   0.913E-02    0.943E-03
DAV:   9    -0.640359230740E+03   -0.79487E-04   -0.53759E-05  1504   0.849E-02    0.719E-03
DAV:  10    -0.640359317165E+03   -0.86425E-04   -0.42462E-05  1536   0.647E-02    0.860E-03
DAV:  11    -0.640359380780E+03   -0.63615E-04   -0.38494E-05  1528   0.778E-02    0.689E-03
DAV:  12    -0.640359408923E+03   -0.28143E-04   -0.50092E-05  1608   0.629E-02
   1 F= -.64035941E+03 E0= -.64035941E+03  d E =-.127633E-24

  FREE ENERGIE OF THE ION-ELECTRON SYSTEM (eV)
  ---------------------------------------------------
  free  energy   TOTEN  =      -640.35940892 eV

  energy  without entropy=     -640.35940892  energy(sigma->0) =     -640.35940892

 dipolmoment           0.000000      0.000000     -0.063483 electrons x Angstroem
```

With NH₃:

```
       N       E                     dE             d eps       ncg     rms          rms(c)
DAV:   1    -0.662040801216E+03   -0.66204E+03   -0.75536E+00  3496   0.292E+01    0.334E+01
DAV:   2    -0.661896896997E+03    0.14390E+00   -0.10457E+00  4072   0.112E+01    0.227E+01
DAV:   3    -0.661932334898E+03   -0.35438E-01   -0.45259E-01  4056   0.836E+00    0.411E+00
DAV:   4    -0.661901389090E+03    0.30946E-01   -0.19356E-01  4072   0.535E+00    0.109E+00
DAV:   5    -0.661903064437E+03   -0.16753E-02   -0.18734E-02  3984   0.773E-01    0.522E-01
DAV:   6    -0.661903102125E+03   -0.37688E-04   -0.13053E-03  3528   0.265E-01    0.130E-01
DAV:   7    -0.661903130879E+03   -0.28754E-04   -0.56697E-05  1656   0.135E-01
   1 F= -.66190313E+03 E0= -.66190313E+03  d E =-.609622E-53

  FREE ENERGIE OF THE ION-ELECTRON SYSTEM (eV)
  ---------------------------------------------------
  free  energy   TOTEN  =      -661.90313088 eV

  energy  without entropy=     -661.90313088  energy(sigma->0) =     -661.90313088

 dipolmoment           0.000000      0.000000     -0.599046 electrons x Angstroem

 POSITION                                       TOTAL-FORCE (eV/Angst)
 -----------------------------------------------------------------------------------
      3.79834      0.79533     17.37136         0.008857      0.014065     -0.018753
      6.72402      7.66148     18.61365        -0.060736     -0.054644      0.071783
      4.84321      0.65812     18.65995         0.039011      0.042351      0.054592
      4.18277      0.15698     18.07727        -0.035725      0.081005      0.035858
      2.90490      2.07143      7.73958         0.003548     -0.022709      0.049055
      3.76310      5.54439      8.74593         0.041918      0.022163      0.015772
      7.91858      2.61300      8.74860        -0.036203     -0.026564      0.000218
      5.22555      1.13238      8.80327        -0.058763     -0.017093      0.064352
      6.17588      7.46368      8.79897         0.030464      0.040562      0.062355
     11.09938      7.86553      9.77607        -0.008820     -0.025031      0.027098
      6.25228      4.64131      9.77659         0.037431     -0.005158      0.023983
      8.70964      6.20298      9.85508        -0.009498      0.009247     -0.038517
      3.77565      3.12542      9.97468        -0.011676     -0.074103     -0.011890
      1.58528      1.66455      9.97027         0.072267     -0.016713     -0.012682
      2.43132      5.24283     11.07732        -0.092063     -0.005714      0.064562
      8.71287      3.72258     11.07851         0.041438      0.085813      0.062371
      3.77924      0.74544     11.09211         0.027339     -0.043806     -0.184051
      6.24141      2.24242     11.19595         0.000920     -0.001329     -0.052681
      4.74925      6.95190     11.19625         0.007941     -0.001150     -0.056639
      9.63496      7.54783     12.21737        -0.002681      0.029710      0.040301
      7.10924      5.86439     12.21794        -0.029208      0.015209      0.039685
      4.73003      4.26038     12.25273         0.027166      0.073255     -0.035365
      8.73034      1.22312     12.25359        -0.067174      0.000069     -0.028723
      2.42957      2.77247     12.56778         0.136579     -0.203083      0.286853
      9.56108      4.92264     13.42845        -0.069281      0.099429     -0.126795
      3.35365      6.36567     13.59005         0.119867      0.055607      0.183801
      7.31875      3.30529     13.59095        -0.082402     -0.086749      0.204313
      4.76427      1.77303     13.64222        -0.015057     -0.079413      0.158178
      2.45015      0.23366     13.64234         0.083910     -0.033918      0.152241
      5.74261      5.33428     14.78108        -0.069748      0.030499      0.015569
      7.33206      0.70316     14.77503         0.026749      0.091746      0.030205
      8.05960      7.16585     15.20732        -0.001122      0.020400      0.042998
      1.09309      2.32089     14.74946        -0.013552     -0.009218     -0.024476
      3.34640      3.83341     14.75663         0.026115      0.001786     -0.031039
      3.21042      1.59836     15.98724         0.020873     -0.026377     -0.074192
     10.42793      5.83406     15.81398         0.151982      0.013424     -0.039593
      8.39478      4.46623     15.82400        -0.071175     -0.132870     -0.049695
      4.36914      7.59585     16.13848         0.011625     -0.046896     -0.065500
      5.79996      2.83401     16.14040         0.014447     -0.017987     -0.050954
      9.98517      7.78089     17.38340        -0.043560     -0.004046     -0.058263
      6.77074      5.63948     17.38067         0.013844      0.029809     -0.030179
      4.02024      4.97761     17.17436         0.027552      0.025412     -0.127914
      8.35228      2.14791     17.17229        -0.035291     -0.020594     -0.134852
      9.32016      5.31545     18.44654        -0.050273      0.042413     -0.146581
      3.43725      1.26328      9.32396         0.009454     -0.007232      0.031173
      3.00031      1.91575     14.13066        -0.156449      0.275704     -0.654624
      8.02373      1.77691     10.51112        -0.049347     -0.030892      0.000149
      4.49261      5.12803     10.51055         0.027976      0.035140      0.004596
      9.01355      5.74360     11.73204         0.049602     -0.068892      0.010592
      3.92800      5.81192     15.39135        -0.165341     -0.081498      0.095701
      7.61512      2.55790     15.39066         0.102611      0.126829      0.099452
      8.58895      6.39280     16.95227         0.073660     -0.117968      0.126152
 -----------------------------------------------------------------------------------
    total drift:                                0.005652     -0.001784      0.019221
```

For NH₃ alone:

```
  FREE ENERGIE OF THE ION-ELECTRON SYSTEM (eV)
  ---------------------------------------------------
  free  energy   TOTEN  =       -20.19720939 eV

  energy  without entropy=      -20.19720939  energy(sigma->0) =      -20.19720939
```

So E = −661.9031 − (−640.3594) − (−20.1972) = −1.347 eV, against PET-MAD's −1.350. The largest force on the molecule's atoms is 0.11 eV/Å.

With H₂O:

```
       N       E                     dE             d eps       ncg     rms          rms(c)
DAV:   1    -0.656476500455E+03   -0.65648E+03   -0.75012E+00  3488   0.295E+01    0.333E+01
DAV:   2    -0.656316826002E+03    0.15967E+00   -0.10998E+00  4088   0.117E+01    0.225E+01
DAV:   3    -0.656352646689E+03   -0.35821E-01   -0.45575E-01  4048   0.837E+00    0.366E+00
DAV:   4    -0.656322391892E+03    0.30255E-01   -0.19115E-01  4088   0.541E+00    0.103E+00
DAV:   5    -0.656323958630E+03   -0.15667E-02   -0.18839E-02  3936   0.789E-01    0.432E-01
DAV:   6    -0.656324013851E+03   -0.55222E-04   -0.12686E-03  3240   0.296E-01    0.123E-01
DAV:   7    -0.656324110833E+03   -0.96981E-04   -0.11547E-04  1752   0.142E-01    0.487E-02
DAV:   8    -0.656324189295E+03   -0.78463E-04   -0.82588E-05  1744   0.984E-02    0.891E-03
DAV:   9    -0.656324288360E+03   -0.99064E-04   -0.51963E-05  1504   0.750E-02    0.806E-03
DAV:  10    -0.656324354187E+03   -0.65827E-04   -0.40342E-05  1496   0.723E-02    0.530E-03
DAV:  11    -0.656324403651E+03   -0.49464E-04   -0.34103E-05  1488   0.668E-02
   1 F= -.65632440E+03 E0= -.65632440E+03  d E =-.963865E-23

  FREE ENERGIE OF THE ION-ELECTRON SYSTEM (eV)
  ---------------------------------------------------
  free  energy   TOTEN  =      -656.32440365 eV

  energy  without entropy=     -656.32440365  energy(sigma->0) =     -656.32440365

 dipolmoment           0.000000      0.000000     -0.180050 electrons x Angstroem

 POSITION                                       TOTAL-FORCE (eV/Angst)
 -----------------------------------------------------------------------------------
      6.11289      7.56778     17.57710        -0.096817     -0.063162      0.007597
      3.85734      0.78932     17.41679         0.009430      0.040962      0.029061
      7.01823      7.81758     17.82923        -0.000598      0.045232      0.060397
      2.90490      2.07143      7.73958         0.002828     -0.021168      0.053599
      3.76310      5.54439      8.74593         0.039648      0.024706      0.018497
      7.91858      2.61300      8.74860        -0.037725     -0.023474      0.002976
      5.22555      1.13238      8.80327        -0.053179     -0.018154      0.072596
      6.17588      7.46368      8.79897         0.029401      0.035046      0.071394
     11.09938      7.86553      9.77607        -0.010283     -0.031358      0.031022
      6.25228      4.64131      9.77659         0.041673     -0.005768      0.028164
      8.70964      6.20298      9.85508        -0.010410      0.011407     -0.039449
      3.77565      3.12542      9.97468        -0.009785     -0.072816     -0.005092
      1.58528      1.66455      9.97027         0.072791     -0.018336     -0.006751
      2.43132      5.24283     11.07732        -0.089509     -0.003128      0.068780
      8.71287      3.72258     11.07851         0.041738      0.088401      0.065352
      3.77924      0.74544     11.09211         0.028616     -0.045649     -0.180174
      6.24141      2.24242     11.19595        -0.002879     -0.001727     -0.049090
      4.74925      6.95190     11.19625         0.007452      0.000486     -0.050104
      9.63496      7.54783     12.21737         0.000075      0.036799      0.044307
      7.10924      5.86439     12.21794        -0.033438      0.014389      0.037047
      4.73003      4.26038     12.25273         0.025791      0.068942     -0.028879
      8.73034      1.22312     12.25359        -0.069209     -0.002331     -0.028749
      2.42957      2.77247     12.56778         0.127594     -0.198055      0.257631
      9.56108      4.92264     13.42845        -0.053859      0.108747     -0.122243
      3.35365      6.36567     13.59005         0.126772      0.123423      0.182445
      7.31875      3.30529     13.59095        -0.038280     -0.119839      0.229830
      4.76427      1.77303     13.64222         0.013450     -0.055635      0.135645
      2.45015      0.23366     13.64234         0.104261     -0.038038      0.176698
      5.71618      5.31898     14.77185        -0.049428      0.019043     -0.001066
      7.35448      0.67994     14.78582         0.002055      0.080592      0.024989
      7.93230      7.02216     15.15451         0.004963      0.035137      0.009967
      1.08749      2.25428     14.76239         0.004123     -0.008251     -0.047194
      3.25842      3.86162     14.73255         0.026398     -0.050723     -0.052110
      3.26583      1.65663     15.98354         0.047790     -0.037319     -0.037551
     10.43635      6.01942     15.84916         0.114686      0.026230     -0.014947
      8.51339      4.41251     15.79938        -0.046445     -0.132622     -0.034717
      4.50134      7.50966     16.21289         0.008102     -0.002980     -0.038016
      5.78573      2.89146     16.08207         0.004319     -0.040693     -0.046286
      6.22952      0.05655     17.35875        -0.036662     -0.031794     -0.084106
      6.78894      5.35760     17.40611         0.024448      0.015359     -0.074613
      3.97097      4.91452     17.14898         0.029929      0.036448     -0.120451
      8.30509      2.08772     17.17121        -0.029191      0.006981     -0.159664
      9.38746      5.37552     18.39031        -0.066399      0.045800     -0.136079
      3.43725      1.26328      9.32396         0.010609     -0.010570      0.045525
      3.00031      1.91575     14.13066        -0.250477      0.213271     -0.694373
      8.02373      1.77691     10.51112        -0.051840     -0.030841      0.011054
      4.49261      5.12803     10.51055         0.033769      0.036736      0.008384
      9.01355      5.74360     11.73204         0.031182     -0.062256      0.015692
      3.90211      5.78811     15.38941        -0.136430     -0.037422      0.108871
      7.60457      2.54325     15.38938         0.100403      0.114934      0.085538
      8.47440      6.32315     16.92469         0.058548     -0.064962      0.168645
 -----------------------------------------------------------------------------------
    total drift:                                0.000333     -0.000505      0.048665
```

For H₂O alone:

```
  FREE ENERGIE OF THE ION-ELECTRON SYSTEM (eV)
  ---------------------------------------------------
  free  energy   TOTEN  =       -15.06444121 eV

  energy  without entropy=      -15.06444121  energy(sigma->0) =      -15.06444121
```

So E = −656.3244 − (−640.3594) − (−15.0644) = −0.901 eV, against PET-MAD's −1.012. The largest force on the molecule's atoms is 0.12 eV/Å.

With CO₂:

```
       N       E                     dE             d eps       ncg     rms          rms(c)
DAV:   1    -0.665931473567E+03   -0.66593E+03   -0.77272E+00  3480   0.290E+01    0.339E+01
DAV:   2    -0.665779846880E+03    0.15163E+00   -0.10929E+00  4128   0.112E+01    0.227E+01
DAV:   3    -0.665811916427E+03   -0.32070E-01   -0.43019E-01  4112   0.772E+00    0.335E+00
DAV:   4    -0.665785008780E+03    0.26908E-01   -0.17394E-01  4160   0.494E+00    0.106E+00
DAV:   5    -0.665786304281E+03   -0.12955E-02   -0.16830E-02  4088   0.755E-01    0.468E-01
DAV:   6    -0.665786392589E+03   -0.88308E-04   -0.11348E-03  3528   0.261E-01    0.139E-01
DAV:   7    -0.665786495814E+03   -0.10322E-03   -0.10556E-04  1784   0.130E-01    0.285E-02
DAV:   8    -0.665786586562E+03   -0.90748E-04   -0.57376E-05  1616   0.910E-02    0.102E-02
DAV:   9    -0.665786659406E+03   -0.72845E-04   -0.55679E-05  1536   0.834E-02    0.720E-03
DAV:  10    -0.665786771842E+03   -0.11244E-03   -0.62656E-05  1624   0.752E-02    0.762E-03
DAV:  11    -0.665786825109E+03   -0.53268E-04   -0.44053E-05  1560   0.745E-02    0.473E-03
DAV:  12    -0.665786859286E+03   -0.34177E-04   -0.42044E-05  1568   0.724E-02
   1 F= -.66578686E+03 E0= -.66578686E+03  d E =-.100242E-17

  FREE ENERGIE OF THE ION-ELECTRON SYSTEM (eV)
  ---------------------------------------------------
  free  energy   TOTEN  =      -665.78685929 eV

  energy  without entropy=     -665.78685929  energy(sigma->0) =     -665.78685929

 dipolmoment           0.000000      0.000000     -0.030119 electrons x Angstroem

 POSITION                                       TOTAL-FORCE (eV/Angst)
 -----------------------------------------------------------------------------------
      2.18172      2.18185     18.63733        -0.042708     -0.018212     -0.035221
      2.17458      3.15872     18.00991         0.026337      0.091152     -0.052211
      2.18439      1.20992     19.27058         0.029622     -0.057812     -0.022637
      2.90490      2.07143      7.73958         0.001926     -0.020340      0.051438
      3.76310      5.54439      8.74593         0.039097      0.025467      0.020261
      7.91858      2.61300      8.74860        -0.037976     -0.022581      0.005398
      5.22555      1.13238      8.80327        -0.049378     -0.017788      0.072381
      6.17588      7.46368      8.79897         0.027874      0.032101      0.069846
     11.09938      7.86553      9.77607        -0.008794     -0.028339      0.035892
      6.25228      4.64131      9.77659         0.041192     -0.006665      0.032609
      8.70964      6.20298      9.85508        -0.008918      0.008997     -0.041946
      3.77565      3.12542      9.97468        -0.004275     -0.061869     -0.004164
      1.58528      1.66455      9.97027         0.057537     -0.018585     -0.004474
      2.43132      5.24283     11.07732        -0.101746      0.002037      0.074501
      8.71287      3.72258     11.07851         0.037429      0.096287      0.072785
      3.77924      0.74544     11.09211         0.030526     -0.047672     -0.193610
      6.24141      2.24242     11.19595         0.002100     -0.001465     -0.043232
      4.74925      6.95190     11.19625         0.007945     -0.002710     -0.048693
      9.63496      7.54783     12.21737         0.017379      0.022630     -0.000787
      7.10924      5.86439     12.21794        -0.024373     -0.005848     -0.005850
      4.73003      4.26038     12.25273         0.030133      0.068854     -0.008298
      8.73034      1.22312     12.25359        -0.068299     -0.004857      0.003454
      2.42957      2.77247     12.56778        -0.007097     -0.000288      0.053257
      9.56108      4.92264     13.42845        -0.018686      0.027747     -0.007031
      3.35365      6.36567     13.59005         0.072750     -0.031088      0.132642
      7.31875      3.30529     13.59095        -0.017772     -0.065395      0.079069
      4.76427      1.77303     13.64222         0.025020      0.016147      0.039151
      2.45015      0.23366     13.64234        -0.014540     -0.024526      0.009150
      5.82254      5.39309     14.69750        -0.043262      0.027037      0.014076
      7.24416      0.65846     14.72215        -0.005398      0.046810      0.009318
      8.17193      7.00644     14.79223        -0.005851      0.025572      0.027403
      1.07338      2.35046     14.78246         0.007450     -0.021146     -0.036986
      3.32619      3.85427     14.79300         0.041208      0.019765     -0.045568
      3.27346      1.49006     15.92936         0.029302     -0.047294     -0.025500
     10.49372      5.96167     15.93697         0.086987      0.025333     -0.063620
      8.25800      4.45499     15.92931        -0.034657     -0.035151     -0.052949
      4.25238      7.66415     16.03196         0.028035     -0.024995     -0.065197
      5.79498      2.98987     16.06626        -0.015197     -0.042117     -0.081307
      5.88129      0.32297     17.22444        -0.035046     -0.013570     -0.087327
      6.65185      6.50871     17.18947        -0.002289      0.038574     -0.054537
      4.17448      5.03675     17.14332         0.041134      0.012395     -0.093614
      8.24320      2.03425     17.14780        -0.048741     -0.043727     -0.132045
      9.12286      5.56413     18.29834        -0.065136      0.103350     -0.142061
      3.43725      1.26328      9.32396         0.012955     -0.012623      0.073985
      3.00031      1.91575     14.13066        -0.050756      0.084654      0.058385
      8.02373      1.77691     10.51112        -0.044003     -0.030159     -0.013692
      4.49261      5.12803     10.51055         0.025298      0.033832     -0.005801
      9.01355      5.74360     11.73204         0.008478     -0.004935      0.032638
      4.01773      5.82133     15.36070        -0.159112     -0.067426      0.081991
      7.56999      2.49229     15.36270         0.123186      0.059431      0.144119
      8.54605      6.44832     16.64398         0.063112     -0.088989      0.174614
 -----------------------------------------------------------------------------------
    total drift:                               -0.001088     -0.005168      0.036179
```

For CO₂ alone:

```
  FREE ENERGIE OF THE ION-ELECTRON SYSTEM (eV)
  ---------------------------------------------------
  free  energy   TOTEN  =       -25.19075556 eV

  energy  without entropy=      -25.19075556  energy(sigma->0) =      -25.19075556
```

So E = −665.7869 − (−640.3594) − (−25.1908) = −0.237 eV, against PET-MAD's −0.432. The largest force on the molecule's atoms is 0.11 eV/Å.

With H₂O, split:

```
       N       E                     dE             d eps       ncg     rms          rms(c)
DAV:   1    -0.655831581470E+03   -0.65583E+03   -0.74843E+00  3400   0.288E+01    0.333E+01
DAV:   2    -0.655704439675E+03    0.12714E+00   -0.10774E+00  4064   0.109E+01    0.228E+01
DAV:   3    -0.655739051077E+03   -0.34611E-01   -0.44408E-01  4056   0.818E+00    0.437E+00
DAV:   4    -0.655708081209E+03    0.30970E-01   -0.18699E-01  4088   0.529E+00    0.104E+00
DAV:   5    -0.655709745934E+03   -0.16647E-02   -0.19017E-02  3936   0.710E-01    0.440E-01
DAV:   6    -0.655709800753E+03   -0.54819E-04   -0.10529E-03  3552   0.254E-01    0.161E-01
DAV:   7    -0.655709866392E+03   -0.65639E-04   -0.84349E-05  1688   0.116E-01    0.673E-02
DAV:   8    -0.655709908971E+03   -0.42579E-04   -0.47321E-05  1576   0.919E-02
   1 F= -.65570991E+03 E0= -.65570991E+03  d E =-.268120E-58

  FREE ENERGIE OF THE ION-ELECTRON SYSTEM (eV)
  ---------------------------------------------------
  free  energy   TOTEN  =      -655.70990897 eV

  energy  without entropy=     -655.70990897  energy(sigma->0) =     -655.70990897

 dipolmoment           0.000000      0.000000     -0.368696 electrons x Angstroem

 POSITION                                       TOTAL-FORCE (eV/Angst)
 -----------------------------------------------------------------------------------
      5.71377      5.09101     17.95032        -0.026970     -0.084602      0.037554
      3.28361      0.75047     17.13475        -0.047044     -0.007511      0.055329
      6.52556      5.37655     18.43760        -0.019646      0.259791     -0.033415
      2.90490      2.07143      7.73958         0.005828     -0.023724      0.055568
      3.76310      5.54439      8.74593         0.042424      0.020822      0.020487
      7.91858      2.61300      8.74860        -0.035018     -0.025876     -0.001082
      5.22555      1.13238      8.80327        -0.066058     -0.016729      0.068593
      6.17588      7.46368      8.79897         0.030702      0.041234      0.067830
     11.09938      7.86553      9.77607        -0.007480     -0.033959      0.023199
      6.25228      4.64131      9.77659         0.025675     -0.001874      0.029759
      8.70964      6.20298      9.85508        -0.008826      0.008367     -0.041093
      3.77565      3.12542      9.97468        -0.009377     -0.060338     -0.001654
      1.58528      1.66455      9.97027         0.090051     -0.017708     -0.014102
      2.43132      5.24283     11.07732        -0.072444     -0.012523      0.067607
      8.71287      3.72258     11.07851         0.060640      0.108992      0.056707
      3.77924      0.74544     11.09211         0.022624     -0.041049     -0.181695
      6.24141      2.24242     11.19595        -0.001021     -0.008215     -0.075620
      4.74925      6.95190     11.19625         0.008470     -0.005127     -0.046716
      9.63496      7.54783     12.21737         0.004809      0.016283      0.037988
      7.10924      5.86439     12.21794        -0.031340      0.022958      0.026632
      4.73003      4.26038     12.25273         0.029073      0.080878      0.017915
      8.73034      1.22312     12.25359        -0.056714     -0.010025     -0.059828
      2.42957      2.77247     12.56778         0.331950     -0.290203      0.452514
      9.56108      4.92264     13.42845        -0.026697      0.127790      0.000779
      3.35365      6.36567     13.59005         0.058177      0.116176     -0.133333
      7.31875      3.30529     13.59095        -0.091274     -0.168480      0.153444
      4.76427      1.77303     13.64222        -0.109144      0.024418      0.171541
      2.45015      0.23366     13.64234         0.100490      0.148921      0.215089
      5.82778      5.43041     14.89031         0.021865     -0.001268     -0.037089
      7.37305      0.71307     14.79228        -0.016253      0.016972      0.011519
      7.94252      7.38252     15.27996         0.011022      0.030924      0.000785
      1.11497      2.35921     14.71100         0.083668      0.007488     -0.064148
      3.39230      3.85983     14.76411        -0.010312     -0.126397     -0.077665
      3.16455      1.67475     16.03374         0.036220      0.002660     -0.152349
     10.57623      5.90179     15.99920        -0.070006      0.088288      0.017123
      8.22599      4.46571     15.89390        -0.017033     -0.004251     -0.020663
      4.40326      7.58218     16.15347         0.027510      0.032924     -0.054410
      5.80090      2.93149     16.11826         0.006897     -0.040361     -0.058747
      3.47077      0.08313     17.81680         0.055923     -0.004226     -0.086803
      7.16872      4.11977     18.63090         0.062728     -0.198356     -0.032899
      4.22192      4.98328     17.18623         0.028821      0.066017     -0.169588
      8.50016      2.10629     17.11058        -0.036295     -0.030614     -0.081178
      6.34059      0.44324     17.45377        -0.040696     -0.025613     -0.082515
      3.43725      1.26328      9.32396         0.011350     -0.016055      0.024764
      3.00031      1.91575     14.13066        -0.239870      0.207262     -0.656314
      8.02373      1.77691     10.51112        -0.084192     -0.011178      0.076297
      4.49261      5.12803     10.51055         0.038984      0.038141     -0.052554
      9.01355      5.74360     11.73204        -0.026130     -0.070566      0.039462
      3.96135      5.82099     15.36804        -0.069756     -0.052879      0.244294
      7.62058      2.57734     15.40765         0.012804      0.083679      0.188426
      8.60412      6.65694     17.02935         0.010892     -0.161277      0.054257
 -----------------------------------------------------------------------------------
    total drift:                                0.005889     -0.001992      0.028710
```

So E = −655.7099 − (−640.3594) − (−15.0644) = −0.286 eV, against PET-MAD's −0.354. The largest force on the molecule's atoms is 0.26 eV/Å.

### Result

| Molecule | PET-MAD (eV) | DFT at that geometry, where checked (eV) | Closest contacts (Å) |
| --- | --- | --- | --- |
| NH₃ | −1.35 | −1.35 | H–F 1.70, N–Bi 2.29 |
| H₂O | −1.01 | −0.90 | H–F 1.78, O–Bi 2.27 |
| CO₂ | −0.43 | −0.24 | O–F 2.87, C–F 2.92 |
| H₂O, split | −0.35 | −0.29 | H–F 0.97, O–F 1.42 |
| CO | −0.30 |  | C–F 3.30, O–F 3.50 |

DFT differs from PET-MAD by 0.00, +0.11, +0.19 and +0.07 eV. The largest in size, 0.19 eV, is taken as PET-MAD's error bar for the molecules that were checked.

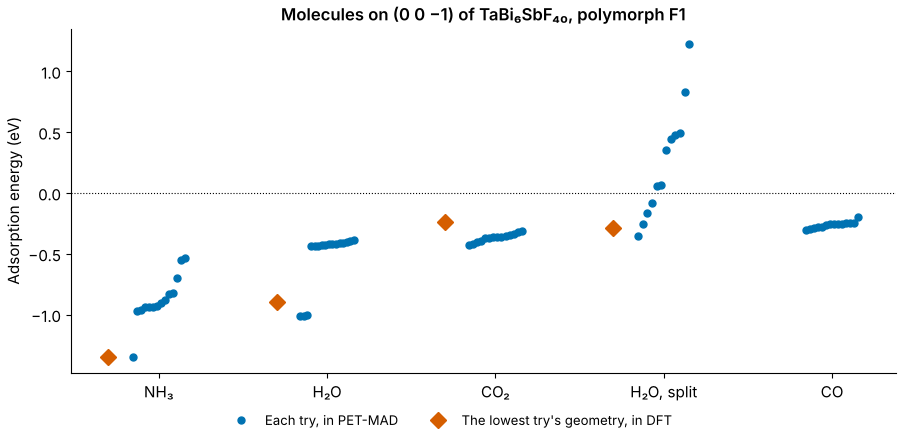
The adsorption energy at the end of each try that counts. Below zero the molecule is bound.

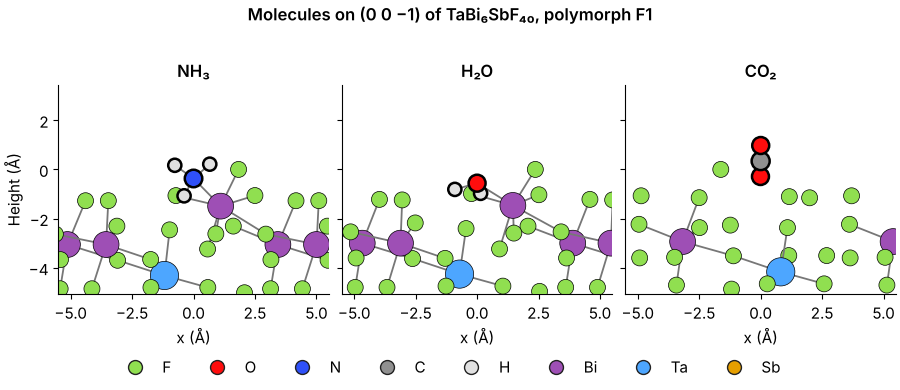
The geometries of the most strongly bound molecules in PET-MAD, seen along y, with a slice of the slab 7.2 Å deep. The molecule's atoms have heavy outlines and are drawn in front, and heights are from the face's outermost atom, which can lie outside the slice.

### Limits

These are static energies at 0 K for one molecule in each cell, with no zero-point energy or entropy. No barrier to splitting was calculated, and a search from random starts can miss the lowest site. Molecules with a spin, such as O₂, were left out, as PET-MAD has none. CO₂ was only started straight, and its lowest try stayed nearly so. Bent and bonded to the face, it might bind far more strongly. Under H₂O an atom of the face moves 1.1 Å. Under H₂O, split, an atom of the face moves 3.0 Å. Spin–orbit coupling is left out, though it is strong in Ta and Bi.
